# Simulated properties of NaLi6Cr8CuO28, polymorph S64 (part 3 of 4)

The nominal charges in NaLi6Cr8CuO28 are Na +1, Li +1, Cr +6, Cu +1 and O -2. A structure search gave the polymorphs and their orderings their names. “The learned potential” is the interatomic potential of that search. PET-MAD and PET-OMat are open learned potentials, and are named wherever they're used. Our DFT code, like VASP, is a plane-wave DFT code. These logs supplement a report on the compound, whose other calculations supply the inputs that aren't derived here.

## Molecular dynamics of NaLi6Cr8CuO28, polymorph S64

Classical molecular dynamics in a learned interatomic potential, by velocity Verlet with stochastic rescaling of the velocities and of the cell, which sample the constant-temperature, constant-pressure ensemble. It asks whether the structure survives heat, where it melts, and how its atoms move. The nuclei are classical, which overstates the heat capacity and the expansion of light or stiffly bound atoms near room temperature, and understates their motion. The potential has no explicit electrons. The runs last tens of picoseconds in small boxes, so surviving them shows that nothing happens quickly, and says nothing of slow decomposition.

### The box

Relaxed again in the learned potential, the cell has 44 atoms, with a = 7.469, b = 8.319 and c = 10.182 Å, α = 66.4°, β = 88.8° and γ = 89.8°. Its volume is 13.173 Å³ per atom, 2.9% more than in r²SCAN+rVV10. This is the smallest cell with its shortest edges, and all directions below refer to it.

| Atom | Element | x | y | z |
| --- | --- | --- | --- | --- |
| 1 | Li | 0.6821 | 0.4061 | 0.5304 |
| 2 | Li | 0.9404 | 0.3187 | 0.0202 |
| 3 | Li | 0.8168 | 0.0965 | 0.4720 |
| 4 | Li | 0.0541 | 0.6801 | 0.9809 |
| 5 | Li | 0.4302 | 0.8085 | 0.0211 |
| 6 | Li | 0.3087 | 0.5835 | 0.4785 |
| 7 | O | 0.3950 | 0.4393 | 0.8581 |
| 8 | O | 0.8004 | 0.2061 | 0.8895 |
| 9 | O | 0.7991 | 0.1631 | 0.6429 |
| 10 | O | 0.6895 | 0.9584 | 0.3735 |
| 11 | O | 0.6156 | 0.7297 | 0.7532 |
| 12 | O | 0.0630 | 0.1473 | 0.3896 |
| 13 | O | 0.0710 | 0.4356 | 0.1316 |
| 14 | O | 0.4282 | 0.0484 | 0.8565 |
| 15 | O | 0.4402 | 0.3425 | 0.6180 |
| 16 | O | 0.8695 | 0.7623 | 0.2499 |
| 17 | O | 0.8070 | 0.5412 | 0.6273 |
| 18 | O | 0.6897 | 0.3344 | 0.3676 |
| 19 | O | 0.7087 | 0.3112 | 0.1138 |
| 20 | O | 0.0516 | 0.0779 | 0.1210 |
| 21 | O | 0.9294 | 0.9141 | 0.8795 |
| 22 | O | 0.2875 | 0.7296 | 0.8747 |
| 23 | O | 0.3004 | 0.7017 | 0.6197 |
| 24 | O | 0.1946 | 0.4557 | 0.3754 |
| 25 | O | 0.1176 | 0.2262 | 0.7482 |
| 26 | O | 0.5566 | 0.6487 | 0.4069 |
| 27 | O | 0.5430 | 0.9160 | 0.1536 |
| 28 | O | 0.9352 | 0.5616 | 0.8604 |
| 29 | O | 0.9368 | 0.8442 | 0.6119 |
| 30 | O | 0.3856 | 0.2590 | 0.2494 |
| 31 | O | 0.3080 | 0.0489 | 0.6115 |
| 32 | O | 0.1864 | 0.8321 | 0.3562 |
| 33 | O | 0.1884 | 0.7914 | 0.1086 |
| 34 | O | 0.5456 | 0.5822 | 0.1351 |
| 35 | Na | 0.5194 | 0.1922 | 0.0005 |
| 36 | Cr | 0.9046 | 0.1220 | 0.7917 |
| 37 | Cr | 0.1692 | 0.3357 | 0.2857 |
| 38 | Cr | 0.3291 | 0.1634 | 0.7075 |
| 39 | Cr | 0.5875 | 0.3762 | 0.2170 |
| 40 | Cr | 0.3956 | 0.6479 | 0.7766 |
| 41 | Cr | 0.6586 | 0.8243 | 0.2977 |
| 42 | Cr | 0.8296 | 0.6661 | 0.7119 |
| 43 | Cr | 0.0777 | 0.8705 | 0.2071 |
| 44 | Cu | 0.1890 | 0.9372 | 0.4977 |

It was repeated 2×2×2 times, which gives 352 atoms and a box 14.9 Å wide at its narrowest. The time step was 2 fs, set by the lightest atom.

### Heating until it flows

Three independent runs began at 100 K and were heated at 20 K/ps at zero pressure, with the cell free to change size and shape. The first run's table has every element. Each row is a mean over 2 ps. An element's order is the projection of its 20 strongest Bragg amplitudes on those of the crystal at rest, Re Σ F(hkl) F₀(hkl)* / Σ |F₀(hkl)|². Vibration lowers it gently, and melting takes it to 0. Its move is the mean squared shift, in Å², of its atoms' mean positions since two rows before. The order counts as lost from where its mean over the atoms stays under 0.25, which sliding layers or turning groups can bring about too. The box flows from where every element's move stays over 1.5 Å².

| T (K) | Enthalpy (meV/atom) | V (Å³/atom) | Li order | O order | Na order | Cr order | Cu order | Mean order | Li move | O move | Na move | Cr move | Cu move |
| --- | --- | --- | --- | --- | --- | --- | --- | --- | --- | --- | --- | --- | --- |
| 120 | 0.0 | 13.211 | 0.98 | 0.97 | 0.98 | 0.99 | 1.00 | 0.97 | 0.00 | 0.00 | 0.00 | 0.00 | 0.00 |
| 160 | 11.7 | 13.160 | 0.97 | 0.95 | 0.95 | 0.99 | 0.99 | 0.96 | 0.00 | 0.00 | 0.04 | 0.00 | 0.00 |
| 200 | 20.4 | 13.229 | 0.97 | 0.95 | 0.97 | 0.99 | 0.99 | 0.96 | 0.00 | 0.00 | 0.04 | 0.00 | 0.00 |
| 240 | 31.7 | 13.220 | 0.96 | 0.93 | 0.94 | 0.98 | 0.99 | 0.94 | 0.00 | 0.00 | 0.04 | 0.00 | 0.00 |
| 280 | 40.6 | 13.268 | 0.95 | 0.92 | 0.94 | 0.98 | 0.99 | 0.94 | 0.00 | 0.00 | 0.02 | 0.00 | 0.00 |
| 320 | 54.3 | 13.260 | 0.93 | 0.90 | 0.93 | 0.97 | 0.98 | 0.92 | 0.00 | 0.00 | 0.01 | 0.00 | 0.00 |
| 360 | 63.8 | 13.244 | 0.93 | 0.88 | 0.94 | 0.98 | 0.98 | 0.91 | 0.01 | 0.01 | 0.01 | 0.00 | 0.00 |
| 400 | 75.2 | 13.392 | 0.90 | 0.87 | 0.94 | 0.97 | 0.98 | 0.90 | 0.01 | 0.02 | 0.07 | 0.01 | 0.01 |
| 440 | 84.5 | 13.426 | 0.90 | 0.87 | 0.92 | 0.96 | 0.98 | 0.90 | 0.01 | 0.01 | 0.06 | 0.00 | 0.01 |
| 480 | 98.3 | 13.500 | 0.88 | 0.84 | 0.90 | 0.96 | 0.97 | 0.87 | 0.01 | 0.01 | 0.09 | 0.01 | 0.01 |
| 520 | 111.5 | 13.487 | 0.86 | 0.82 | 0.91 | 0.95 | 0.96 | 0.85 | 0.04 | 0.03 | 0.07 | 0.01 | 0.01 |
| 560 | 119.3 | 13.348 | 0.76 | 0.74 | 0.90 | 0.92 | 0.95 | 0.79 | 0.12 | 0.11 | 0.04 | 0.03 | 0.06 |
| 600 | 131.4 | 13.427 | 0.72 | 0.70 | 0.91 | 0.91 | 0.93 | 0.75 | 0.16 | 0.14 | 0.09 | 0.04 | 0.13 |
| 640 | 143.7 | 13.250 | 0.66 | 0.60 | 0.92 | 0.90 | 0.87 | 0.68 | 0.18 | 0.26 | 0.09 | 0.07 | 0.36 |
| 680 | 151.0 | 13.379 | 0.61 | 0.57 | 0.89 | 0.89 | 0.87 | 0.64 | 0.15 | 0.23 | 0.08 | 0.06 | 0.17 |
| 720 | 169.2 | 13.492 | 0.61 | 0.59 | 0.91 | 0.87 | 0.89 | 0.66 | 0.09 | 0.16 | 0.08 | 0.06 | 0.13 |
| 760 | 179.4 | 13.549 | 0.58 | 0.54 | 0.90 | 0.85 | 0.88 | 0.62 | 0.24 | 0.30 | 0.16 | 0.11 | 0.18 |
| 800 | 193.8 | 13.728 | 0.55 | 0.51 | 0.88 | 0.84 | 0.85 | 0.59 | 0.18 | 0.21 | 0.14 | 0.07 | 0.17 |
| 840 | 208.8 | 13.793 | 0.54 | 0.50 | 0.87 | 0.86 | 0.77 | 0.58 | 0.26 | 0.28 | 0.17 | 0.11 | 0.36 |
| 880 | 208.2 | 13.770 | 0.51 | 0.49 | 0.87 | 0.86 | 0.83 | 0.58 | 0.23 | 0.27 | 0.07 | 0.07 | 0.19 |
| 920 | 226.7 | 13.728 | 0.52 | 0.49 | 0.85 | 0.85 | 0.84 | 0.58 | 0.19 | 0.33 | 0.19 | 0.07 | 0.30 |
| 960 | 243.9 | 13.943 | 0.53 | 0.50 | 0.87 | 0.84 | 0.81 | 0.58 | 0.34 | 0.34 | 0.06 | 0.08 | 0.23 |
| 1000 | 245.2 | 13.809 | 0.49 | 0.46 | 0.84 | 0.79 | 0.81 | 0.55 | 0.28 | 0.38 | 0.07 | 0.09 | 0.31 |
| 1040 | 266.7 | 14.144 | 0.46 | 0.44 | 0.77 | 0.73 | 0.83 | 0.51 | 0.32 | 0.46 | 0.32 | 0.15 | 0.27 |
| 1080 | 288.9 | 14.888 | 0.23 | 0.25 | 0.52 | 0.48 | 0.68 | 0.30 | 2.35 | 1.41 | 1.59 | 0.64 | 0.88 |
| 1120 | 320.6 | 15.301 | 0.12 | 0.10 | 0.25 | 0.27 | 0.40 | 0.15 | 9.09 | 2.60 | 5.55 | 1.18 | 4.07 |
| 1160 | 330.7 | 15.880 | 0.05 | 0.00 | 0.11 | 0.11 | 0.14 | 0.03 | 15.60 | 4.12 | 15.51 | 2.19 | 15.67 |
| 1200 | 353.2 | 16.267 | 0.02 | 0.01 | 0.06 | 0.04 | 0.01 | 0.02 | 17.01 | 5.55 | 17.55 | 3.25 | 21.14 |
| 1240 | 358.2 | 16.858 | 0.04 | 0.01 | 0.10 | 0.04 | 0.07 | 0.02 | 19.97 | 8.18 | 8.63 | 5.31 | 29.09 |
| 1280 | 371.1 | 17.122 | -0.02 | -0.01 | 0.01 | 0.01 | 0.04 | -0.01 | 22.95 | 7.68 | 17.66 | 5.34 | 18.27 |
| 1320 | 388.0 | 17.326 | -0.01 | 0.01 | -0.04 | 0.00 | -0.01 | 0.01 | 25.43 | 10.99 | 24.55 | 8.20 | 10.98 |

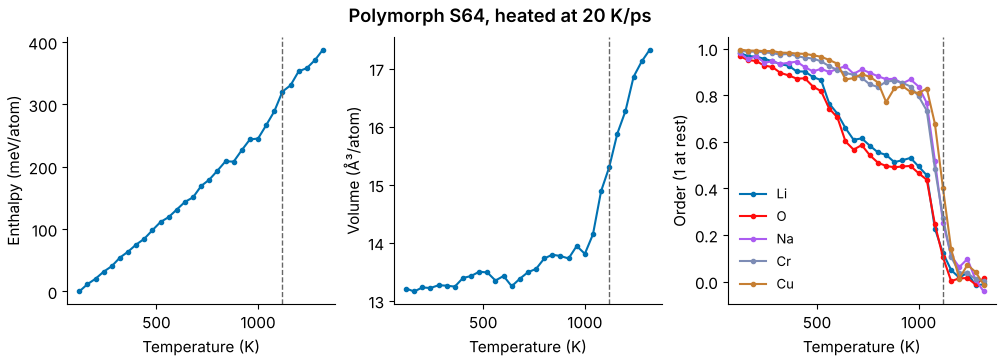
The enthalpy (from the first point), volume and each element's order as polymorph S64 is heated at 20 K/ps in the learned potential. The dashed line, at 1120 K, is where the order's mean over the atoms falls under 0.25 for good.

Heated at 20 K/ps, the crystal lost its order at about 1120 K, and all its atoms flowed from about 1160 K. A perfect crystal with no surface superheats at this rate, so it would melt below where it flowed.

Another run, with the order's mean over the atoms, and the least move among the elements:

| T (K) | Enthalpy (meV/atom) | V (Å³/atom) | Mean order | Move |
| --- | --- | --- | --- | --- |
| 120 | 0.0 | 13.248 | 0.97 | 0.00 |
| 160 | 10.8 | 13.169 | 0.96 | 0.00 |
| 200 | 20.5 | 13.225 | 0.95 | 0.00 |
| 240 | 32.7 | 13.298 | 0.95 | 0.00 |
| 280 | 42.7 | 13.284 | 0.94 | 0.00 |
| 320 | 53.2 | 13.291 | 0.93 | 0.00 |
| 360 | 68.3 | 13.325 | 0.90 | 0.00 |
| 400 | 75.4 | 13.334 | 0.89 | 0.00 |
| 440 | 85.1 | 13.424 | 0.88 | 0.00 |
| 480 | 97.7 | 13.352 | 0.86 | 0.01 |
| 520 | 111.7 | 13.506 | 0.83 | 0.01 |
| 560 | 115.5 | 13.508 | 0.85 | 0.02 |
| 600 | 131.7 | 13.435 | 0.82 | 0.02 |
| 640 | 148.3 | 13.469 | 0.80 | 0.01 |
| 680 | 158.9 | 13.579 | 0.75 | 0.02 |
| 720 | 164.2 | 13.586 | 0.68 | 0.03 |
| 760 | 173.7 | 13.561 | 0.67 | 0.07 |
| 800 | 193.9 | 13.591 | 0.63 | 0.08 |
| 840 | 208.2 | 13.914 | 0.61 | 0.11 |
| 880 | 217.9 | 13.886 | 0.60 | 0.09 |
| 920 | 229.6 | 14.296 | 0.56 | 0.14 |
| 960 | 245.0 | 14.137 | 0.50 | 0.10 |
| 1000 | 265.7 | 14.650 | 0.45 | 0.22 |
| 1040 | 279.2 | 15.006 | 0.25 | 0.81 |
| 1080 | 297.2 | 15.547 | 0.15 | 1.28 |
| 1120 | 321.7 | 15.976 | 0.04 | 3.82 |
| 1160 | 336.2 | 16.627 | 0.01 | 4.37 |
| 1200 | 361.3 | 16.759 | 0.01 | 4.49 |
| 1240 | 358.8 | 17.105 | 0.00 | 4.59 |
| 1280 | 375.2 | 17.642 | 0.01 | 7.24 |
| 1320 | 394.4 | 17.705 | 0.00 | 6.15 |

Another run, with the order's mean over the atoms, and the least move among the elements:

| T (K) | Enthalpy (meV/atom) | V (Å³/atom) | Mean order | Move |
| --- | --- | --- | --- | --- |
| 120 | 0.0 | 13.141 | 0.97 | 0.00 |
| 160 | 11.6 | 13.260 | 0.97 | 0.00 |
| 200 | 21.8 | 13.198 | 0.95 | 0.00 |
| 240 | 32.7 | 13.200 | 0.94 | 0.00 |
| 280 | 42.8 | 13.254 | 0.93 | 0.00 |
| 320 | 51.3 | 13.282 | 0.92 | 0.00 |
| 360 | 63.2 | 13.307 | 0.91 | 0.00 |
| 400 | 75.1 | 13.355 | 0.89 | 0.00 |
| 440 | 85.8 | 13.346 | 0.87 | 0.00 |
| 480 | 100.7 | 13.302 | 0.85 | 0.01 |
| 520 | 108.0 | 13.368 | 0.84 | 0.01 |
| 560 | 120.8 | 13.353 | 0.82 | 0.02 |
| 600 | 135.2 | 13.336 | 0.81 | 0.01 |
| 640 | 143.5 | 13.266 | 0.71 | 0.06 |
| 680 | 164.1 | 13.572 | 0.68 | 0.04 |
| 720 | 174.4 | 13.488 | 0.70 | 0.06 |
| 760 | 183.4 | 13.532 | 0.67 | 0.07 |
| 800 | 199.0 | 13.527 | 0.64 | 0.05 |
| 840 | 206.0 | 13.850 | 0.60 | 0.06 |
| 880 | 210.7 | 13.883 | 0.61 | 0.09 |
| 920 | 233.6 | 14.041 | 0.57 | 0.10 |
| 960 | 242.5 | 14.199 | 0.54 | 0.12 |
| 1000 | 248.3 | 14.049 | 0.51 | 0.12 |
| 1040 | 260.0 | 13.915 | 0.49 | 0.26 |
| 1080 | 288.7 | 14.661 | 0.36 | 0.25 |
| 1120 | 306.1 | 15.149 | 0.11 | 1.68 |
| 1160 | 325.1 | 15.656 | 0.03 | 2.36 |
| 1200 | 334.7 | 16.096 | 0.02 | 2.72 |
| 1240 | 360.1 | 16.922 | 0.02 | 4.61 |
| 1280 | 383.7 | 17.193 | 0.00 | 6.86 |
| 1320 | 397.9 | 17.465 | -0.01 | 7.24 |
| 1360 | 400.8 | 16.970 | -0.01 | 8.34 |

Read in the same way, the runs give:

| Run | Order lost (K) | Flows (K) |
| --- | --- | --- |
| 1 | 1120 | 1160 |
| 2 | 1080 | 1120 |
| 3 | 1120 | 1120 |

Over 3 independent heating runs the order was lost at 1107 ± 20 K. That error is the runs' scatter, and leaves out the potential's own. It is the standard error of the mean, or half the step between rows if that is larger.

### The crystal beside its own melt

A second copy of the box was melted, and cooled to 800 K. That melt and the crystal were each followed there for 8 ps at zero pressure. The enthalpy is from the crystal at rest. Errors are from five blocks, and are doubled, since blocks so short are correlated.

|  | Enthalpy (meV/atom) | V (Å³/atom) |
| --- | --- | --- |
| Crystal | 225.9 ± 5.8 | 13.573 ± 0.138 |
| Melt | 264.5 ± 3.7 | 15.595 ± 0.101 |

So the heat of melting at that temperature is 264.5 − 225.9 = 39 ± 7 meV per atom, and the volume changes by 15.595/13.573 − 1 = 15%. A melt that is thick at that temperature may not have had time to settle, which those errors leave out.

A surface takes away the barrier to melting, so such a melt was stacked on a slab of the crystal 36.7 Å thick, cut across the c axis where that leaves the least dipole. That gave 1056 atoms, 58.7 Å long, with two interfaces of 263 Å². Copies settled for 4 ps at each temperature and then ran for 40 ps at zero pressure. Melting takes up heat and freezing gives it out, so the enthalpy shows which side grows. The table has it in meV per atom, from the mean of each run's first three values.

| Time (ps) | 650 K | 730 K | 810 K | 890 K | 970 K | 1060 K |
| --- | --- | --- | --- | --- | --- | --- |
| 1 | 2.1 | 0.8 | 2.3 | 3.0 | -1.9 | -1.4 |
| 3 | 0.1 | 5.1 | -0.1 | -1.5 | -1.3 | 0.4 |
| 5 | -2.1 | -5.9 | -2.2 | -1.5 | 3.2 | 1.0 |
| 7 | -3.4 | -2.1 | -0.3 | 3.8 | 7.2 | 4.6 |
| 9 | -3.1 | -0.1 | 1.4 | 6.9 | 6.8 | 12.6 |
| 11 | -1.9 | -5.8 | 1.8 | 13.3 | 13.0 | 4.0 |
| 13 | -2.5 | 0.1 | 4.4 | 13.4 | 8.8 | 8.4 |
| 15 | -1.5 | 2.3 | 1.7 | 11.7 | 9.6 | 5.9 |
| 17 | -3.3 | -2.3 | -1.7 | 11.6 | 4.8 | 2.9 |
| 19 | -3.6 | -3.2 | 4.1 | 10.8 | 7.3 | 2.1 |
| 21 | -5.0 | 0.1 | 6.9 | 13.8 | 9.2 | 2.7 |
| 23 | -5.1 | -3.2 | 8.5 | 17.7 | 13.9 | 3.5 |
| 25 | -7.8 | -5.6 | 4.6 | 12.8 | 9.7 | 2.4 |
| 27 | -3.6 | -0.2 | 5.1 | 14.1 | 6.1 | 2.0 |
| 29 | -2.1 | -2.1 | 7.8 | 18.4 | 4.9 | 5.1 |
| 31 | -1.3 | -0.4 | 8.5 | 12.5 | 7.1 | 5.3 |
| 33 | -1.7 | -1.1 | 8.5 | 10.8 | 9.3 | 4.7 |
| 35 | -2.3 | 2.3 | 5.8 | 13.2 | 7.1 | 2.2 |
| 37 | -5.1 | 0.0 | 12.4 | 11.5 | 10.6 | 9.8 |
| 39 | -2.5 | -5.7 | 11.2 | 11.9 | 10.5 | 8.1 |

The mean of the last three values, over the heat of melting of 39 meV per atom, is the run's rise, which is about the share of the box that melted between those times. It misses what melted sooner, so it can be small in a hot run whose slab has gone. Its error is from the scatter between successive values, taken 1.6 times since they are correlated. The table also gives the share of each element's atoms in the slab that ended within 1.5 Å of where they began, and the share of the melt's atoms within 0.7 Å of the crystal's lattice, carried on beyond its faces, at the start and at the end. A run melts if its rise is over 6% and over twice its error. If instead no element kept 30% of its places, its slab counts as gone, by melting while it settled, provided that a colder run melted. Otherwise it has only left its places, as sliding would do too. It grows if half the melt ends on the lattice, or if the enthalpy fell by 6% and the share on the lattice rose by 10 points, since a cold melt also gives out heat by relaxing.

| T (K) | Rise (%) | Li kept (%) | O kept (%) | Na kept (%) | Cr kept (%) | Cu kept (%) | Melt on the lattice (%) | Verdict |
| --- | --- | --- | --- | --- | --- | --- | --- | --- |
| 650 | -9 ± 4 | 90 | 94 | 75 | 100 | 100 | 7 to 9 | steady |
| 730 | -3 ± 10 | 84 | 85 | 88 | 97 | 94 | 5 to 6 | steady |
| 810 | 25 ± 7 | 17 | 25 | 38 | 47 | 38 | 5 to 5 | melts |
| 890 | 32 ± 8 | 0 | 5 | 0 | 8 | 0 | 4 to 6 | melts |
| 970 | 24 ± 8 | 0 | 2 | 0 | 2 | 0 | 4 to 5 | melts |
| 1060 | 17 ± 9 | 0 | 2 | 0 | 5 | 0 | 5 to 4 | slab gone |

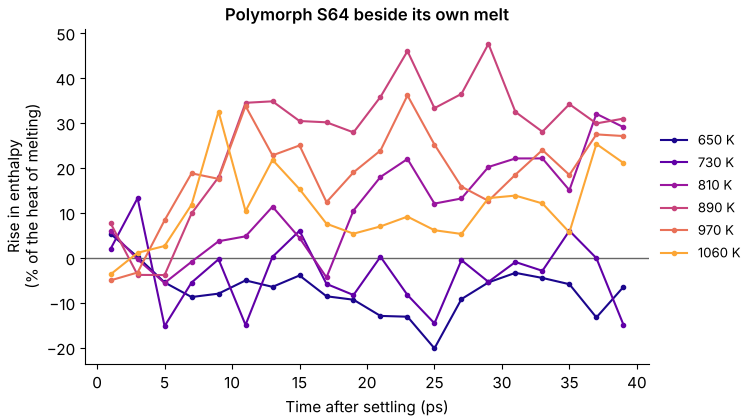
The enthalpy of a box of polymorph S64 and its melt against time, at 6 temperatures, from each run's start and as a share of the heat of melting. A rising line is melting, and a falling one is growth or a relaxing melt. A level line is a slab that neither melts nor grows, or one that has already gone. At 1060 K the slab had gone, but any rise from the run's start to its end is too small or too uncertain to show by itself that it melted.

Beside its own melt it melted from 810 K, and at 730 K did not clearly melt in 40 ps. It was never seen to grow, so the melting point may be well below 810 K, and below runs in which the slab stood. A complex crystal grows far more slowly than it melts, and a slab this thin can melt a little below the bulk. This is melting to a liquid of the same composition, and a real sample may first split into other compounds, which takes longer than any of these runs.

### Runs at fixed temperatures

Independent runs began from the crystal at rest. Each settled for 10 ps and was measured for 20 ps at zero pressure, and then ran for 20 ps in its mean cell with a weak thermostat, so that the vibrations are undisturbed. The temperatures were chosen from the runs above. The enthalpy is measured from the crystal at rest, and errors are from five blocks.

| T set (K) | T found (K) | Enthalpy (meV/atom) | V (Å³/atom) | a (Å) | b (Å) | c (Å) | α (°) | β (°) | γ (°) |
| --- | --- | --- | --- | --- | --- | --- | --- | --- | --- |
| 300 | 297 | 78.5 ± 0.4 | 13.279 ± 0.008 | 7.474 ± 0.008 | 8.417 ± 0.006 | 10.162 ± 0.004 | 66.16 ± 0.08 | 88.26 ± 0.10 | 90.48 ± 0.26 |
| 400 | 403 | 107.4 ± 0.8 | 13.360 ± 0.017 | 7.463 ± 0.009 | 8.480 ± 0.010 | 10.166 ± 0.012 | 66.12 ± 0.11 | 88.58 ± 0.18 | 90.75 ± 0.19 |
| 525 | 525 | 142.8 ± 0.7 | 13.314 ± 0.023 | 7.427 ± 0.011 | 8.534 ± 0.013 | 10.172 ± 0.002 | 65.65 ± 0.19 | 86.71 ± 0.28 | 90.54 ± 0.15 |
| 650 | 653 | 181.5 ± 2.8 | 13.377 ± 0.032 | 7.417 ± 0.010 | 8.595 ± 0.018 | 10.247 ± 0.028 | 64.78 ± 0.25 | 85.35 ± 0.35 | 89.71 ± 0.29 |
| 750 | 747 | 210.5 ± 1.8 | 13.644 ± 0.029 | 7.453 ± 0.017 | 8.641 ± 0.023 | 10.292 ± 0.012 | 65.25 ± 0.23 | 87.99 ± 0.29 | 92.21 ± 0.26 |

A run that is still changing shows a drift. These are successive tenths of each measured stretch, as the enthalpy in meV per atom and V in Å³ per atom.

| Tenth | 300 K | 400 K | 525 K | 650 K | 750 K |
| --- | --- | --- | --- | --- | --- |
| 1 | 78.0, 13.267 | 108.0, 13.320 | 141.1, 13.390 | 175.9, 13.440 | 210.9, 13.674 |
| 2 | 79.5, 13.316 | 109.3, 13.270 | 140.1, 13.251 | 173.3, 13.371 | 207.0, 13.681 |
| 3 | 79.5, 13.314 | 105.7, 13.275 | 140.9, 13.397 | 177.7, 13.427 | 205.0, 13.547 |
| 4 | 79.6, 13.272 | 107.4, 13.467 | 143.7, 13.398 | 172.7, 13.263 | 208.9, 13.570 |
| 5 | 77.5, 13.240 | 110.2, 13.450 | 144.0, 13.367 | 184.3, 13.283 | 204.3, 13.577 |
| 6 | 78.6, 13.276 | 107.1, 13.317 | 142.1, 13.195 | 185.3, 13.349 | 212.4, 13.716 |
| 7 | 77.0, 13.225 | 109.4, 13.365 | 142.6, 13.294 | 188.5, 13.369 | 218.5, 13.917 |
| 8 | 81.2, 13.354 | 107.8, 13.400 | 147.7, 13.329 | 188.1, 13.283 | 216.1, 13.537 |
| 9 | 76.4, 13.256 | 105.3, 13.363 | 144.2, 13.202 | 185.5, 13.446 | 209.9, 13.462 |
| 10 | 77.7, 13.267 | 103.7, 13.378 | 141.2, 13.320 | 183.5, 13.535 | 212.0, 13.759 |

Straight lines were put through the runs at 300, 400, 525 and 650 K. They take the two coldest runs, and further ones for as long as the framework stands, no element diffuses and the relaxed frame stays within 3 meV per atom of the coldest's (below). A line's slope is Σ (T − T̄) y / Σ (T − T̄)², where T is the temperature found and Σ (T − T̄)² = 70931 K². With y = ln V, the volume's expansion is 1.091/70931 = 15 ± 11 × 10⁻⁶/K. The same for a, b and c gives -23 ± 5, 58 ± 6 and 22 ± 10 × 10⁻⁶/K. With y the enthalpy in meV, the heat capacity is 20540/70931 = 0.2896 meV/K per atom, or 3.36 ± 0.08 k. The errors are from the blocks' errors, or from the points' scatter about the line where that is larger. These are means over that range with classical nuclei, and a classical harmonic crystal has exactly 3 k.

### Whether it survives

The last frame of each run was relaxed at 0 K, cell and all. A crystal that only vibrated returns to its starting energy, one that gathered defects ends above it, and an end below it is a lower structure or distortion that this box can hold. The framework counts as standing if the order's mean over the atoms is over 0.2 and some element's is over 0.3.

| T (K) | Li order | O order | Na order | Cr order | Cu order | Mean order | Relaxed energy (meV/atom) | Relaxed V (Å³/atom) | Atoms off their sites |
| --- | --- | --- | --- | --- | --- | --- | --- | --- | --- |
| 300 | 0.93 | 0.90 | 0.93 | 0.97 | 0.98 | 0.92 | 0.0 | 13.169 | 0 |
| 400 | 0.90 | 0.87 | 0.94 | 0.96 | 0.98 | 0.89 | 0.4 | 13.108 | 1 Li, 2 Na |
| 525 | 0.62 | 0.59 | 0.92 | 0.92 | 0.89 | 0.67 | 0.0 | 12.762 | 18 Li, 63 O, 3 Cu |
| 650 | 0.60 | 0.54 | 0.92 | 0.89 | 0.86 | 0.63 | -0.1 | 12.702 | 17 Li, 66 O, 4 Cu |
| 750 | 0.53 | 0.51 | 0.73 | 0.82 | 0.87 | 0.58 | 6.3 | 12.799 | 20 Li, 75 O, 1 Na, 5 Cr, 1 Cu |

The framework stood for 50 ps at 300, 400, 525, 650 and 750 K. Relaxed at 0 K, the last frame from 300 K returned to the starting structure. That from 750 K ended 6.3 meV per atom above the starting structure, with 102 atoms more than 0.7 Å from any starting site of their element. That from 400 K ended level with the starting structure, with 3 atoms more than 0.7 Å from any starting site of their element, and 525 and 650 K gave such a state too. Most Li atoms were at some time over 1 Å from their first site at 525, 650 and 750 K, though no D was resolved. Wide swings, groups that turn or tilt, and a few hops can each do that. O changed place at 750 K without travelling far, whether by hops, by groups that turn or by a part that slid. Most O atoms were at some time over 1 Å from their first site at 650 K, though no D was resolved. Wide swings, groups that turn or tilt, and a few hops can each do that. Most Cu atoms were at some time over 1 Å from their first site at 650 and 750 K, though no D was resolved. Wide swings, groups that turn or tilt, and a few hops can each do that.

### Thermal motion

The atoms' paths were followed over the last 40 ps of each run.

The mean squared displacement of Li, in Å²:

| Time (ps) | 300 K | 400 K | 525 K | 650 K | 750 K |
| --- | --- | --- | --- | --- | --- |
| 0.05 | 0.128 | 0.182 | 0.249 | 0.330 | 0.378 |
| 0.10 | 0.103 | 0.167 | 0.293 | 0.442 | 0.549 |
| 0.15 | 0.119 | 0.184 | 0.305 | 0.466 | 0.608 |
| 0.25 | 0.142 | 0.225 | 0.371 | 0.557 | 0.737 |
| 0.45 | 0.142 | 0.233 | 0.415 | 0.635 | 0.855 |
| 0.75 | 0.128 | 0.225 | 0.435 | 0.651 | 0.910 |
| 1.35 | 0.136 | 0.241 | 0.485 | 0.692 | 0.960 |
| 2.30 | 0.136 | 0.245 | 0.525 | 0.736 | 1.008 |
| 4.00 | 0.136 | 0.244 | 0.546 | 0.757 | 1.059 |
| 6.00 | 0.135 | 0.241 | 0.568 | 0.785 | 1.130 |
| 8.00 | 0.128 | 0.237 | 0.618 | 0.809 | 1.181 |
| 10.00 | 0.136 | 0.226 | 0.608 | 0.778 | 1.184 |
| 12.00 | 0.132 | 0.233 | 0.630 | 0.799 | 1.178 |
| 14.00 | 0.136 | 0.231 | 0.638 | 0.800 | 1.207 |
| 16.00 | 0.131 | 0.219 | 0.626 | 0.800 | 1.158 |

The mean squared displacement of O, in Å²:

| Time (ps) | 300 K | 400 K | 525 K | 650 K | 750 K |
| --- | --- | --- | --- | --- | --- |
| 0.05 | 0.054 | 0.072 | 0.095 | 0.118 | 0.138 |
| 0.10 | 0.107 | 0.145 | 0.189 | 0.236 | 0.283 |
| 0.15 | 0.158 | 0.214 | 0.279 | 0.353 | 0.431 |
| 0.25 | 0.189 | 0.256 | 0.331 | 0.434 | 0.554 |
| 0.45 | 0.168 | 0.235 | 0.346 | 0.502 | 0.657 |
| 0.75 | 0.147 | 0.212 | 0.349 | 0.529 | 0.701 |
| 1.35 | 0.158 | 0.224 | 0.383 | 0.573 | 0.753 |
| 2.30 | 0.157 | 0.225 | 0.415 | 0.631 | 0.808 |
| 4.00 | 0.158 | 0.227 | 0.451 | 0.690 | 0.881 |
| 6.00 | 0.154 | 0.218 | 0.479 | 0.688 | 0.913 |
| 8.00 | 0.156 | 0.227 | 0.513 | 0.731 | 0.966 |
| 10.00 | 0.154 | 0.229 | 0.528 | 0.720 | 0.983 |
| 12.00 | 0.155 | 0.219 | 0.535 | 0.718 | 0.991 |
| 14.00 | 0.159 | 0.227 | 0.524 | 0.710 | 0.972 |
| 16.00 | 0.152 | 0.229 | 0.548 | 0.756 | 1.049 |

The mean squared displacement of Na, in Å²:

| Time (ps) | 300 K | 400 K | 525 K | 650 K | 750 K |
| --- | --- | --- | --- | --- | --- |
| 0.05 | 0.062 | 0.084 | 0.109 | 0.137 | 0.173 |
| 0.10 | 0.142 | 0.196 | 0.253 | 0.323 | 0.423 |
| 0.15 | 0.209 | 0.281 | 0.335 | 0.425 | 0.573 |
| 0.25 | 0.311 | 0.398 | 0.441 | 0.542 | 0.746 |
| 0.45 | 0.395 | 0.470 | 0.453 | 0.560 | 0.817 |
| 0.75 | 0.368 | 0.453 | 0.438 | 0.568 | 0.884 |
| 1.35 | 0.348 | 0.461 | 0.440 | 0.560 | 0.984 |
| 2.30 | 0.366 | 0.463 | 0.465 | 0.595 | 1.022 |
| 4.00 | 0.367 | 0.451 | 0.458 | 0.568 | 1.155 |
| 6.00 | 0.352 | 0.451 | 0.474 | 0.598 | 1.170 |
| 8.00 | 0.309 | 0.471 | 0.526 | 0.640 | 1.434 |
| 10.00 | 0.330 | 0.421 | 0.486 | 0.638 | 1.563 |
| 12.00 | 0.383 | 0.485 | 0.477 | 0.639 | 1.578 |
| 14.00 | 0.376 | 0.448 | 0.469 | 0.570 | 1.721 |
| 16.00 | 0.292 | 0.502 | 0.469 | 0.678 | 1.826 |

The mean squared displacement of Cr, in Å²:

| Time (ps) | 300 K | 400 K | 525 K | 650 K | 750 K |
| --- | --- | --- | --- | --- | --- |
| 0.05 | 0.018 | 0.024 | 0.031 | 0.039 | 0.046 |
| 0.10 | 0.045 | 0.060 | 0.078 | 0.098 | 0.117 |
| 0.15 | 0.071 | 0.095 | 0.125 | 0.157 | 0.190 |
| 0.25 | 0.095 | 0.129 | 0.169 | 0.218 | 0.277 |
| 0.45 | 0.087 | 0.120 | 0.173 | 0.248 | 0.332 |
| 0.75 | 0.068 | 0.097 | 0.158 | 0.241 | 0.335 |
| 1.35 | 0.077 | 0.106 | 0.172 | 0.250 | 0.335 |
| 2.30 | 0.076 | 0.106 | 0.180 | 0.270 | 0.353 |
| 4.00 | 0.076 | 0.105 | 0.191 | 0.287 | 0.374 |
| 6.00 | 0.075 | 0.104 | 0.201 | 0.279 | 0.377 |
| 8.00 | 0.075 | 0.105 | 0.206 | 0.300 | 0.393 |
| 10.00 | 0.075 | 0.108 | 0.204 | 0.282 | 0.397 |
| 12.00 | 0.077 | 0.104 | 0.209 | 0.282 | 0.402 |
| 14.00 | 0.077 | 0.110 | 0.188 | 0.297 | 0.389 |
| 16.00 | 0.074 | 0.105 | 0.206 | 0.304 | 0.410 |

The mean squared displacement of Cu, in Å²:

| Time (ps) | 300 K | 400 K | 525 K | 650 K | 750 K |
| --- | --- | --- | --- | --- | --- |
| 0.05 | 0.026 | 0.036 | 0.046 | 0.058 | 0.067 |
| 0.10 | 0.074 | 0.105 | 0.138 | 0.180 | 0.212 |
| 0.15 | 0.113 | 0.167 | 0.229 | 0.312 | 0.372 |
| 0.25 | 0.133 | 0.213 | 0.331 | 0.493 | 0.620 |
| 0.45 | 0.114 | 0.177 | 0.305 | 0.528 | 0.741 |
| 0.75 | 0.096 | 0.170 | 0.299 | 0.520 | 0.776 |
| 1.35 | 0.108 | 0.183 | 0.313 | 0.565 | 0.766 |
| 2.30 | 0.105 | 0.193 | 0.325 | 0.577 | 0.814 |
| 4.00 | 0.111 | 0.204 | 0.358 | 0.636 | 0.825 |
| 6.00 | 0.108 | 0.215 | 0.376 | 0.623 | 0.913 |
| 8.00 | 0.114 | 0.200 | 0.365 | 0.586 | 0.898 |
| 10.00 | 0.099 | 0.213 | 0.398 | 0.759 | 0.935 |
| 12.00 | 0.098 | 0.208 | 0.400 | 0.639 | 0.919 |
| 14.00 | 0.102 | 0.199 | 0.412 | 0.568 | 0.720 |
| 16.00 | 0.141 | 0.202 | 0.441 | 0.579 | 0.862 |

U is the variance of an atom's position along one direction, for the atoms that kept to one site, with their mean position over each picosecond within 1 Å of it, and B = 8π²U is the thermal factor that diffraction would measure. Their errors are from the scatter among copies of one site, and from how far the run was off its temperature, and are doubled, since the copies don't move independently. The counts and the furthest move compare an atom's mean position in the last picosecond with that in the first, so they leave out vibration and fast turning. D is a sixth of the slope of the mean squared displacement, between a tenth and four tenths of the run. It is resolved if it's over three times its error, from resampling the atoms, and ten atoms went beyond 2 Å, or if it's over twice its error and five went beyond 6 Å. The element then diffuses if two went beyond 6 Å, and otherwise D is an upper limit. Short of that, it changes place if any atom went beyond 2 Å, and strays if over a quarter of its atoms didn't keep to one site. Otherwise it vibrates, off its site if half its atoms ended over 0.5 Å from any.

| T (K) | Element | Atoms | Kept one site | Median from a site (Å) | U (Å²) | B (Å²) | Over 2 Å | Over 6 Å | Furthest (Å) | D (cm²/s) | Verdict |
| --- | --- | --- | --- | --- | --- | --- | --- | --- | --- | --- | --- |
| 300 | Li | 48 | 46 | 0.07 | 0.0217 ± 0.0006 | 1.71 ± 0.05 | 0 | 0 | 1.0 | not resolved | vibrates |
| 300 | O | 224 | 224 | 0.08 | 0.0257 ± 0.0005 | 2.03 ± 0.04 | 0 | 0 | 0.5 | not resolved | vibrates |
| 300 | Na | 8 | 8 | 0.30 | 0.0590 ± 0.0033 | 4.66 ± 0.26 | 0 | 0 | 0.5 | not resolved | vibrates |
| 300 | Cr | 64 | 64 | 0.05 | 0.0124 ± 0.0003 | 0.98 ± 0.02 | 0 | 0 | 0.2 | not resolved | vibrates |
| 300 | Cu | 8 | 8 | 0.06 | 0.0172 ± 0.0010 | 1.36 ± 0.08 | 0 | 0 | 0.1 | not resolved | vibrates |
| 400 | Li | 48 | 41 | 0.07 | 0.0364 ± 0.0013 | 2.88 ± 0.11 | 0 | 0 | 0.8 | not resolved | vibrates |
| 400 | O | 224 | 214 | 0.10 | 0.0357 ± 0.0007 | 2.82 ± 0.05 | 0 | 0 | 1.0 | not resolved | vibrates |
| 400 | Na | 8 | 8 | 0.25 | 0.0751 ± 0.0043 | 5.93 ± 0.34 | 0 | 0 | 0.3 | not resolved | vibrates |
| 400 | Cr | 64 | 64 | 0.08 | 0.0176 ± 0.0005 | 1.39 ± 0.04 | 0 | 0 | 0.4 | not resolved | vibrates |
| 400 | Cu | 8 | 6 | 0.11 | 0.0271 ± 0.0015 | 2.14 ± 0.12 | 0 | 0 | 0.2 | not resolved | vibrates |
| 525 | Li | 48 | 15 | 0.52 | 0.0596 ± 0.0023 | 4.71 ± 0.18 | 0 | 0 | 1.2 | not resolved | strays |
| 525 | O | 224 | 114 | 0.31 | 0.0499 ± 0.0009 | 3.94 ± 0.07 | 0 | 0 | 1.9 | not resolved | strays |
| 525 | Na | 8 | 7 | 0.36 | 0.0809 ± 0.0048 | 6.39 ± 0.38 | 0 | 0 | 0.9 | not resolved | vibrates |
| 525 | Cr | 64 | 64 | 0.27 | 0.0326 ± 0.0013 | 2.58 ± 0.10 | 0 | 0 | 0.6 | not resolved | vibrates |
| 525 | Cu | 8 | 6 | 0.40 | 0.0685 ± 0.0092 | 5.40 ± 0.73 | 0 | 0 | 0.9 | not resolved | vibrates |
| 650 | Li | 48 | 6 | 0.58 | 0.0961 ± 0.0086 | 7.59 ± 0.68 | 0 | 0 | 1.3 | not resolved | strays |
| 650 | O | 224 | 75 | 0.40 | 0.0625 ± 0.0010 | 4.93 ± 0.08 | 0 | 0 | 1.7 | not resolved | strays |
| 650 | Na | 8 | 8 | 0.32 | 0.0984 ± 0.0060 | 7.77 ± 0.47 | 0 | 0 | 0.9 | not resolved | vibrates |
| 650 | Cr | 64 | 64 | 0.28 | 0.0471 ± 0.0016 | 3.72 ± 0.12 | 0 | 0 | 0.5 | not resolved | vibrates |
| 650 | Cu | 8 | 2 | 0.57 | none | none | 0 | 0 | 0.9 | not resolved | strays |
| 750 | Li | 48 | 2 | 0.51 | none | none | 1 | 0 | 3.6 | not resolved | changes place |
| 750 | O | 224 | 67 | 0.35 | 0.0855 ± 0.0022 | 6.75 ± 0.17 | 10 | 0 | 2.7 | at most 1.92e-7 ± 4.62e-8 | changes place |
| 750 | Na | 8 | 4 | 0.60 | 0.1473 ± 0.0131 | 11.63 ± 1.04 | 1 | 0 | 3.3 | not resolved | changes place |
| 750 | Cr | 64 | 59 | 0.31 | 0.0619 ± 0.0019 | 4.88 ± 0.15 | 0 | 0 | 1.5 | not resolved | vibrates |
| 750 | Cu | 8 | 1 | 0.20 | none | none | 0 | 0 | 1.2 | not resolved | strays |

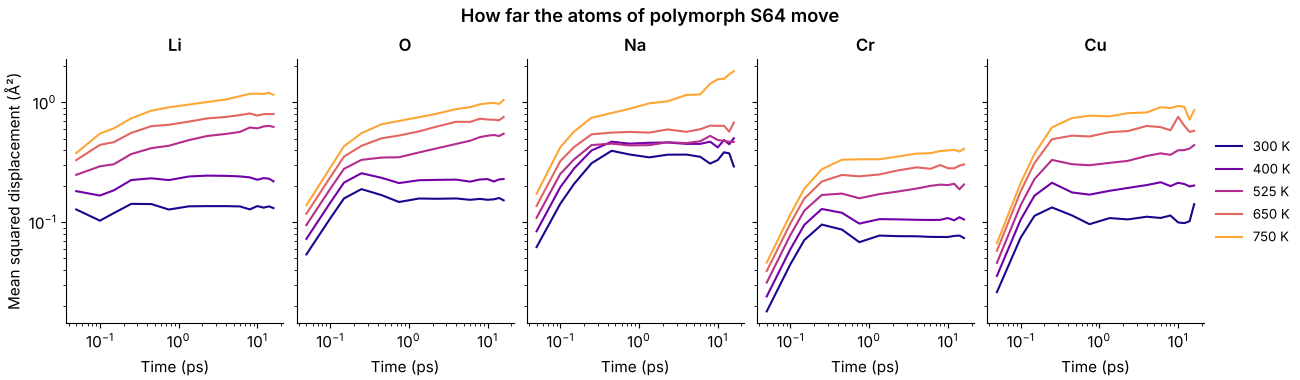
Each element's mean squared displacement against time in polymorph S64, with no defects put in. A level line is bounded motion, such as vibration or a group's turning, and one that keeps rising is hopping, diffusion or the sliding of layers or chains.

### Radial distributions

g(r) is the density of one element's atoms at a distance r from another's, over their mean density. It was gathered in the mean cell in steps of 0.05 Å, and is printed in steps of 0.1 Å from the first that isn't empty.

At 300 K:

| r (Å) | Li–Li | Li–O | Li–Na | Li–Cr | Li–Cu | O–O | O–Na | O–Cr | O–Cu | Na–Na | Na–Cr | Na–Cu | Cr–Cr | Cr–Cu | Cu–Cu |
| --- | --- | --- | --- | --- | --- | --- | --- | --- | --- | --- | --- | --- | --- | --- | --- |
| 1.55 | 0 | 0 | 0 | 0 | 0 | 0 | 0 | 3.87 | 0 | 0 | 0 | 0 | 0 | 0 | 0 |
| 1.65 | 0 | 0 | 0 | 0 | 0 | 0 | 0 | 14.88 | 0 | 0 | 0 | 0 | 0 | 0 | 0 |
| 1.75 | 0 | 0.14 | 0 | 0 | 0 | 0 | 0 | 4.09 | 0.09 | 0 | 0 | 0 | 0 | 0 | 0 |
| 1.85 | 0 | 1.92 | 0 | 0 | 0 | 0 | 0 | 1.27 | 2.29 | 0 | 0 | 0 | 0 | 0 | 0 |
| 1.95 | 0 | 4.92 | 0 | 0 | 0 | 0 | 0.01 | 0.01 | 6.30 | 0 | 0 | 0 | 0 | 0 | 0 |
| 2.05 | 0 | 5.31 | 0 | 0 | 0 | 0 | 0.35 | 0 | 5.64 | 0 | 0 | 0 | 0 | 0 | 0 |
| 2.15 | 0 | 3.58 | 0 | 0 | 0 | 0 | 2.68 | 0 | 3.03 | 0 | 0 | 0 | 0 | 0 | 0 |
| 2.25 | 0 | 1.84 | 0 | 0 | 0 | 0 | 4.35 | 0 | 1.51 | 0 | 0 | 0 | 0 | 0 | 0 |
| 2.35 | 0 | 0.87 | 0 | 0 | 0 | 0 | 3.48 | 0 | 0.48 | 0 | 0 | 0 | 0 | 0 | 0 |
| 2.45 | 0 | 0.39 | 0 | 0 | 0 | 0.04 | 2.21 | 0 | 0.31 | 0 | 0 | 0 | 0 | 0 | 0 |
| 2.55 | 0.01 | 0.17 | 0 | 0 | 0 | 0.82 | 1.57 | 0 | 0.08 | 0 | 0 | 0 | 0 | 0 | 0 |
| 2.65 | 0.03 | 0.09 | 0 | 0 | 0.03 | 3.30 | 0.92 | 0 | 0.09 | 0 | 0 | 0 | 0 | 0 | 0 |
| 2.75 | 0.22 | 0.04 | 0 | 0 | 0.05 | 3.69 | 0.62 | 0 | 0.01 | 0 | 0 | 0 | 0 | 0 | 0 |
| 2.85 | 1.11 | 0.03 | 0.12 | 0 | 0.69 | 2.21 | 0.48 | 0.01 | 0.06 | 0 | 0 | 0 | 0 | 0 | 0 |
| 2.95 | 1.74 | 0.06 | 0.51 | 0.12 | 1.75 | 1.60 | 0.41 | 0.04 | 0.09 | 0 | 0.23 | 0 | 0.03 | 0.22 | 0 |
| 3.05 | 2.49 | 0.11 | 1.27 | 0.71 | 3.17 | 1.51 | 0.35 | 0.14 | 0.16 | 0 | 1.18 | 0 | 0.39 | 0.87 | 0 |
| 3.15 | 2.33 | 0.21 | 2.34 | 2.05 | 3.74 | 1.42 | 0.37 | 0.36 | 0.30 | 0 | 1.96 | 0 | 1.35 | 2.16 | 0 |
| 3.25 | 1.45 | 0.31 | 2.59 | 4.22 | 3.05 | 1.24 | 0.43 | 0.66 | 0.36 | 0 | 2.20 | 0 | 2.01 | 4.78 | 0 |
| 3.35 | 0.71 | 0.43 | 2.49 | 5.67 | 1.78 | 1.07 | 0.35 | 1.04 | 0.47 | 0 | 2.78 | 0 | 1.22 | 6.12 | 0 |
| 3.45 | 0.39 | 0.61 | 1.27 | 5.24 | 0.85 | 0.92 | 0.54 | 1.22 | 0.60 | 0 | 3.70 | 0 | 0.47 | 5.61 | 0 |
| 3.55 | 0.15 | 0.82 | 1.21 | 4.06 | 0.28 | 0.84 | 0.87 | 1.21 | 0.72 | 0 | 3.77 | 0 | 0.03 | 3.34 | 0 |
| 3.65 | 0.05 | 1.05 | 0.77 | 1.92 | 0.03 | 0.82 | 0.87 | 1.12 | 1.02 | 0 | 4.19 | 0 | 0 | 1.45 | 0 |
| 3.75 | 0.03 | 1.40 | 0.69 | 0.77 | 0.07 | 0.84 | 1.05 | 1.05 | 1.15 | 0 | 3.07 | 0 | 0.02 | 0.53 | 0 |
| 3.85 | 0.06 | 1.69 | 0.56 | 0.31 | 0 | 0.83 | 1.30 | 1.24 | 1.58 | 0 | 1.64 | 0 | 0.11 | 0.27 | 0 |
| 3.95 | 0.09 | 1.93 | 0.62 | 0.25 | 0 | 0.72 | 1.30 | 1.45 | 1.98 | 0 | 1.24 | 0 | 0.43 | 0.17 | 0 |
| 4.05 | 0.18 | 1.99 | 0.67 | 0.46 | 0.11 | 0.64 | 1.34 | 1.64 | 2.21 | 0 | 0.97 | 0 | 1.23 | 0.40 | 0 |
| 4.15 | 0.28 | 1.72 | 0.84 | 0.84 | 0.17 | 0.57 | 1.29 | 1.70 | 2.00 | 0 | 1.03 | 0.13 | 2.15 | 0.81 | 0 |
| 4.25 | 0.49 | 1.42 | 0.86 | 1.18 | 0.39 | 0.51 | 1.28 | 1.79 | 1.64 | 0 | 1.14 | 0.39 | 2.72 | 1.20 | 0 |
| 4.35 | 0.64 | 1.22 | 0.83 | 1.33 | 0.74 | 0.46 | 1.34 | 1.97 | 1.36 | 0 | 0.93 | 0.55 | 2.63 | 1.60 | 0 |
| 4.45 | 0.59 | 1.30 | 0.80 | 1.14 | 1.08 | 0.46 | 1.35 | 1.71 | 1.55 | 0 | 0.78 | 0.65 | 1.96 | 1.46 | 0 |
| 4.55 | 0.55 | 1.62 | 0.92 | 0.97 | 1.04 | 0.48 | 1.47 | 1.15 | 1.55 | 0 | 0.77 | 1.41 | 1.06 | 1.32 | 0 |
| 4.65 | 0.51 | 1.64 | 0.74 | 0.97 | 1.15 | 0.57 | 1.54 | 0.78 | 1.43 | 0 | 0.65 | 1.02 | 0.52 | 1.43 | 0 |
| 4.75 | 0.57 | 1.34 | 0.78 | 1.06 | 1.00 | 0.75 | 1.57 | 0.61 | 1.04 | 0 | 0.54 | 1.64 | 0.59 | 1.39 | 0 |
| 4.85 | 0.58 | 0.96 | 0.92 | 1.05 | 0.98 | 1.01 | 1.39 | 0.55 | 0.85 | 0 | 0.70 | 1.63 | 1.00 | 0.85 | 0 |
| 4.95 | 0.72 | 0.72 | 1.30 | 0.93 | 0.97 | 1.29 | 1.20 | 0.57 | 0.63 | 0 | 0.71 | 2.23 | 1.19 | 0.53 | 0 |
| 5.05 | 0.75 | 0.52 | 1.74 | 0.62 | 1.38 | 1.49 | 0.97 | 0.59 | 0.51 | 0 | 0.83 | 2.33 | 0.95 | 0.24 | 0 |
| 5.15 | 0.97 | 0.45 | 2.45 | 0.51 | 1.37 | 1.63 | 0.76 | 0.67 | 0.43 | 0 | 0.77 | 1.49 | 0.54 | 0.16 | 0 |
| 5.25 | 1.16 | 0.47 | 2.73 | 0.47 | 2.06 | 1.73 | 0.64 | 0.81 | 0.51 | 0 | 0.71 | 1.26 | 0.39 | 0.23 | 0 |
| 5.35 | 1.58 | 0.52 | 2.68 | 0.48 | 2.30 | 1.74 | 0.65 | 0.93 | 0.57 | 0 | 0.45 | 1.38 | 0.52 | 0.40 | 0 |
| 5.45 | 1.99 | 0.60 | 2.19 | 0.43 | 2.58 | 1.65 | 0.65 | 0.96 | 0.64 | 0 | 0.34 | 1.37 | 1.05 | 0.53 | 0 |
| 5.55 | 2.56 | 0.67 | 1.70 | 0.34 | 2.82 | 1.45 | 0.58 | 0.93 | 0.70 | 0 | 0.17 | 0.64 | 1.68 | 0.41 | 0 |
| 5.65 | 2.64 | 0.72 | 1.57 | 0.33 | 2.92 | 1.24 | 0.62 | 0.94 | 0.72 | 0 | 0.14 | 0.22 | 1.62 | 0.33 | 0 |
| 5.75 | 2.16 | 0.70 | 1.25 | 0.44 | 2.66 | 1.04 | 0.69 | 0.93 | 0.68 | 0 | 0.19 | 0.25 | 1.55 | 0.34 | 0 |
| 5.85 | 1.63 | 0.71 | 1.05 | 0.62 | 1.84 | 0.86 | 0.71 | 0.92 | 0.73 | 0 | 0.39 | 0.03 | 1.32 | 0.50 | 0 |
| 5.95 | 1.01 | 0.70 | 0.96 | 0.79 | 1.27 | 0.75 | 0.70 | 1.03 | 0.74 | 0 | 0.59 | 0 | 1.24 | 0.71 | 0 |

At 400 K:

| r (Å) | Li–Li | Li–O | Li–Na | Li–Cr | Li–Cu | O–O | O–Na | O–Cr | O–Cu | Na–Na | Na–Cr | Na–Cu | Cr–Cr | Cr–Cu | Cu–Cu |
| --- | --- | --- | --- | --- | --- | --- | --- | --- | --- | --- | --- | --- | --- | --- | --- |
| 1.55 | 0 | 0 | 0 | 0 | 0 | 0 | 0 | 4.16 | 0 | 0 | 0 | 0 | 0 | 0 | 0 |
| 1.65 | 0 | 0 | 0 | 0 | 0 | 0 | 0 | 14.70 | 0 | 0 | 0 | 0 | 0 | 0 | 0 |
| 1.75 | 0 | 0.33 | 0 | 0 | 0 | 0 | 0 | 3.98 | 0.17 | 0 | 0 | 0 | 0 | 0 | 0 |
| 1.85 | 0 | 2.09 | 0 | 0 | 0 | 0 | 0 | 1.39 | 2.85 | 0 | 0 | 0 | 0 | 0 | 0 |
| 1.95 | 0 | 4.50 | 0 | 0 | 0 | 0 | 0.01 | 0.03 | 5.68 | 0 | 0 | 0 | 0 | 0 | 0 |
| 2.05 | 0 | 4.84 | 0 | 0 | 0 | 0 | 0.43 | 0 | 4.80 | 0 | 0 | 0 | 0 | 0 | 0 |
| 2.15 | 0 | 3.29 | 0 | 0 | 0 | 0 | 2.28 | 0 | 2.85 | 0 | 0 | 0 | 0 | 0 | 0 |
| 2.25 | 0 | 1.89 | 0 | 0 | 0 | 0 | 4.03 | 0 | 1.55 | 0 | 0 | 0 | 0 | 0 | 0 |
| 2.35 | 0 | 1.11 | 0 | 0 | 0 | 0 | 3.54 | 0 | 0.81 | 0 | 0 | 0 | 0 | 0 | 0 |
| 2.45 | 0 | 0.51 | 0 | 0 | 0 | 0.07 | 2.36 | 0 | 0.37 | 0 | 0 | 0 | 0 | 0 | 0 |
| 2.55 | 0.03 | 0.32 | 0 | 0 | 0.03 | 0.96 | 1.56 | 0 | 0.28 | 0 | 0 | 0 | 0 | 0 | 0 |
| 2.65 | 0.15 | 0.18 | 0 | 0 | 0.08 | 3.31 | 1.01 | 0 | 0.15 | 0 | 0 | 0 | 0 | 0 | 0 |
| 2.75 | 0.34 | 0.10 | 0 | 0.01 | 0.18 | 3.42 | 0.72 | 0 | 0.08 | 0 | 0 | 0 | 0 | 0.02 | 0 |
| 2.85 | 0.90 | 0.10 | 0.07 | 0.07 | 0.79 | 2.27 | 0.59 | 0.01 | 0.09 | 0 | 0.05 | 0 | 0 | 0.05 | 0 |
| 2.95 | 1.61 | 0.11 | 0.51 | 0.29 | 1.61 | 1.60 | 0.48 | 0.06 | 0.11 | 0 | 0.27 | 0 | 0.04 | 0.25 | 0 |
| 3.05 | 2.15 | 0.14 | 1.31 | 0.98 | 2.40 | 1.46 | 0.36 | 0.18 | 0.19 | 0 | 1.16 | 0 | 0.35 | 0.92 | 0 |
| 3.15 | 1.91 | 0.20 | 2.23 | 2.20 | 3.12 | 1.40 | 0.33 | 0.38 | 0.23 | 0 | 1.72 | 0 | 1.25 | 2.50 | 0 |
| 3.25 | 1.53 | 0.34 | 2.51 | 3.73 | 2.64 | 1.23 | 0.36 | 0.64 | 0.41 | 0 | 2.18 | 0 | 1.78 | 4.52 | 0 |
| 3.35 | 0.90 | 0.46 | 2.14 | 5.15 | 1.79 | 1.09 | 0.59 | 0.92 | 0.52 | 0 | 3.07 | 0 | 1.41 | 5.45 | 0 |
| 3.45 | 0.60 | 0.68 | 1.46 | 4.87 | 1.17 | 0.98 | 0.65 | 1.13 | 0.67 | 0 | 3.79 | 0 | 0.55 | 5.72 | 0 |
| 3.55 | 0.24 | 0.86 | 1.38 | 3.89 | 0.78 | 0.88 | 0.80 | 1.24 | 0.82 | 0 | 3.88 | 0.09 | 0.10 | 3.29 | 0 |
| 3.65 | 0.10 | 1.08 | 0.93 | 2.29 | 0.23 | 0.84 | 0.86 | 1.17 | 1.08 | 0 | 3.57 | 0 | 0.01 | 1.64 | 0 |
| 3.75 | 0.11 | 1.35 | 0.74 | 1.07 | 0.24 | 0.80 | 1.08 | 1.19 | 1.27 | 0 | 2.82 | 0 | 0.03 | 0.71 | 0 |
| 3.85 | 0.07 | 1.59 | 0.79 | 0.62 | 0.10 | 0.77 | 1.19 | 1.24 | 1.57 | 0 | 2.04 | 0 | 0.21 | 0.37 | 0 |
| 3.95 | 0.14 | 1.76 | 0.52 | 0.42 | 0.20 | 0.70 | 1.27 | 1.42 | 1.81 | 0 | 1.31 | 0.07 | 0.53 | 0.35 | 0 |
| 4.05 | 0.21 | 1.80 | 0.89 | 0.53 | 0.21 | 0.63 | 1.29 | 1.55 | 1.81 | 0 | 1.16 | 0.14 | 1.32 | 0.50 | 0 |
| 4.15 | 0.32 | 1.65 | 0.70 | 0.81 | 0.32 | 0.58 | 1.25 | 1.64 | 1.74 | 0 | 1.03 | 0.07 | 2.08 | 0.81 | 0 |
| 4.25 | 0.47 | 1.44 | 0.79 | 1.07 | 0.48 | 0.52 | 1.28 | 1.72 | 1.58 | 0 | 0.87 | 0.26 | 2.41 | 1.13 | 0 |
| 4.35 | 0.59 | 1.35 | 0.75 | 1.14 | 0.78 | 0.51 | 1.23 | 1.90 | 1.55 | 0 | 0.92 | 0.43 | 2.44 | 1.25 | 0 |
| 4.45 | 0.64 | 1.41 | 0.84 | 1.18 | 0.96 | 0.48 | 1.34 | 1.66 | 1.60 | 0 | 0.86 | 0.94 | 1.90 | 1.43 | 0 |
| 4.55 | 0.58 | 1.57 | 0.81 | 0.97 | 1.13 | 0.53 | 1.51 | 1.25 | 1.61 | 0 | 0.80 | 0.96 | 1.12 | 1.37 | 0 |
| 4.65 | 0.58 | 1.53 | 0.74 | 1.03 | 0.86 | 0.62 | 1.55 | 0.90 | 1.32 | 0 | 0.66 | 0.87 | 0.79 | 1.15 | 0 |
| 4.75 | 0.53 | 1.31 | 0.76 | 0.99 | 1.10 | 0.79 | 1.59 | 0.69 | 1.14 | 0 | 0.82 | 1.30 | 0.77 | 1.22 | 0 |
| 4.85 | 0.62 | 1.02 | 1.19 | 0.99 | 1.01 | 1.00 | 1.46 | 0.64 | 0.86 | 0 | 0.71 | 1.64 | 0.91 | 0.98 | 0 |
| 4.95 | 0.76 | 0.76 | 1.38 | 0.82 | 1.10 | 1.25 | 1.23 | 0.59 | 0.70 | 0 | 0.73 | 2.00 | 1.04 | 0.73 | 0 |
| 5.05 | 0.86 | 0.59 | 1.74 | 0.74 | 1.26 | 1.48 | 0.98 | 0.58 | 0.60 | 0 | 0.61 | 1.56 | 0.86 | 0.36 | 0 |
| 5.15 | 1.03 | 0.51 | 2.01 | 0.61 | 1.42 | 1.62 | 0.75 | 0.67 | 0.53 | 0 | 0.77 | 2.38 | 0.64 | 0.30 | 0 |
| 5.25 | 1.30 | 0.51 | 2.30 | 0.51 | 2.02 | 1.68 | 0.68 | 0.76 | 0.62 | 0 | 0.64 | 1.36 | 0.53 | 0.38 | 0 |
| 5.35 | 1.63 | 0.56 | 2.56 | 0.44 | 2.23 | 1.69 | 0.63 | 0.86 | 0.58 | 0 | 0.55 | 1.39 | 0.67 | 0.36 | 0 |
| 5.45 | 1.85 | 0.60 | 2.24 | 0.42 | 2.62 | 1.59 | 0.60 | 0.91 | 0.59 | 0 | 0.37 | 1.02 | 0.99 | 0.48 | 0 |
| 5.55 | 2.18 | 0.64 | 1.95 | 0.33 | 2.64 | 1.40 | 0.64 | 0.95 | 0.67 | 0 | 0.23 | 0.65 | 1.39 | 0.37 | 0 |
| 5.65 | 2.23 | 0.68 | 1.57 | 0.33 | 2.46 | 1.22 | 0.60 | 0.93 | 0.65 | 0 | 0.17 | 0.77 | 1.48 | 0.29 | 0 |
| 5.75 | 2.05 | 0.71 | 1.36 | 0.46 | 2.36 | 1.04 | 0.66 | 0.98 | 0.68 | 0 | 0.25 | 0.39 | 1.48 | 0.35 | 0 |
| 5.85 | 1.54 | 0.68 | 1.13 | 0.58 | 1.73 | 0.91 | 0.69 | 0.99 | 0.67 | 0 | 0.37 | 0.20 | 1.35 | 0.44 | 0 |
| 5.95 | 1.09 | 0.71 | 1.12 | 0.71 | 1.28 | 0.78 | 0.70 | 1.00 | 0.74 | 0 | 0.63 | 0 | 1.33 | 0.62 | 0 |

At 525 K:

| r (Å) | Li–Li | Li–O | Li–Na | Li–Cr | Li–Cu | O–O | O–Na | O–Cr | O–Cu | Na–Na | Na–Cr | Na–Cu | Cr–Cr | Cr–Cu | Cu–Cu |
| --- | --- | --- | --- | --- | --- | --- | --- | --- | --- | --- | --- | --- | --- | --- | --- |
| 1.55 | 0 | 0 | 0 | 0 | 0 | 0 | 0 | 4.86 | 0 | 0 | 0 | 0 | 0 | 0 | 0 |
| 1.65 | 0 | 0.01 | 0 | 0 | 0 | 0 | 0 | 13.60 | 0 | 0 | 0 | 0 | 0 | 0 | 0 |
| 1.75 | 0 | 0.38 | 0 | 0 | 0 | 0 | 0 | 3.89 | 0.33 | 0 | 0 | 0 | 0 | 0 | 0 |
| 1.85 | 0 | 1.88 | 0 | 0 | 0 | 0 | 0 | 1.68 | 2.79 | 0 | 0 | 0 | 0 | 0 | 0 |
| 1.95 | 0 | 3.62 | 0 | 0 | 0 | 0 | 0.01 | 0.08 | 4.98 | 0 | 0 | 0 | 0 | 0 | 0 |
| 2.05 | 0 | 4.15 | 0 | 0 | 0 | 0 | 0.36 | 0 | 4.35 | 0 | 0 | 0 | 0 | 0 | 0 |
| 2.15 | 0 | 3.16 | 0 | 0 | 0 | 0 | 1.95 | 0 | 2.63 | 0 | 0 | 0 | 0 | 0 | 0 |
| 2.25 | 0 | 2.21 | 0 | 0 | 0 | 0 | 3.21 | 0 | 1.52 | 0 | 0 | 0 | 0 | 0 | 0 |
| 2.35 | 0 | 1.42 | 0 | 0 | 0 | 0.01 | 3.72 | 0 | 1.00 | 0 | 0 | 0 | 0 | 0 | 0 |
| 2.45 | 0.01 | 0.90 | 0 | 0 | 0 | 0.15 | 2.68 | 0 | 0.65 | 0 | 0 | 0 | 0 | 0 | 0 |
| 2.55 | 0.02 | 0.59 | 0 | 0.01 | 0 | 1.21 | 2.04 | 0 | 0.35 | 0 | 0 | 0 | 0 | 0 | 0 |
| 2.65 | 0.09 | 0.41 | 0 | 0.02 | 0.14 | 3.11 | 1.25 | 0 | 0.30 | 0 | 0 | 0 | 0 | 0 | 0 |
| 2.75 | 0.38 | 0.32 | 0 | 0.08 | 0.26 | 3.25 | 0.82 | 0.01 | 0.15 | 0 | 0.02 | 0 | 0 | 0.06 | 0 |
| 2.85 | 0.79 | 0.24 | 0.12 | 0.23 | 1.10 | 2.30 | 0.51 | 0.04 | 0.17 | 0 | 0.13 | 0 | 0 | 0.11 | 0 |
| 2.95 | 1.09 | 0.21 | 0.44 | 0.52 | 1.49 | 1.76 | 0.48 | 0.11 | 0.14 | 0 | 0.38 | 0 | 0.05 | 0.32 | 0 |
| 3.05 | 1.35 | 0.26 | 0.77 | 1.43 | 2.96 | 1.52 | 0.51 | 0.25 | 0.20 | 0 | 1.22 | 0 | 0.34 | 1.00 | 0 |
| 3.15 | 1.54 | 0.30 | 1.11 | 2.38 | 2.51 | 1.36 | 0.46 | 0.45 | 0.26 | 0 | 1.85 | 0 | 1.04 | 2.20 | 0 |
| 3.25 | 1.40 | 0.37 | 1.73 | 3.58 | 2.02 | 1.23 | 0.47 | 0.60 | 0.45 | 0 | 2.57 | 0 | 1.53 | 4.08 | 0 |
| 3.35 | 1.09 | 0.52 | 2.13 | 4.40 | 1.87 | 1.05 | 0.51 | 0.83 | 0.55 | 0 | 3.01 | 0 | 1.36 | 4.56 | 0 |
| 3.45 | 0.79 | 0.67 | 2.04 | 4.45 | 1.09 | 0.91 | 0.62 | 1.00 | 0.62 | 0 | 3.08 | 0 | 0.87 | 5.01 | 0 |
| 3.55 | 0.65 | 0.87 | 1.53 | 3.59 | 0.76 | 0.82 | 0.69 | 1.14 | 0.95 | 0 | 3.90 | 0 | 0.20 | 3.45 | 0 |
| 3.65 | 0.40 | 1.08 | 1.37 | 2.57 | 0.45 | 0.75 | 0.96 | 1.23 | 1.00 | 0 | 3.42 | 0.09 | 0.03 | 2.20 | 0 |
| 3.75 | 0.34 | 1.23 | 1.13 | 1.74 | 0.34 | 0.72 | 1.03 | 1.32 | 1.31 | 0 | 3.41 | 0 | 0.09 | 1.29 | 0 |
| 3.85 | 0.23 | 1.33 | 1.26 | 1.12 | 0.30 | 0.67 | 1.11 | 1.41 | 1.43 | 0 | 2.39 | 0.16 | 0.34 | 0.74 | 0 |
| 3.95 | 0.23 | 1.41 | 1.07 | 0.79 | 0.21 | 0.68 | 1.22 | 1.49 | 1.48 | 0 | 1.51 | 0.23 | 0.72 | 0.67 | 0 |
| 4.05 | 0.34 | 1.46 | 0.72 | 0.68 | 0.11 | 0.62 | 1.20 | 1.51 | 1.59 | 0 | 1.12 | 0.57 | 1.38 | 0.74 | 0 |
| 4.15 | 0.41 | 1.44 | 0.76 | 0.69 | 0.27 | 0.63 | 1.33 | 1.55 | 1.57 | 0 | 0.93 | 0.88 | 1.91 | 0.74 | 0 |
| 4.25 | 0.54 | 1.44 | 0.64 | 0.70 | 0.32 | 0.61 | 1.28 | 1.67 | 1.54 | 0 | 0.76 | 1.09 | 2.15 | 1.00 | 0 |
| 4.35 | 0.63 | 1.45 | 0.54 | 0.80 | 0.47 | 0.61 | 1.26 | 1.74 | 1.54 | 0 | 0.81 | 1.05 | 2.14 | 1.05 | 0 |
| 4.45 | 0.74 | 1.52 | 0.72 | 0.89 | 0.51 | 0.63 | 1.21 | 1.61 | 1.62 | 0 | 0.65 | 1.47 | 1.90 | 1.02 | 0 |
| 4.55 | 0.73 | 1.59 | 0.67 | 0.96 | 0.73 | 0.68 | 1.31 | 1.28 | 1.73 | 0 | 0.70 | 2.13 | 1.43 | 1.04 | 0 |
| 4.65 | 0.91 | 1.51 | 0.53 | 0.86 | 0.69 | 0.77 | 1.42 | 0.99 | 1.43 | 0 | 0.65 | 2.37 | 1.16 | 1.00 | 0 |
| 4.75 | 0.90 | 1.32 | 0.69 | 0.84 | 0.83 | 0.91 | 1.39 | 0.80 | 1.24 | 0 | 0.61 | 2.07 | 1.06 | 1.09 | 0 |
| 4.85 | 0.94 | 1.11 | 0.97 | 0.83 | 1.01 | 1.04 | 1.48 | 0.65 | 0.92 | 0 | 0.69 | 1.99 | 0.93 | 0.96 | 0 |
| 4.95 | 1.00 | 0.89 | 1.39 | 0.79 | 1.20 | 1.20 | 1.28 | 0.59 | 0.73 | 0 | 0.67 | 1.47 | 0.80 | 0.81 | 0 |
| 5.05 | 1.16 | 0.75 | 1.56 | 0.67 | 1.38 | 1.37 | 1.10 | 0.60 | 0.66 | 0 | 0.57 | 1.10 | 0.68 | 0.65 | 0 |
| 5.15 | 1.34 | 0.63 | 1.66 | 0.63 | 1.87 | 1.53 | 0.93 | 0.62 | 0.66 | 0 | 0.56 | 0.75 | 0.65 | 0.54 | 0 |
| 5.25 | 1.40 | 0.62 | 2.35 | 0.51 | 1.99 | 1.57 | 0.82 | 0.68 | 0.58 | 0 | 0.56 | 0.89 | 0.65 | 0.46 | 0 |
| 5.35 | 1.63 | 0.60 | 2.32 | 0.49 | 2.51 | 1.54 | 0.74 | 0.80 | 0.53 | 0 | 0.53 | 0.41 | 0.79 | 0.43 | 0 |
| 5.45 | 1.59 | 0.58 | 2.26 | 0.41 | 2.47 | 1.46 | 0.69 | 0.84 | 0.53 | 0 | 0.45 | 0.55 | 0.90 | 0.33 | 0 |
| 5.55 | 1.56 | 0.62 | 2.17 | 0.37 | 2.52 | 1.30 | 0.61 | 0.94 | 0.60 | 0 | 0.32 | 0.42 | 1.11 | 0.39 | 0 |
| 5.65 | 1.49 | 0.63 | 1.81 | 0.40 | 2.25 | 1.17 | 0.65 | 0.98 | 0.67 | 0 | 0.33 | 0.40 | 1.21 | 0.30 | 0 |
| 5.75 | 1.37 | 0.64 | 1.79 | 0.47 | 2.21 | 1.02 | 0.64 | 1.04 | 0.69 | 0 | 0.31 | 0.32 | 1.26 | 0.32 | 0 |
| 5.85 | 1.26 | 0.68 | 1.33 | 0.56 | 1.72 | 0.92 | 0.67 | 1.07 | 0.69 | 0.07 | 0.44 | 0.07 | 1.36 | 0.50 | 0 |
| 5.95 | 1.04 | 0.74 | 1.18 | 0.68 | 1.34 | 0.83 | 0.70 | 1.06 | 0.78 | 0.07 | 0.44 | 0.10 | 1.36 | 0.60 | 0 |

At 650 K:

| r (Å) | Li–Li | Li–O | Li–Na | Li–Cr | Li–Cu | O–O | O–Na | O–Cr | O–Cu | Na–Na | Na–Cr | Na–Cu | Cr–Cr | Cr–Cu | Cu–Cu |
| --- | --- | --- | --- | --- | --- | --- | --- | --- | --- | --- | --- | --- | --- | --- | --- |
| 1.55 | 0 | 0 | 0 | 0 | 0 | 0 | 0 | 5.02 | 0 | 0 | 0 | 0 | 0 | 0 | 0 |
| 1.65 | 0 | 0.07 | 0 | 0 | 0 | 0 | 0 | 13.30 | 0.01 | 0 | 0 | 0 | 0 | 0 | 0 |
| 1.75 | 0 | 0.65 | 0 | 0 | 0 | 0 | 0 | 4.00 | 0.51 | 0 | 0 | 0 | 0 | 0 | 0 |
| 1.85 | 0 | 1.97 | 0 | 0 | 0 | 0 | 0 | 1.71 | 2.76 | 0 | 0 | 0 | 0 | 0 | 0 |
| 1.95 | 0 | 3.42 | 0 | 0 | 0 | 0 | 0.03 | 0.16 | 4.46 | 0 | 0 | 0 | 0 | 0 | 0 |
| 2.05 | 0 | 3.62 | 0 | 0 | 0 | 0 | 0.48 | 0 | 3.82 | 0 | 0 | 0 | 0 | 0 | 0 |
| 2.15 | 0 | 2.83 | 0 | 0 | 0 | 0 | 1.61 | 0 | 2.31 | 0 | 0 | 0 | 0 | 0 | 0 |
| 2.25 | 0 | 2.11 | 0 | 0 | 0 | 0 | 2.86 | 0 | 1.63 | 0 | 0 | 0 | 0 | 0 | 0 |
| 2.35 | 0 | 1.39 | 0 | 0 | 0 | 0.02 | 3.07 | 0 | 0.98 | 0 | 0 | 0 | 0 | 0 | 0 |
| 2.45 | 0.02 | 1.02 | 0 | 0 | 0 | 0.26 | 2.78 | 0 | 0.73 | 0 | 0 | 0 | 0 | 0 | 0 |
| 2.55 | 0.04 | 0.73 | 0 | 0.02 | 0 | 1.34 | 2.06 | 0 | 0.48 | 0 | 0 | 0 | 0 | 0.02 | 0 |
| 2.65 | 0.20 | 0.52 | 0 | 0.08 | 0.08 | 2.95 | 1.32 | 0 | 0.41 | 0 | 0.02 | 0 | 0 | 0 | 0 |
| 2.75 | 0.43 | 0.42 | 0.08 | 0.12 | 0.33 | 3.18 | 1.05 | 0.03 | 0.34 | 0 | 0.04 | 0 | 0 | 0.06 | 0 |
| 2.85 | 0.59 | 0.34 | 0.29 | 0.30 | 0.72 | 2.34 | 0.85 | 0.06 | 0.26 | 0 | 0.18 | 0 | 0.01 | 0.43 | 0 |
| 2.95 | 0.84 | 0.31 | 0.40 | 0.82 | 1.14 | 1.71 | 0.60 | 0.12 | 0.39 | 0 | 0.47 | 0 | 0.09 | 0.54 | 0 |
| 3.05 | 1.29 | 0.36 | 0.71 | 1.36 | 1.88 | 1.47 | 0.49 | 0.26 | 0.34 | 0 | 1.19 | 0 | 0.44 | 1.27 | 0 |
| 3.15 | 1.19 | 0.37 | 1.24 | 2.36 | 1.77 | 1.35 | 0.50 | 0.42 | 0.39 | 0 | 1.53 | 0.12 | 1.01 | 2.31 | 0 |
| 3.25 | 1.20 | 0.47 | 1.13 | 3.23 | 2.31 | 1.21 | 0.53 | 0.63 | 0.57 | 0 | 2.51 | 0.11 | 1.33 | 3.71 | 0 |
| 3.35 | 1.02 | 0.58 | 1.72 | 4.08 | 1.84 | 1.08 | 0.63 | 0.80 | 0.60 | 0 | 2.74 | 0 | 1.32 | 4.61 | 0 |
| 3.45 | 1.00 | 0.70 | 2.10 | 4.14 | 1.26 | 0.97 | 0.61 | 1.00 | 0.79 | 0 | 3.45 | 0.10 | 0.90 | 4.32 | 0 |
| 3.55 | 0.65 | 0.87 | 1.93 | 3.44 | 0.90 | 0.82 | 0.73 | 1.11 | 0.98 | 0 | 3.75 | 0 | 0.29 | 3.44 | 0 |
| 3.65 | 0.60 | 1.00 | 1.32 | 2.65 | 0.88 | 0.72 | 0.86 | 1.25 | 1.14 | 0 | 3.57 | 0.09 | 0.06 | 2.13 | 0 |
| 3.75 | 0.46 | 1.15 | 1.58 | 1.91 | 0.67 | 0.69 | 1.00 | 1.34 | 1.22 | 0 | 2.93 | 0 | 0.15 | 1.48 | 0 |
| 3.85 | 0.45 | 1.29 | 1.03 | 1.40 | 0.71 | 0.69 | 1.06 | 1.41 | 1.34 | 0 | 2.43 | 0.47 | 0.35 | 0.99 | 0 |
| 3.95 | 0.48 | 1.35 | 0.91 | 0.93 | 0.39 | 0.65 | 1.21 | 1.45 | 1.30 | 0 | 1.76 | 0.37 | 0.75 | 0.96 | 0 |
| 4.05 | 0.52 | 1.39 | 1.01 | 0.88 | 0.49 | 0.63 | 1.32 | 1.53 | 1.46 | 0 | 1.29 | 0.93 | 1.27 | 1.04 | 0 |
| 4.15 | 0.48 | 1.38 | 0.80 | 0.82 | 0.41 | 0.61 | 1.28 | 1.57 | 1.48 | 0 | 1.11 | 0.81 | 1.85 | 0.82 | 0 |
| 4.25 | 0.59 | 1.39 | 0.68 | 0.84 | 0.50 | 0.61 | 1.33 | 1.63 | 1.49 | 0 | 0.80 | 1.36 | 2.07 | 1.10 | 0 |
| 4.35 | 0.63 | 1.48 | 0.61 | 0.80 | 0.59 | 0.63 | 1.21 | 1.65 | 1.54 | 0 | 0.89 | 1.05 | 1.93 | 0.90 | 0 |
| 4.45 | 0.54 | 1.53 | 0.68 | 0.84 | 0.58 | 0.66 | 1.23 | 1.59 | 1.63 | 0 | 0.70 | 1.41 | 1.81 | 0.87 | 0 |
| 4.55 | 0.80 | 1.53 | 0.76 | 0.81 | 0.60 | 0.73 | 1.26 | 1.28 | 1.51 | 0 | 0.67 | 1.75 | 1.55 | 1.14 | 0 |
| 4.65 | 0.82 | 1.47 | 0.61 | 0.77 | 0.86 | 0.81 | 1.28 | 1.02 | 1.37 | 0 | 0.58 | 1.63 | 1.34 | 0.81 | 0 |
| 4.75 | 0.85 | 1.29 | 0.81 | 0.81 | 0.83 | 0.94 | 1.37 | 0.83 | 1.14 | 0 | 0.50 | 1.87 | 1.19 | 0.84 | 0 |
| 4.85 | 0.92 | 1.10 | 1.00 | 0.74 | 1.13 | 1.08 | 1.33 | 0.71 | 1.05 | 0 | 0.54 | 1.99 | 0.98 | 0.72 | 0 |
| 4.95 | 0.99 | 0.93 | 1.30 | 0.70 | 1.30 | 1.24 | 1.24 | 0.62 | 0.88 | 0 | 0.58 | 1.77 | 0.91 | 0.84 | 0 |
| 5.05 | 1.25 | 0.78 | 1.25 | 0.68 | 1.39 | 1.36 | 1.05 | 0.60 | 0.71 | 0 | 0.60 | 1.29 | 0.70 | 0.55 | 0 |
| 5.15 | 1.36 | 0.69 | 1.92 | 0.61 | 1.71 | 1.42 | 1.00 | 0.62 | 0.67 | 0 | 0.57 | 1.10 | 0.67 | 0.58 | 0 |
| 5.25 | 1.29 | 0.66 | 2.20 | 0.51 | 2.14 | 1.49 | 0.91 | 0.68 | 0.60 | 0 | 0.60 | 0.47 | 0.69 | 0.46 | 0 |
| 5.35 | 1.49 | 0.61 | 2.29 | 0.52 | 2.19 | 1.50 | 0.77 | 0.73 | 0.59 | 0 | 0.56 | 0.49 | 0.77 | 0.39 | 0 |
| 5.45 | 1.59 | 0.61 | 2.23 | 0.45 | 2.26 | 1.38 | 0.70 | 0.82 | 0.58 | 0 | 0.43 | 0.83 | 0.89 | 0.33 | 0 |
| 5.55 | 1.53 | 0.63 | 1.81 | 0.41 | 2.27 | 1.29 | 0.65 | 0.90 | 0.61 | 0 | 0.35 | 0.11 | 1.00 | 0.44 | 0 |
| 5.65 | 1.45 | 0.62 | 1.88 | 0.41 | 2.15 | 1.16 | 0.69 | 0.98 | 0.67 | 0 | 0.36 | 0.29 | 1.06 | 0.32 | 0 |
| 5.75 | 1.38 | 0.67 | 1.45 | 0.42 | 1.83 | 1.04 | 0.63 | 1.07 | 0.72 | 0 | 0.34 | 0.21 | 1.17 | 0.45 | 0 |
| 5.85 | 1.16 | 0.70 | 1.47 | 0.53 | 1.52 | 0.95 | 0.69 | 1.11 | 0.74 | 0 | 0.33 | 0.24 | 1.27 | 0.40 | 0 |
| 5.95 | 0.99 | 0.75 | 1.18 | 0.64 | 1.28 | 0.86 | 0.69 | 1.08 | 0.74 | 0 | 0.42 | 0.10 | 1.30 | 0.53 | 0.07 |

At 750 K:

| r (Å) | Li–Li | Li–O | Li–Na | Li–Cr | Li–Cu | O–O | O–Na | O–Cr | O–Cu | Na–Na | Na–Cr | Na–Cu | Cr–Cr | Cr–Cu | Cu–Cu |
| --- | --- | --- | --- | --- | --- | --- | --- | --- | --- | --- | --- | --- | --- | --- | --- |
| 1.45 | 0 | 0 | 0 | 0 | 0 | 0 | 0 | 0.02 | 0 | 0 | 0 | 0 | 0 | 0 | 0 |
| 1.55 | 0 | 0 | 0 | 0 | 0 | 0 | 0 | 5.31 | 0 | 0 | 0 | 0 | 0 | 0 | 0 |
| 1.65 | 0 | 0.10 | 0 | 0 | 0 | 0 | 0 | 13.23 | 0 | 0 | 0 | 0 | 0 | 0 | 0 |
| 1.75 | 0 | 0.79 | 0 | 0 | 0 | 0 | 0 | 4.12 | 0.67 | 0 | 0 | 0 | 0 | 0 | 0 |
| 1.85 | 0 | 2.26 | 0 | 0 | 0 | 0 | 0 | 1.75 | 3.04 | 0 | 0 | 0 | 0 | 0 | 0 |
| 1.95 | 0 | 3.27 | 0 | 0 | 0 | 0 | 0.11 | 0.21 | 4.40 | 0 | 0 | 0 | 0 | 0 | 0 |
| 2.05 | 0 | 3.20 | 0 | 0 | 0 | 0 | 0.58 | 0.01 | 3.26 | 0 | 0 | 0 | 0 | 0 | 0 |
| 2.15 | 0 | 2.65 | 0 | 0 | 0 | 0 | 1.73 | 0 | 2.34 | 0 | 0 | 0 | 0 | 0 | 0 |
| 2.25 | 0.01 | 1.92 | 0 | 0 | 0 | 0.01 | 3.06 | 0 | 1.50 | 0 | 0 | 0 | 0 | 0 | 0 |
| 2.35 | 0 | 1.36 | 0 | 0 | 0 | 0.05 | 2.79 | 0 | 0.92 | 0 | 0 | 0 | 0 | 0 | 0 |
| 2.45 | 0.03 | 1.02 | 0 | 0.01 | 0 | 0.34 | 2.48 | 0 | 0.76 | 0 | 0 | 0 | 0 | 0 | 0 |
| 2.55 | 0.08 | 0.75 | 0 | 0.02 | 0.06 | 1.47 | 1.83 | 0 | 0.64 | 0 | 0 | 0 | 0 | 0.05 | 0 |
| 2.65 | 0.18 | 0.55 | 0.03 | 0.12 | 0.11 | 2.88 | 1.47 | 0.01 | 0.49 | 0 | 0 | 0 | 0 | 0.08 | 0 |
| 2.75 | 0.37 | 0.44 | 0.05 | 0.24 | 0.42 | 3.12 | 1.09 | 0.03 | 0.38 | 0 | 0.10 | 0 | 0 | 0.16 | 0 |
| 2.85 | 0.56 | 0.45 | 0.37 | 0.45 | 0.66 | 2.26 | 0.85 | 0.07 | 0.35 | 0 | 0.33 | 0 | 0.02 | 0.38 | 0 |
| 2.95 | 0.77 | 0.41 | 0.46 | 0.98 | 1.00 | 1.65 | 0.66 | 0.14 | 0.38 | 0 | 0.50 | 0 | 0.13 | 0.70 | 0 |
| 3.05 | 0.99 | 0.42 | 0.87 | 1.51 | 1.39 | 1.37 | 0.58 | 0.27 | 0.48 | 0 | 1.05 | 0 | 0.49 | 1.57 | 0 |
| 3.15 | 1.01 | 0.46 | 1.14 | 2.45 | 1.65 | 1.27 | 0.53 | 0.44 | 0.46 | 0 | 1.71 | 0 | 0.94 | 2.55 | 0 |
| 3.25 | 1.09 | 0.51 | 1.51 | 3.29 | 1.85 | 1.16 | 0.62 | 0.62 | 0.52 | 0 | 2.40 | 0 | 1.32 | 3.25 | 0 |
| 3.35 | 0.86 | 0.63 | 1.54 | 3.79 | 1.49 | 1.06 | 0.50 | 0.79 | 0.72 | 0 | 2.95 | 0 | 1.24 | 4.35 | 0 |
| 3.45 | 0.89 | 0.70 | 1.56 | 3.52 | 1.35 | 0.97 | 0.65 | 0.94 | 0.78 | 0 | 3.40 | 0 | 0.97 | 4.19 | 0 |
| 3.55 | 0.73 | 0.88 | 1.88 | 3.26 | 1.46 | 0.85 | 0.81 | 1.07 | 1.01 | 0 | 3.37 | 0.29 | 0.39 | 2.87 | 0 |
| 3.65 | 0.76 | 1.00 | 1.71 | 2.46 | 1.10 | 0.81 | 0.87 | 1.21 | 1.11 | 0 | 3.50 | 0.18 | 0.11 | 2.28 | 0 |
| 3.75 | 0.72 | 1.10 | 1.15 | 1.83 | 0.79 | 0.74 | 0.97 | 1.27 | 1.11 | 0 | 2.77 | 0.34 | 0.16 | 1.57 | 0 |
| 3.85 | 0.51 | 1.17 | 1.33 | 1.34 | 0.77 | 0.70 | 1.05 | 1.35 | 1.22 | 0 | 2.37 | 0.24 | 0.47 | 1.05 | 0 |
| 3.95 | 0.52 | 1.34 | 1.16 | 1.09 | 0.70 | 0.67 | 1.15 | 1.37 | 1.35 | 0 | 1.72 | 0.68 | 0.74 | 1.10 | 0 |
| 4.05 | 0.62 | 1.35 | 0.95 | 0.98 | 0.58 | 0.67 | 1.19 | 1.52 | 1.36 | 0.14 | 1.38 | 0.51 | 1.32 | 1.14 | 0 |
| 4.15 | 0.57 | 1.35 | 0.93 | 0.88 | 0.82 | 0.65 | 1.23 | 1.58 | 1.32 | 0 | 0.93 | 0.42 | 1.66 | 0.92 | 0 |
| 4.25 | 0.64 | 1.41 | 0.55 | 0.87 | 0.67 | 0.64 | 1.28 | 1.63 | 1.52 | 0 | 0.74 | 0.86 | 1.79 | 0.97 | 0 |
| 4.35 | 0.61 | 1.45 | 0.78 | 0.87 | 0.75 | 0.65 | 1.23 | 1.65 | 1.55 | 0 | 0.78 | 1.01 | 1.77 | 1.03 | 0 |
| 4.45 | 0.59 | 1.57 | 0.74 | 0.82 | 0.72 | 0.68 | 1.18 | 1.55 | 1.73 | 0 | 0.82 | 0.91 | 1.64 | 1.02 | 0 |
| 4.55 | 0.76 | 1.52 | 0.66 | 0.82 | 0.64 | 0.75 | 1.38 | 1.27 | 1.59 | 0 | 0.67 | 1.04 | 1.50 | 1.02 | 0 |
| 4.65 | 0.77 | 1.46 | 0.79 | 0.85 | 0.83 | 0.84 | 1.36 | 1.03 | 1.35 | 0.11 | 0.71 | 1.00 | 1.29 | 0.90 | 0 |
| 4.75 | 0.91 | 1.30 | 0.92 | 0.80 | 0.98 | 0.94 | 1.36 | 0.89 | 1.18 | 0.10 | 0.64 | 1.43 | 1.25 | 0.79 | 0 |
| 4.85 | 0.95 | 1.11 | 0.97 | 0.83 | 1.03 | 1.05 | 1.29 | 0.76 | 1.04 | 0.10 | 0.68 | 1.27 | 1.11 | 0.81 | 0 |
| 4.95 | 1.14 | 0.98 | 1.12 | 0.75 | 1.26 | 1.19 | 1.23 | 0.70 | 0.87 | 0.10 | 0.58 | 1.56 | 0.92 | 0.69 | 0 |
| 5.05 | 1.26 | 0.83 | 1.39 | 0.68 | 1.44 | 1.30 | 1.16 | 0.66 | 0.77 | 0.19 | 0.70 | 1.27 | 0.89 | 0.66 | 0 |
| 5.15 | 1.41 | 0.77 | 1.61 | 0.65 | 1.58 | 1.39 | 1.04 | 0.64 | 0.72 | 0.54 | 0.70 | 1.13 | 0.86 | 0.52 | 0 |
| 5.25 | 1.34 | 0.67 | 1.78 | 0.59 | 1.87 | 1.45 | 0.85 | 0.69 | 0.70 | 0.17 | 0.56 | 1.30 | 0.78 | 0.60 | 0 |
| 5.35 | 1.46 | 0.64 | 1.83 | 0.53 | 1.93 | 1.43 | 0.73 | 0.75 | 0.68 | 0.58 | 0.53 | 0.83 | 0.90 | 0.54 | 0 |
| 5.45 | 1.50 | 0.64 | 1.88 | 0.52 | 1.98 | 1.36 | 0.67 | 0.81 | 0.63 | 0.48 | 0.40 | 1.05 | 0.83 | 0.46 | 0 |
| 5.55 | 1.40 | 0.63 | 1.81 | 0.51 | 1.94 | 1.26 | 0.70 | 0.88 | 0.62 | 0.39 | 0.41 | 1.09 | 0.95 | 0.36 | 0 |
| 5.65 | 1.27 | 0.65 | 1.52 | 0.45 | 1.72 | 1.15 | 0.65 | 0.95 | 0.59 | 0.75 | 0.39 | 0.71 | 0.99 | 0.41 | 0 |
| 5.75 | 1.23 | 0.65 | 1.53 | 0.52 | 1.63 | 1.06 | 0.66 | 1.06 | 0.67 | 0.22 | 0.38 | 0.54 | 1.00 | 0.43 | 0.07 |
| 5.85 | 1.06 | 0.69 | 1.46 | 0.54 | 1.51 | 0.97 | 0.72 | 1.07 | 0.71 | 0.21 | 0.43 | 0.66 | 1.15 | 0.45 | 0.14 |
| 5.95 | 0.99 | 0.73 | 1.14 | 0.63 | 1.32 | 0.90 | 0.70 | 1.06 | 0.72 | 0 | 0.49 | 0.61 | 1.17 | 0.61 | 0.14 |

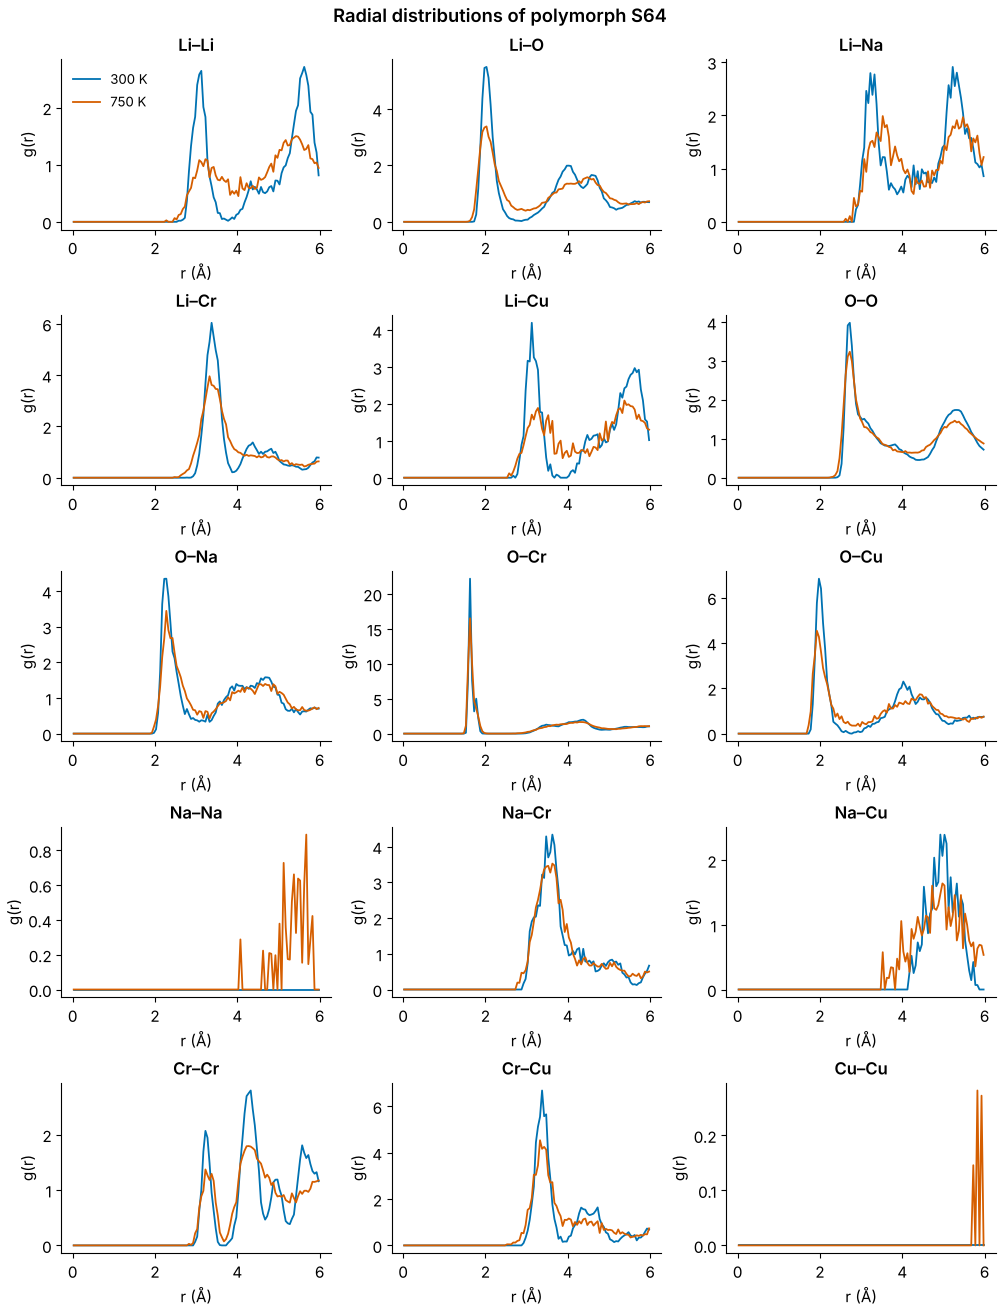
The radial distribution of each pair of elements in polymorph S64, at 300 and 750 K.

The number of neighbours is the integral of 4πr²ρ g(r) out to the minimum after the first peak, on the finer steps. A peak under 0.8 doesn't count, and a pair is left out unless g(r), smoothed, then falls to under 1 and under 0.6 of the peak within the range gathered.

| T (K) | Pair | Peak (Å) | Height | Minimum (Å) | Of the second round the first | Of the first round the second |
| --- | --- | --- | --- | --- | --- | --- |
| 300 | Li–Li | 3.12 | 2.6 | 3.80 | 1.33 | 1.33 |
| 400 | Li–Li | 3.08 | 2.2 | 3.80 | 1.33 | 1.33 |
| 525 | Li–Li | 3.12 | 1.6 | 3.90 | 1.36 | 1.36 |
| 650 | Li–Li | 3.08 | 1.4 | 3.90 | 1.36 | 1.36 |
| 750 | Li–Li | 3.23 | 1.1 | 3.95 | 1.35 | 1.35 |
| 300 | Li–O | 2.02 | 5.5 | 2.85 | 5.01 | 1.07 |
| 400 | Li–O | 2.02 | 5.1 | 2.85 | 5.03 | 1.08 |
| 525 | Li–O | 2.02 | 4.2 | 2.95 | 5.40 | 1.16 |
| 650 | Li–O | 2.02 | 3.7 | 2.95 | 5.39 | 1.16 |
| 750 | Li–O | 2.02 | 3.4 | 3.00 | 5.35 | 1.15 |
| 300 | Li–Na | 3.23 | 2.8 | 3.90 | 0.33 | 1.99 |
| 400 | Li–Na | 3.28 | 2.6 | 3.95 | 0.35 | 2.09 |
| 525 | Li–Na | 3.33 | 2.3 | 4.35 | 0.47 | 2.82 |
| 650 | Li–Na | 3.48 | 2.3 | 4.35 | 0.48 | 2.85 |
| 750 | Li–Na | 3.53 | 2.0 | 4.30 | 0.46 | 2.77 |
| 300 | Li–Cr | 3.38 | 6.0 | 3.95 | 5.03 | 3.77 |
| 400 | Li–Cr | 3.33 | 5.2 | 4.00 | 5.12 | 3.84 |
| 525 | Li–Cr | 3.38 | 4.5 | 5.55 | 9.64 | 7.23 |
| 650 | Li–Cr | 3.43 | 4.4 | 5.70 | 9.91 | 7.43 |
| 750 | Li–Cr | 3.33 | 4.0 | 5.65 | 9.78 | 7.33 |
| 300 | Li–Cu | 3.12 | 4.2 | 3.95 | 0.33 | 2.00 |
| 400 | Li–Cu | 3.18 | 3.5 | 3.85 | 0.33 | 1.98 |
| 525 | Li–Cu | 3.08 | 3.4 | 4.05 | 0.35 | 2.09 |
| 650 | Li–Cu | 3.23 | 2.3 | 4.15 | 0.37 | 2.23 |
| 750 | Li–Cu | 3.28 | 1.9 | 4.00 | 0.35 | 2.09 |
| 300 | O–O | 2.73 | 4.0 | 4.45 | 15.19 | 15.19 |
| 400 | O–O | 2.68 | 3.8 | 4.45 | 15.11 | 15.11 |
| 525 | O–O | 2.68 | 3.5 | 4.25 | 13.80 | 13.80 |
| 650 | O–O | 2.73 | 3.3 | 4.25 | 13.68 | 13.68 |
| 750 | O–O | 2.73 | 3.2 | 4.25 | 13.49 | 13.49 |
| 300 | O–Na | 2.27 | 4.3 | 3.15 | 0.22 | 6.16 |
| 400 | O–Na | 2.27 | 4.1 | 3.20 | 0.22 | 6.27 |
| 525 | O–Na | 2.38 | 3.8 | 3.25 | 0.24 | 6.72 |
| 650 | O–Na | 2.33 | 3.4 | 3.15 | 0.23 | 6.40 |
| 750 | O–Na | 2.27 | 3.4 | 3.35 | 0.25 | 6.99 |
| 300 | O–Cr | 1.62 | 22.2 | 2.10 | 1.14 | 4.00 |
| 400 | O–Cr | 1.62 | 21.2 | 2.20 | 1.14 | 4.00 |
| 525 | O–Cr | 1.62 | 18.1 | 2.20 | 1.14 | 4.00 |
| 650 | O–Cr | 1.62 | 17.1 | 2.20 | 1.14 | 4.00 |
| 750 | O–Cr | 1.62 | 16.5 | 2.25 | 1.14 | 4.00 |
| 300 | O–Cu | 1.98 | 6.8 | 2.80 | 0.18 | 5.00 |
| 400 | O–Cu | 1.98 | 5.7 | 2.80 | 0.18 | 4.98 |
| 525 | O–Cu | 1.98 | 5.4 | 2.90 | 0.18 | 5.04 |
| 650 | O–Cu | 1.93 | 4.6 | 2.90 | 0.18 | 4.98 |
| 750 | O–Cu | 1.93 | 4.5 | 2.90 | 0.18 | 4.94 |
| 300 | Na–Cr | 3.62 | 4.3 | 5.65 | 9.92 | 1.24 |
| 400 | Na–Cr | 3.58 | 4.2 | 5.65 | 9.92 | 1.24 |
| 525 | Na–Cr | 3.58 | 4.1 | 5.65 | 9.83 | 1.23 |
| 650 | Na–Cr | 3.58 | 3.9 | 5.75 | 9.94 | 1.24 |
| 750 | Na–Cr | 3.62 | 3.5 | 5.80 | 9.99 | 1.25 |
| 750 | Na–Cu | 4.98 | 1.6 | 5.80 | 0.97 | 0.97 |
| 300 | Cr–Cr | 3.23 | 2.1 | 3.70 | 1.00 | 1.00 |
| 400 | Cr–Cr | 3.23 | 1.8 | 3.70 | 1.00 | 1.00 |
| 525 | Cr–Cr | 3.28 | 1.6 | 3.70 | 1.01 | 1.01 |
| 650 | Cr–Cr | 3.28 | 1.4 | 3.70 | 1.01 | 1.01 |
| 750 | Cr–Cr | 3.23 | 1.4 | 3.70 | 1.02 | 1.02 |
| 300 | Cr–Cu | 3.38 | 6.7 | 3.95 | 0.63 | 5.02 |
| 400 | Cr–Cu | 3.43 | 6.2 | 3.95 | 0.63 | 5.02 |
| 525 | Cr–Cu | 3.43 | 5.2 | 5.70 | 1.25 | 9.99 |
| 650 | Cr–Cu | 3.38 | 5.0 | 5.45 | 1.17 | 9.37 |
| 750 | Cr–Cu | 3.33 | 4.5 | 5.60 | 1.21 | 9.69 |

### Vibrational spectra

Each element's spectrum is the power of the Fourier transform of its velocities, in overlapping windows of 4 ps, with the frequencies corrected for the time step. For comparison the 1056 harmonic modes of the same box were found at 0 K by finite displacements, up to 30.8 THz, and none is imaginary beyond 0.3i THz. The difference between the two is from expansion and anharmonic motion.

The spectrum of Li in 1/THz, smoothed by a Gaussian of σ = 0.30 THz, up to 35.2 THz and without the empty rows:

| THz | Harmonic | 300 K | 400 K | 525 K | 650 K | 750 K |
| --- | --- | --- | --- | --- | --- | --- |
| 0.25 | 0.001 | 0.001 | 0.001 | 0.003 | 0.003 | 0.004 |
| 0.75 | 0.002 | 0.003 | 0.005 | 0.008 | 0.009 | 0.013 |
| 1.25 | 0.006 | 0.008 | 0.010 | 0.014 | 0.016 | 0.021 |
| 1.75 | 0.009 | 0.010 | 0.013 | 0.019 | 0.021 | 0.027 |
| 2.25 | 0.008 | 0.011 | 0.014 | 0.022 | 0.027 | 0.034 |
| 2.75 | 0.008 | 0.012 | 0.016 | 0.027 | 0.035 | 0.042 |
| 3.25 | 0.009 | 0.014 | 0.020 | 0.034 | 0.042 | 0.050 |
| 3.75 | 0.011 | 0.018 | 0.025 | 0.042 | 0.051 | 0.060 |
| 4.25 | 0.013 | 0.023 | 0.032 | 0.050 | 0.060 | 0.070 |
| 4.75 | 0.012 | 0.027 | 0.036 | 0.058 | 0.074 | 0.080 |
| 5.25 | 0.010 | 0.035 | 0.045 | 0.074 | 0.090 | 0.092 |
| 5.75 | 0.016 | 0.052 | 0.066 | 0.098 | 0.104 | 0.102 |
| 6.25 | 0.058 | 0.087 | 0.096 | 0.118 | 0.116 | 0.108 |
| 6.75 | 0.089 | 0.114 | 0.114 | 0.126 | 0.121 | 0.108 |
| 7.25 | 0.084 | 0.121 | 0.119 | 0.131 | 0.122 | 0.111 |
| 7.75 | 0.136 | 0.131 | 0.124 | 0.133 | 0.125 | 0.113 |
| 8.25 | 0.159 | 0.131 | 0.134 | 0.135 | 0.124 | 0.109 |
| 8.75 | 0.134 | 0.135 | 0.145 | 0.131 | 0.116 | 0.106 |
| 9.25 | 0.085 | 0.152 | 0.151 | 0.122 | 0.107 | 0.099 |
| 9.75 | 0.143 | 0.165 | 0.145 | 0.110 | 0.096 | 0.088 |
| 10.25 | 0.184 | 0.153 | 0.132 | 0.090 | 0.082 | 0.079 |
| 10.75 | 0.195 | 0.120 | 0.104 | 0.070 | 0.065 | 0.066 |
| 11.25 | 0.178 | 0.095 | 0.080 | 0.060 | 0.056 | 0.055 |
| 11.75 | 0.164 | 0.082 | 0.071 | 0.056 | 0.051 | 0.050 |
| 12.25 | 0.129 | 0.072 | 0.064 | 0.050 | 0.046 | 0.046 |
| 12.75 | 0.087 | 0.056 | 0.050 | 0.040 | 0.038 | 0.039 |
| 13.25 | 0.035 | 0.036 | 0.035 | 0.029 | 0.031 | 0.032 |
| 13.75 | 0.009 | 0.024 | 0.025 | 0.022 | 0.025 | 0.026 |
| 14.25 | 0.006 | 0.017 | 0.019 | 0.018 | 0.020 | 0.022 |
| 14.75 | 0.000 | 0.013 | 0.015 | 0.015 | 0.016 | 0.018 |
| 15.25 | 0.000 | 0.010 | 0.012 | 0.012 | 0.013 | 0.015 |
| 15.75 | 0.000 | 0.008 | 0.010 | 0.010 | 0.012 | 0.013 |
| 16.25 | 0.002 | 0.008 | 0.009 | 0.009 | 0.010 | 0.011 |
| 16.75 | 0.001 | 0.006 | 0.008 | 0.008 | 0.009 | 0.010 |
| 17.25 | 0.000 | 0.005 | 0.006 | 0.006 | 0.007 | 0.008 |
| 17.75 | 0.000 | 0.004 | 0.005 | 0.005 | 0.006 | 0.007 |
| 18.25 | 0.000 | 0.004 | 0.005 | 0.005 | 0.005 | 0.006 |
| 18.75 | 0.000 | 0.003 | 0.004 | 0.004 | 0.004 | 0.006 |
| 19.25 | 0.000 | 0.003 | 0.003 | 0.003 | 0.004 | 0.005 |
| 19.75 | 0.000 | 0.003 | 0.003 | 0.003 | 0.004 | 0.004 |
| 20.25 | 0.000 | 0.002 | 0.003 | 0.003 | 0.003 | 0.004 |
| 20.75 | 0.001 | 0.002 | 0.002 | 0.002 | 0.003 | 0.004 |
| 21.25 | 0.001 | 0.002 | 0.002 | 0.002 | 0.003 | 0.003 |
| 21.75 | 0.000 | 0.002 | 0.002 | 0.002 | 0.002 | 0.003 |
| 22.25 | 0.000 | 0.002 | 0.002 | 0.002 | 0.002 | 0.003 |
| 22.75 | 0.001 | 0.002 | 0.002 | 0.002 | 0.002 | 0.003 |
| 23.25 | 0.001 | 0.002 | 0.002 | 0.002 | 0.002 | 0.003 |
| 23.75 | 0.001 | 0.002 | 0.002 | 0.002 | 0.002 | 0.002 |
| 24.25 | 0.001 | 0.002 | 0.001 | 0.001 | 0.002 | 0.002 |
| 24.75 | 0.001 | 0.001 | 0.001 | 0.001 | 0.001 | 0.002 |
| 25.25 | 0.000 | 0.001 | 0.001 | 0.001 | 0.001 | 0.001 |
| 25.75 | 0.000 | 0.001 | 0.001 | 0.001 | 0.001 | 0.001 |
| 26.25 | 0.000 | 0.001 | 0.001 | 0.001 | 0.001 | 0.001 |
| 26.75 | 0.000 | 0.001 | 0.001 | 0.001 | 0.001 | 0.001 |
| 27.25 | 0.001 | 0.001 | 0.001 | 0.001 | 0.001 | 0.001 |
| 27.75 | 0.001 | 0.001 | 0.001 | 0.001 | 0.001 | 0.001 |
| 28.25 | 0.001 | 0.001 | 0.001 | 0.001 | 0.001 | 0.001 |
| 28.75 | 0.001 | 0.001 | 0.001 | 0.001 | 0.001 | 0.001 |
| 29.25 | 0.001 | 0.001 | 0.001 | 0.001 | 0.001 | 0.001 |
| 29.75 | 0.000 | 0.000 | 0.000 | 0.000 | 0.001 | 0.001 |

The spectrum of O in 1/THz, smoothed by a Gaussian of σ = 0.30 THz, up to 35.2 THz and without the empty rows:

| THz | Harmonic | 300 K | 400 K | 525 K | 650 K | 750 K |
| --- | --- | --- | --- | --- | --- | --- |
| 0.25 | 0.004 | 0.002 | 0.003 | 0.006 | 0.007 | 0.010 |
| 0.75 | 0.017 | 0.015 | 0.016 | 0.019 | 0.023 | 0.030 |
| 1.25 | 0.042 | 0.043 | 0.044 | 0.040 | 0.042 | 0.050 |
| 1.75 | 0.069 | 0.067 | 0.070 | 0.060 | 0.058 | 0.063 |
| 2.25 | 0.073 | 0.079 | 0.079 | 0.072 | 0.070 | 0.075 |
| 2.75 | 0.066 | 0.076 | 0.076 | 0.080 | 0.082 | 0.083 |
| 3.25 | 0.066 | 0.072 | 0.078 | 0.084 | 0.087 | 0.083 |
| 3.75 | 0.064 | 0.073 | 0.078 | 0.080 | 0.080 | 0.074 |
| 4.25 | 0.065 | 0.066 | 0.068 | 0.066 | 0.062 | 0.057 |
| 4.75 | 0.055 | 0.049 | 0.047 | 0.048 | 0.043 | 0.040 |
| 5.25 | 0.038 | 0.033 | 0.031 | 0.032 | 0.031 | 0.031 |
| 5.75 | 0.026 | 0.028 | 0.028 | 0.028 | 0.029 | 0.032 |
| 6.25 | 0.039 | 0.043 | 0.043 | 0.041 | 0.040 | 0.042 |
| 6.75 | 0.068 | 0.060 | 0.061 | 0.057 | 0.053 | 0.052 |
| 7.25 | 0.058 | 0.053 | 0.054 | 0.054 | 0.052 | 0.049 |
| 7.75 | 0.041 | 0.036 | 0.038 | 0.039 | 0.041 | 0.038 |
| 8.25 | 0.025 | 0.025 | 0.027 | 0.028 | 0.030 | 0.030 |
| 8.75 | 0.016 | 0.022 | 0.026 | 0.025 | 0.027 | 0.028 |
| 9.25 | 0.033 | 0.036 | 0.040 | 0.037 | 0.039 | 0.040 |
| 9.75 | 0.067 | 0.061 | 0.066 | 0.061 | 0.060 | 0.063 |
| 10.25 | 0.058 | 0.073 | 0.081 | 0.076 | 0.079 | 0.082 |
| 10.75 | 0.097 | 0.106 | 0.107 | 0.104 | 0.108 | 0.107 |
| 11.25 | 0.120 | 0.120 | 0.116 | 0.116 | 0.119 | 0.114 |
| 11.75 | 0.096 | 0.095 | 0.090 | 0.091 | 0.086 | 0.080 |
| 12.25 | 0.065 | 0.055 | 0.049 | 0.046 | 0.041 | 0.039 |
| 12.75 | 0.040 | 0.024 | 0.022 | 0.019 | 0.019 | 0.020 |
| 13.25 | 0.011 | 0.011 | 0.011 | 0.010 | 0.011 | 0.013 |
| 13.75 | 0.010 | 0.006 | 0.007 | 0.007 | 0.008 | 0.009 |
| 14.25 | 0.007 | 0.005 | 0.006 | 0.006 | 0.007 | 0.008 |
| 14.75 | 0.000 | 0.004 | 0.005 | 0.006 | 0.007 | 0.008 |
| 15.25 | 0.000 | 0.005 | 0.006 | 0.008 | 0.008 | 0.009 |
| 15.75 | 0.006 | 0.010 | 0.011 | 0.010 | 0.010 | 0.010 |
| 16.25 | 0.024 | 0.017 | 0.015 | 0.010 | 0.010 | 0.009 |
| 16.75 | 0.019 | 0.011 | 0.010 | 0.008 | 0.008 | 0.007 |
| 17.25 | 0.006 | 0.004 | 0.005 | 0.005 | 0.005 | 0.006 |
| 17.75 | 0.000 | 0.003 | 0.003 | 0.003 | 0.003 | 0.004 |
| 18.25 | 0.000 | 0.002 | 0.002 | 0.002 | 0.003 | 0.003 |
| 18.75 | 0.000 | 0.002 | 0.002 | 0.002 | 0.002 | 0.002 |
| 19.25 | 0.000 | 0.001 | 0.001 | 0.002 | 0.002 | 0.002 |
| 19.75 | 0.000 | 0.001 | 0.001 | 0.002 | 0.002 | 0.002 |
| 20.25 | 0.002 | 0.001 | 0.002 | 0.002 | 0.002 | 0.003 |
| 20.75 | 0.009 | 0.002 | 0.002 | 0.003 | 0.003 | 0.004 |
| 21.25 | 0.006 | 0.003 | 0.004 | 0.005 | 0.005 | 0.006 |
| 21.75 | 0.001 | 0.006 | 0.007 | 0.008 | 0.008 | 0.009 |
| 22.25 | 0.004 | 0.010 | 0.010 | 0.011 | 0.011 | 0.011 |
| 22.75 | 0.011 | 0.012 | 0.013 | 0.012 | 0.012 | 0.012 |
| 23.25 | 0.016 | 0.014 | 0.014 | 0.013 | 0.013 | 0.012 |
| 23.75 | 0.016 | 0.014 | 0.013 | 0.012 | 0.012 | 0.012 |
| 24.25 | 0.014 | 0.012 | 0.010 | 0.011 | 0.012 | 0.012 |
| 24.75 | 0.007 | 0.009 | 0.008 | 0.011 | 0.012 | 0.012 |
| 25.25 | 0.004 | 0.008 | 0.010 | 0.013 | 0.015 | 0.015 |
| 25.75 | 0.005 | 0.013 | 0.016 | 0.019 | 0.020 | 0.021 |
| 26.25 | 0.014 | 0.023 | 0.025 | 0.028 | 0.028 | 0.029 |
| 26.75 | 0.026 | 0.034 | 0.035 | 0.043 | 0.040 | 0.041 |
| 27.25 | 0.050 | 0.048 | 0.047 | 0.057 | 0.053 | 0.053 |
| 27.75 | 0.051 | 0.057 | 0.056 | 0.061 | 0.060 | 0.059 |
| 28.25 | 0.062 | 0.060 | 0.056 | 0.056 | 0.057 | 0.057 |
| 28.75 | 0.062 | 0.056 | 0.049 | 0.050 | 0.052 | 0.046 |
| 29.25 | 0.051 | 0.047 | 0.038 | 0.039 | 0.040 | 0.036 |
| 29.75 | 0.039 | 0.038 | 0.032 | 0.030 | 0.025 | 0.022 |
| 30.25 | 0.034 | 0.025 | 0.018 | 0.014 | 0.011 | 0.009 |
| 30.75 | 0.020 | 0.007 | 0.005 | 0.004 | 0.004 | 0.004 |
| 31.25 | 0.003 | 0.002 | 0.002 | 0.002 | 0.002 | 0.002 |
| 31.75 | 0.000 | 0.001 | 0.001 | 0.001 | 0.001 | 0.001 |
| 32.25 | 0.000 | 0.001 | 0.001 | 0.001 | 0.001 | 0.001 |
| 32.75 | 0.000 | 0.000 | 0.000 | 0.001 | 0.001 | 0.001 |
| 33.25 | 0.000 | 0.000 | 0.000 | 0.000 | 0.001 | 0.001 |

The spectrum of Na in 1/THz, smoothed by a Gaussian of σ = 0.30 THz, up to 35.2 THz and without the empty rows:

| THz | Harmonic | 300 K | 400 K | 525 K | 650 K | 750 K |
| --- | --- | --- | --- | --- | --- | --- |
| 0.25 | 0.010 | 0.019 | 0.016 | 0.009 | 0.010 | 0.015 |
| 0.75 | 0.055 | 0.072 | 0.059 | 0.038 | 0.039 | 0.045 |
| 1.25 | 0.060 | 0.114 | 0.100 | 0.084 | 0.075 | 0.078 |
| 1.75 | 0.048 | 0.121 | 0.119 | 0.124 | 0.112 | 0.118 |
| 2.25 | 0.054 | 0.116 | 0.130 | 0.143 | 0.142 | 0.155 |
| 2.75 | 0.075 | 0.116 | 0.133 | 0.130 | 0.143 | 0.160 |
| 3.25 | 0.179 | 0.111 | 0.132 | 0.134 | 0.137 | 0.152 |
| 3.75 | 0.238 | 0.102 | 0.118 | 0.131 | 0.129 | 0.141 |
| 4.25 | 0.122 | 0.090 | 0.102 | 0.129 | 0.123 | 0.130 |
| 4.75 | 0.067 | 0.093 | 0.098 | 0.124 | 0.138 | 0.141 |
| 5.25 | 0.064 | 0.103 | 0.101 | 0.132 | 0.158 | 0.152 |
| 5.75 | 0.050 | 0.106 | 0.113 | 0.142 | 0.161 | 0.147 |
| 6.25 | 0.074 | 0.111 | 0.118 | 0.143 | 0.148 | 0.133 |
| 6.75 | 0.107 | 0.094 | 0.107 | 0.132 | 0.111 | 0.105 |
| 7.25 | 0.098 | 0.088 | 0.105 | 0.110 | 0.088 | 0.074 |
| 7.75 | 0.117 | 0.116 | 0.111 | 0.078 | 0.073 | 0.056 |
| 8.25 | 0.147 | 0.140 | 0.104 | 0.052 | 0.052 | 0.043 |
| 8.75 | 0.201 | 0.088 | 0.063 | 0.036 | 0.035 | 0.030 |
| 9.25 | 0.073 | 0.038 | 0.034 | 0.024 | 0.022 | 0.021 |
| 9.75 | 0.025 | 0.026 | 0.023 | 0.019 | 0.016 | 0.016 |
| 10.25 | 0.017 | 0.021 | 0.018 | 0.016 | 0.014 | 0.013 |
| 10.75 | 0.018 | 0.017 | 0.016 | 0.013 | 0.012 | 0.012 |
| 11.25 | 0.019 | 0.016 | 0.016 | 0.012 | 0.013 | 0.012 |
| 11.75 | 0.017 | 0.019 | 0.016 | 0.011 | 0.012 | 0.011 |
| 12.25 | 0.029 | 0.020 | 0.014 | 0.007 | 0.008 | 0.008 |
| 12.75 | 0.023 | 0.012 | 0.009 | 0.005 | 0.005 | 0.006 |
| 13.25 | 0.004 | 0.006 | 0.005 | 0.004 | 0.004 | 0.004 |
| 13.75 | 0.000 | 0.004 | 0.004 | 0.003 | 0.003 | 0.003 |
| 14.25 | 0.000 | 0.003 | 0.003 | 0.002 | 0.002 | 0.002 |
| 14.75 | 0.000 | 0.002 | 0.002 | 0.002 | 0.002 | 0.002 |
| 15.25 | 0.000 | 0.002 | 0.002 | 0.001 | 0.001 | 0.002 |
| 15.75 | 0.000 | 0.001 | 0.001 | 0.001 | 0.001 | 0.002 |
| 16.25 | 0.001 | 0.001 | 0.001 | 0.001 | 0.001 | 0.001 |
| 16.75 | 0.001 | 0.001 | 0.001 | 0.001 | 0.001 | 0.001 |
| 17.25 | 0.000 | 0.001 | 0.001 | 0.001 | 0.001 | 0.001 |
| 17.75 | 0.000 | 0.001 | 0.001 | 0.001 | 0.001 | 0.001 |
| 18.25 | 0.000 | 0.000 | 0.001 | 0.000 | 0.001 | 0.001 |
| 18.75 | 0.000 | 0.000 | 0.000 | 0.000 | 0.000 | 0.001 |

The spectrum of Cr in 1/THz, smoothed by a Gaussian of σ = 0.30 THz, up to 35.2 THz and without the empty rows:

| THz | Harmonic | 300 K | 400 K | 525 K | 650 K | 750 K |
| --- | --- | --- | --- | --- | --- | --- |
| 0.25 | 0.009 | 0.004 | 0.005 | 0.009 | 0.011 | 0.016 |
| 0.75 | 0.028 | 0.029 | 0.031 | 0.036 | 0.041 | 0.056 |
| 1.25 | 0.073 | 0.085 | 0.086 | 0.079 | 0.080 | 0.091 |
| 1.75 | 0.115 | 0.118 | 0.122 | 0.111 | 0.104 | 0.107 |
| 2.25 | 0.112 | 0.117 | 0.119 | 0.119 | 0.112 | 0.113 |
| 2.75 | 0.093 | 0.105 | 0.105 | 0.115 | 0.114 | 0.109 |
| 3.25 | 0.084 | 0.091 | 0.096 | 0.103 | 0.107 | 0.097 |
| 3.75 | 0.077 | 0.080 | 0.083 | 0.084 | 0.083 | 0.073 |
| 4.25 | 0.071 | 0.063 | 0.063 | 0.057 | 0.054 | 0.048 |
| 4.75 | 0.051 | 0.040 | 0.040 | 0.036 | 0.034 | 0.033 |
| 5.25 | 0.028 | 0.028 | 0.027 | 0.025 | 0.025 | 0.026 |
| 5.75 | 0.023 | 0.026 | 0.026 | 0.024 | 0.025 | 0.027 |
| 6.25 | 0.035 | 0.037 | 0.036 | 0.033 | 0.032 | 0.033 |
| 6.75 | 0.056 | 0.047 | 0.047 | 0.042 | 0.039 | 0.040 |
| 7.25 | 0.045 | 0.038 | 0.040 | 0.039 | 0.038 | 0.037 |
| 7.75 | 0.030 | 0.026 | 0.028 | 0.029 | 0.030 | 0.027 |
| 8.25 | 0.020 | 0.019 | 0.020 | 0.020 | 0.021 | 0.019 |
| 8.75 | 0.013 | 0.015 | 0.016 | 0.015 | 0.016 | 0.016 |
| 9.25 | 0.012 | 0.017 | 0.017 | 0.016 | 0.017 | 0.017 |
| 9.75 | 0.026 | 0.024 | 0.025 | 0.024 | 0.024 | 0.026 |
| 10.25 | 0.037 | 0.039 | 0.041 | 0.040 | 0.041 | 0.043 |
| 10.75 | 0.068 | 0.067 | 0.068 | 0.066 | 0.067 | 0.066 |
| 11.25 | 0.082 | 0.078 | 0.078 | 0.077 | 0.077 | 0.074 |
| 11.75 | 0.061 | 0.059 | 0.058 | 0.059 | 0.056 | 0.054 |
| 12.25 | 0.033 | 0.030 | 0.030 | 0.030 | 0.028 | 0.029 |
| 12.75 | 0.016 | 0.013 | 0.014 | 0.015 | 0.015 | 0.018 |
| 13.25 | 0.004 | 0.007 | 0.009 | 0.010 | 0.012 | 0.015 |
| 13.75 | 0.002 | 0.006 | 0.009 | 0.010 | 0.013 | 0.014 |
| 14.25 | 0.001 | 0.007 | 0.010 | 0.012 | 0.014 | 0.015 |
| 14.75 | 0.000 | 0.008 | 0.011 | 0.015 | 0.016 | 0.019 |
| 15.25 | 0.000 | 0.011 | 0.014 | 0.021 | 0.021 | 0.023 |
| 15.75 | 0.013 | 0.026 | 0.028 | 0.026 | 0.027 | 0.025 |
| 16.25 | 0.057 | 0.045 | 0.039 | 0.024 | 0.024 | 0.021 |
| 16.75 | 0.051 | 0.028 | 0.024 | 0.016 | 0.015 | 0.014 |
| 17.25 | 0.015 | 0.009 | 0.009 | 0.008 | 0.008 | 0.009 |
| 17.75 | 0.001 | 0.004 | 0.005 | 0.004 | 0.005 | 0.005 |
| 18.25 | 0.000 | 0.003 | 0.003 | 0.003 | 0.003 | 0.004 |
| 18.75 | 0.000 | 0.002 | 0.002 | 0.002 | 0.003 | 0.003 |
| 19.25 | 0.000 | 0.001 | 0.002 | 0.002 | 0.002 | 0.002 |
| 19.75 | 0.000 | 0.001 | 0.002 | 0.002 | 0.002 | 0.002 |
| 20.25 | 0.002 | 0.001 | 0.002 | 0.002 | 0.002 | 0.002 |
| 20.75 | 0.011 | 0.002 | 0.002 | 0.002 | 0.003 | 0.003 |
| 21.25 | 0.007 | 0.003 | 0.003 | 0.004 | 0.004 | 0.004 |
| 21.75 | 0.001 | 0.005 | 0.006 | 0.006 | 0.006 | 0.007 |
| 22.25 | 0.004 | 0.008 | 0.009 | 0.009 | 0.008 | 0.009 |
| 22.75 | 0.011 | 0.011 | 0.012 | 0.010 | 0.010 | 0.010 |
| 23.25 | 0.015 | 0.012 | 0.013 | 0.011 | 0.011 | 0.010 |
| 23.75 | 0.016 | 0.013 | 0.012 | 0.011 | 0.011 | 0.010 |
| 24.25 | 0.014 | 0.011 | 0.009 | 0.010 | 0.010 | 0.010 |
| 24.75 | 0.007 | 0.008 | 0.008 | 0.010 | 0.010 | 0.010 |
| 25.25 | 0.003 | 0.006 | 0.008 | 0.011 | 0.011 | 0.011 |
| 25.75 | 0.004 | 0.009 | 0.011 | 0.013 | 0.013 | 0.014 |
| 26.25 | 0.010 | 0.013 | 0.014 | 0.017 | 0.018 | 0.019 |
| 26.75 | 0.015 | 0.020 | 0.023 | 0.028 | 0.028 | 0.030 |
| 27.25 | 0.029 | 0.038 | 0.039 | 0.048 | 0.049 | 0.051 |
| 27.75 | 0.035 | 0.056 | 0.057 | 0.068 | 0.071 | 0.072 |
| 28.25 | 0.066 | 0.073 | 0.070 | 0.075 | 0.079 | 0.079 |
| 28.75 | 0.084 | 0.078 | 0.069 | 0.073 | 0.076 | 0.066 |
| 29.25 | 0.075 | 0.068 | 0.056 | 0.058 | 0.059 | 0.052 |
| 29.75 | 0.058 | 0.055 | 0.047 | 0.044 | 0.036 | 0.032 |
| 30.25 | 0.051 | 0.036 | 0.027 | 0.021 | 0.015 | 0.012 |
| 30.75 | 0.029 | 0.010 | 0.007 | 0.005 | 0.005 | 0.004 |
| 31.25 | 0.004 | 0.002 | 0.002 | 0.002 | 0.002 | 0.002 |
| 31.75 | 0.000 | 0.001 | 0.001 | 0.001 | 0.001 | 0.001 |
| 32.25 | 0.000 | 0.001 | 0.001 | 0.001 | 0.001 | 0.001 |
| 32.75 | 0.000 | 0.000 | 0.000 | 0.001 | 0.001 | 0.001 |

The spectrum of Cu in 1/THz, smoothed by a Gaussian of σ = 0.30 THz, up to 35.2 THz and without the empty rows:

| THz | Harmonic | 300 K | 400 K | 525 K | 650 K | 750 K |
| --- | --- | --- | --- | --- | --- | --- |
| 0.25 | 0.012 | 0.005 | 0.011 | 0.018 | 0.032 | 0.045 |
| 0.75 | 0.039 | 0.036 | 0.052 | 0.078 | 0.119 | 0.153 |
| 1.25 | 0.087 | 0.102 | 0.135 | 0.188 | 0.244 | 0.280 |
| 1.75 | 0.115 | 0.176 | 0.248 | 0.294 | 0.323 | 0.335 |
| 2.25 | 0.180 | 0.273 | 0.314 | 0.308 | 0.300 | 0.270 |
| 2.75 | 0.265 | 0.320 | 0.292 | 0.243 | 0.228 | 0.198 |
| 3.25 | 0.186 | 0.255 | 0.215 | 0.180 | 0.155 | 0.132 |
| 3.75 | 0.120 | 0.162 | 0.134 | 0.124 | 0.103 | 0.094 |
| 4.25 | 0.089 | 0.106 | 0.086 | 0.084 | 0.072 | 0.069 |
| 4.75 | 0.088 | 0.075 | 0.068 | 0.072 | 0.059 | 0.055 |
| 5.25 | 0.088 | 0.068 | 0.060 | 0.063 | 0.054 | 0.054 |
| 5.75 | 0.080 | 0.070 | 0.064 | 0.062 | 0.049 | 0.046 |
| 6.25 | 0.097 | 0.075 | 0.066 | 0.054 | 0.042 | 0.038 |
| 6.75 | 0.073 | 0.068 | 0.055 | 0.040 | 0.036 | 0.032 |
| 7.25 | 0.130 | 0.049 | 0.042 | 0.032 | 0.028 | 0.027 |
| 7.75 | 0.107 | 0.031 | 0.029 | 0.027 | 0.023 | 0.024 |
| 8.25 | 0.034 | 0.021 | 0.021 | 0.021 | 0.019 | 0.021 |
| 8.75 | 0.020 | 0.015 | 0.016 | 0.015 | 0.015 | 0.015 |
| 9.25 | 0.020 | 0.011 | 0.011 | 0.011 | 0.011 | 0.010 |
| 9.75 | 0.021 | 0.008 | 0.008 | 0.009 | 0.008 | 0.008 |
| 10.25 | 0.017 | 0.007 | 0.007 | 0.007 | 0.007 | 0.007 |
| 10.75 | 0.012 | 0.007 | 0.006 | 0.007 | 0.007 | 0.006 |
| 11.25 | 0.012 | 0.007 | 0.007 | 0.007 | 0.008 | 0.007 |
| 11.75 | 0.011 | 0.010 | 0.009 | 0.009 | 0.009 | 0.008 |
| 12.25 | 0.016 | 0.011 | 0.010 | 0.009 | 0.009 | 0.009 |
| 12.75 | 0.016 | 0.008 | 0.007 | 0.007 | 0.007 | 0.008 |
| 13.25 | 0.008 | 0.005 | 0.005 | 0.005 | 0.006 | 0.007 |
| 13.75 | 0.026 | 0.003 | 0.003 | 0.004 | 0.004 | 0.006 |
| 14.25 | 0.020 | 0.003 | 0.003 | 0.003 | 0.004 | 0.004 |
| 14.75 | 0.001 | 0.002 | 0.002 | 0.002 | 0.003 | 0.004 |
| 15.25 | 0.000 | 0.002 | 0.002 | 0.002 | 0.002 | 0.003 |
| 15.75 | 0.000 | 0.001 | 0.001 | 0.002 | 0.002 | 0.002 |
| 16.25 | 0.001 | 0.001 | 0.001 | 0.001 | 0.001 | 0.002 |
| 16.75 | 0.001 | 0.001 | 0.001 | 0.001 | 0.001 | 0.001 |
| 17.25 | 0.000 | 0.001 | 0.001 | 0.001 | 0.001 | 0.001 |
| 17.75 | 0.000 | 0.001 | 0.001 | 0.001 | 0.001 | 0.001 |
| 18.25 | 0.000 | 0.000 | 0.001 | 0.001 | 0.001 | 0.001 |
| 18.75 | 0.000 | 0.000 | 0.000 | 0.001 | 0.001 | 0.001 |
| 19.25 | 0.000 | 0.000 | 0.000 | 0.000 | 0.001 | 0.001 |
| 19.75 | 0.000 | 0.000 | 0.000 | 0.000 | 0.000 | 0.001 |

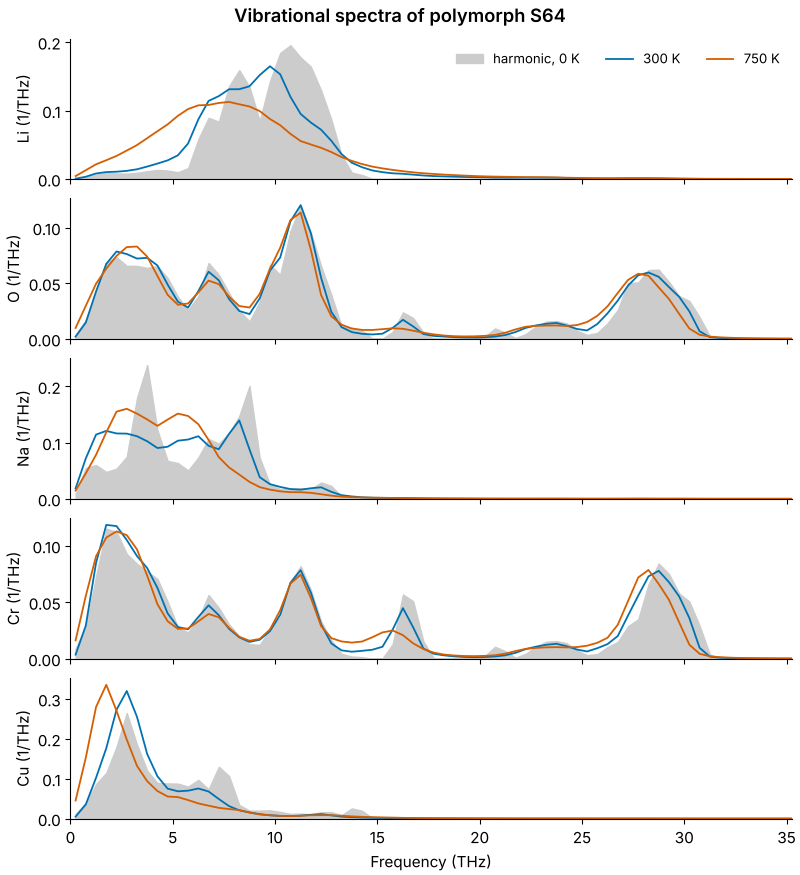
Each element's vibrational spectrum in polymorph S64, from its velocities at 300 and 750 K, over the harmonic spectrum of the same box at 0 K (grey). Each curve has an area of 1.

Each element's mean frequency is the first moment of its spectrum before smoothing, from 0.2 THz to a quarter above the highest harmonic mode. Broad tails count in it, so it can rise while the peaks fall. The table has it in THz, with the error from the scatter between parts of the run, and its change from the harmonic one.

| Element | Harmonic | 300 K | 400 K | 525 K | 650 K | 750 K |
| --- | --- | --- | --- | --- | --- | --- |
| Li | 9.68 | 9.35 ± 0.02 (−3.4%) | 9.16 ± 0.05 (−5.3%) | 8.53 ± 0.05 (−11.8%) | 8.41 ± 0.04 (−13.1%) | 8.37 ± 0.03 (−13.5%) |
| O | 12.65 | 12.51 ± 0.09 (−1.1%) | 12.13 ± 0.08 (−4.1%) | 12.41 ± 0.10 (−1.9%) | 12.36 ± 0.08 (−2.3%) | 12.20 ± 0.05 (−3.6%) |
| Na | 5.88 | 5.38 ± 0.04 (−8.5%) | 5.22 ± 0.10 (−11.2%) | 5.01 ± 0.12 (−14.9%) | 4.99 ± 0.03 (−15.2%) | 4.80 ± 0.05 (−18.3%) |
| Cr | 12.54 | 12.41 ± 0.10 (−1.1%) | 12.01 ± 0.08 (−4.2%) | 12.29 ± 0.07 (−2.0%) | 12.30 ± 0.11 (−1.9%) | 12.09 ± 0.08 (−3.6%) |
| Cu | 4.88 | 3.97 ± 0.07 (−18.8%) | 3.74 ± 0.08 (−23.3%) | 3.57 ± 0.04 (−26.8%) | 3.35 ± 0.05 (−31.3%) | 3.30 ± 0.08 (−32.3%) |

## The melt of NaLi6Cr8CuO28

Classical molecular dynamics of the melt in a learned interatomic potential, with diffusion from mean squared displacements and viscosity from the Green–Kubo relation. A melt has no memory of a polymorph, so this holds for the composition. The box holds 352 atoms for 82 ps, so the melt cannot part into two liquids or lose a gas as a real one might, and diffusion in so small a box is somewhat too slow. The nuclei are classical, and the potential has no explicit electrons.

A box of 352 atoms was melted at 1280 K and drawn out into a cube. Copies were run at 1.05, 1.2 and 1.35 times 810 K, from which a slab of polymorph S64 showed signs of melting beside its melt in the runs on the crystal. The melting point may lie well below that. Each settled for 12 ps and was measured for 20 ps at zero pressure, and then ran for 50 ps at its mean volume with a weak thermostat. The time step was 2 fs.

A run is left out if it swelled to over 2.5 times the volume of the crystal at rest, as when something boils off, or if its volume drifted steadily by over 6% from the first three tenths of the measured stretch to the last three. So is any run hotter than one that swelled.

| T (K) | Volume over the crystal's | Drift (%) | Kept |
| --- | --- | --- | --- |
| 850 | 1.19 ± 0.01 | 0.6 | yes |
| 970 | 1.22 ± 0.01 | 0.4 | yes |
| 1090 | 1.28 ± 0.02 | -2.1 | yes |

### Density and heat capacity

The enthalpy is measured from the crystal at rest, whose volume is 13.17 Å³ per atom. Errors are from five blocks, and are doubled, since a melt's blocks are correlated. The density is 1.66054 × 22.548/V, where 22.548 is the mean atomic mass.

| T set (K) | T found (K) | Enthalpy (meV/atom) | V (Å³/atom) | Density (g/cm³) |
| --- | --- | --- | --- | --- |
| 850 | 846 | 275.0 ± 1.6 | 15.69 ± 0.10 | 2.387 ± 0.015 |
| 970 | 967 | 312.7 ± 4.5 | 16.10 ± 0.19 | 2.326 ± 0.027 |
| 1090 | 1098 | 355.3 ± 5.0 | 16.84 ± 0.30 | 2.223 ± 0.040 |

A melt that is still settling, or boiling, shows a drift. These are successive tenths of each measured stretch, as the enthalpy and V.

| Tenth | 850 K | 970 K | 1090 K |
| --- | --- | --- | --- |
| 1 | 279.5, 15.81 | 296.0, 15.84 | 350.2, 17.04 |
| 2 | 272.6, 15.74 | 315.2, 15.99 | 345.9, 16.97 |
| 3 | 271.6, 15.34 | 319.3, 16.13 | 357.9, 17.52 |
| 4 | 283.5, 15.74 | 304.6, 15.81 | 369.4, 16.99 |
| 5 | 271.3, 15.74 | 323.4, 16.35 | 359.5, 16.38 |
| 6 | 276.1, 15.70 | 316.4, 16.24 | 352.8, 16.46 |
| 7 | 275.2, 15.61 | 315.7, 16.43 | 353.9, 16.62 |
| 8 | 271.5, 15.60 | 310.9, 16.28 | 355.6, 16.57 |
| 9 | 273.9, 15.78 | 313.2, 16.09 | 358.4, 17.01 |
| 10 | 274.7, 15.81 | 311.9, 15.79 | 349.0, 16.87 |

A straight line's slope is Σ (T − T̄) y / Σ (T − T̄)², with the temperatures found, and its error is from the points' errors or their scatter, whichever is larger. With y = ln V the expansion is 8.99/31769 = 283 ± 76 × 10⁻⁶/K, and with y the enthalpy the heat capacity is 10123/31769 = 0.3187 meV/K per atom, or 3.70 ± 0.24 k.

### Structure

g(r) is the density of one element's atoms at a distance r from another's, over their mean density. It was gathered in steps of 0.05 Å, and is printed in steps of 0.1 Å from the first that isn't empty.

At 850 K:

| r (Å) | Li–Li | Li–O | Li–Na | Li–Cr | Li–Cu | O–O | O–Na | O–Cr | O–Cu | Na–Na | Na–Cr | Na–Cu | Cr–Cr | Cr–Cu | Cu–Cu |
| --- | --- | --- | --- | --- | --- | --- | --- | --- | --- | --- | --- | --- | --- | --- | --- |
| 1.45 | 0 | 0 | 0 | 0 | 0 | 0 | 0 | 0.04 | 0 | 0 | 0 | 0 | 0 | 0 | 0 |
| 1.55 | 0 | 0.02 | 0 | 0 | 0 | 0 | 0 | 6.57 | 0 | 0 | 0 | 0 | 0 | 0 | 0 |
| 1.65 | 0 | 0.29 | 0 | 0 | 0 | 0 | 0 | 14.33 | 0.08 | 0 | 0 | 0 | 0 | 0 | 0 |
| 1.75 | 0 | 1.41 | 0 | 0 | 0 | 0 | 0.01 | 4.59 | 1.65 | 0 | 0 | 0 | 0 | 0 | 0 |
| 1.85 | 0 | 3.01 | 0 | 0 | 0 | 0 | 0 | 2.27 | 4.03 | 0 | 0 | 0 | 0 | 0 | 0 |
| 1.95 | 0 | 3.52 | 0 | 0 | 0 | 0 | 0.08 | 0.44 | 4.53 | 0 | 0 | 0 | 0 | 0 | 0 |
| 2.05 | 0 | 2.98 | 0 | 0 | 0 | 0 | 0.62 | 0.03 | 2.67 | 0 | 0 | 0 | 0 | 0 | 0 |
| 2.15 | 0 | 2.26 | 0 | 0 | 0 | 0 | 1.34 | 0 | 1.56 | 0 | 0 | 0 | 0 | 0 | 0 |
| 2.25 | 0.02 | 1.61 | 0 | 0.01 | 0 | 0.01 | 2.23 | 0 | 1.04 | 0 | 0 | 0 | 0 | 0 | 0 |
| 2.35 | 0.03 | 1.18 | 0 | 0.02 | 0.07 | 0.09 | 2.40 | 0 | 0.67 | 0 | 0 | 0 | 0 | 0.06 | 0 |
| 2.45 | 0.09 | 0.89 | 0 | 0.14 | 0.06 | 0.50 | 2.45 | 0 | 0.56 | 0 | 0 | 0 | 0 | 0.07 | 0.72 |
| 2.55 | 0.20 | 0.65 | 0.01 | 0.34 | 0.14 | 1.70 | 1.89 | 0.01 | 0.48 | 0 | 0.01 | 0 | 0 | 0.11 | 0.33 |
| 2.65 | 0.36 | 0.62 | 0.03 | 0.54 | 0.34 | 3.03 | 1.62 | 0.01 | 0.45 | 0 | 0.01 | 0 | 0 | 0.50 | 0.78 |
| 2.75 | 0.42 | 0.54 | 0.12 | 1.03 | 0.36 | 3.07 | 1.23 | 0.03 | 0.45 | 0 | 0.10 | 0.15 | 0.03 | 0.70 | 0.15 |
| 2.85 | 0.59 | 0.54 | 0.20 | 1.40 | 0.54 | 2.25 | 1.05 | 0.06 | 0.49 | 0.14 | 0.40 | 0.20 | 0.18 | 1.19 | 1.08 |
| 2.95 | 0.80 | 0.54 | 0.26 | 1.82 | 0.57 | 1.46 | 0.95 | 0.13 | 0.58 | 0 | 0.68 | 0.38 | 0.52 | 1.65 | 1.77 |
| 3.05 | 0.85 | 0.58 | 0.46 | 2.26 | 0.93 | 1.15 | 0.79 | 0.23 | 0.57 | 0 | 1.20 | 0.41 | 1.21 | 2.41 | 1.18 |
| 3.15 | 0.99 | 0.60 | 0.69 | 2.87 | 0.98 | 1.04 | 0.67 | 0.34 | 0.59 | 0 | 1.64 | 0.66 | 1.54 | 2.76 | 1.33 |
| 3.25 | 0.93 | 0.65 | 0.82 | 3.18 | 1.00 | 0.98 | 0.67 | 0.50 | 0.80 | 0.20 | 1.92 | 0.52 | 1.42 | 3.52 | 1.87 |
| 3.35 | 1.05 | 0.72 | 0.95 | 3.20 | 0.92 | 0.97 | 0.69 | 0.67 | 0.86 | 0.49 | 2.25 | 1.27 | 1.03 | 3.60 | 1.57 |
| 3.45 | 0.90 | 0.80 | 1.07 | 2.94 | 0.76 | 0.90 | 0.64 | 0.81 | 1.05 | 0.64 | 2.58 | 0.97 | 0.56 | 3.06 | 1.10 |
| 3.55 | 1.01 | 0.88 | 1.11 | 2.37 | 0.75 | 0.85 | 0.72 | 0.95 | 1.03 | 0.43 | 2.56 | 1.09 | 0.20 | 2.11 | 1.13 |
| 3.65 | 0.92 | 0.93 | 1.15 | 1.67 | 0.92 | 0.83 | 0.71 | 1.06 | 0.99 | 0.91 | 2.82 | 0.95 | 0.09 | 1.44 | 1.32 |
| 3.75 | 0.90 | 1.04 | 1.05 | 1.25 | 0.72 | 0.79 | 0.84 | 1.12 | 1.08 | 1.01 | 2.66 | 1.37 | 0.13 | 1.02 | 0.62 |
| 3.85 | 0.96 | 1.11 | 1.15 | 0.95 | 0.74 | 0.76 | 0.85 | 1.19 | 1.10 | 0.89 | 2.28 | 1.11 | 0.22 | 0.83 | 0.89 |
| 3.95 | 0.87 | 1.18 | 1.00 | 0.80 | 0.70 | 0.73 | 0.93 | 1.21 | 1.16 | 0.70 | 1.80 | 1.38 | 0.39 | 0.70 | 0.92 |
| 4.05 | 0.82 | 1.27 | 0.99 | 0.70 | 0.80 | 0.71 | 0.96 | 1.30 | 1.24 | 1.13 | 1.54 | 1.14 | 0.57 | 0.83 | 0.94 |
| 4.15 | 0.91 | 1.32 | 0.96 | 0.65 | 0.83 | 0.71 | 1.08 | 1.37 | 1.25 | 0.83 | 1.24 | 1.12 | 0.73 | 0.69 | 0.58 |
| 4.25 | 0.84 | 1.40 | 0.87 | 0.64 | 0.78 | 0.72 | 1.09 | 1.41 | 1.46 | 1.09 | 0.89 | 1.10 | 0.96 | 0.83 | 0.97 |
| 4.35 | 0.85 | 1.48 | 0.81 | 0.59 | 0.79 | 0.75 | 1.16 | 1.49 | 1.48 | 1.51 | 0.83 | 1.22 | 1.01 | 0.63 | 0.82 |
| 4.45 | 0.89 | 1.46 | 0.89 | 0.62 | 0.78 | 0.78 | 1.30 | 1.44 | 1.42 | 0.78 | 0.81 | 1.45 | 1.24 | 0.66 | 0.72 |
| 4.55 | 0.91 | 1.39 | 0.93 | 0.67 | 0.93 | 0.84 | 1.30 | 1.30 | 1.45 | 0.69 | 0.67 | 0.90 | 1.28 | 0.73 | 1.38 |
| 4.65 | 0.93 | 1.25 | 0.90 | 0.69 | 1.02 | 0.90 | 1.36 | 1.16 | 1.27 | 0.41 | 0.68 | 0.84 | 1.31 | 0.74 | 1.27 |
| 4.75 | 0.96 | 1.13 | 0.96 | 0.71 | 0.96 | 0.97 | 1.32 | 1.03 | 1.08 | 0.78 | 0.72 | 0.97 | 1.37 | 0.75 | 1.02 |
| 4.85 | 0.95 | 1.00 | 0.95 | 0.73 | 0.99 | 1.05 | 1.29 | 1.00 | 0.90 | 0.75 | 0.71 | 1.19 | 1.43 | 0.93 | 0.75 |
| 4.95 | 0.97 | 0.90 | 0.93 | 0.79 | 1.07 | 1.12 | 1.24 | 0.92 | 0.84 | 0.59 | 0.64 | 1.01 | 1.33 | 0.91 | 1.03 |
| 5.05 | 1.03 | 0.82 | 0.90 | 0.82 | 0.99 | 1.16 | 1.15 | 0.88 | 0.86 | 1.25 | 0.71 | 0.99 | 1.42 | 0.84 | 0.99 |
| 5.15 | 1.04 | 0.79 | 0.99 | 0.87 | 1.08 | 1.21 | 1.13 | 0.86 | 0.75 | 0.66 | 0.79 | 0.95 | 1.38 | 0.82 | 1.08 |
| 5.25 | 1.15 | 0.77 | 0.94 | 0.91 | 1.20 | 1.25 | 1.03 | 0.83 | 0.81 | 0.72 | 0.79 | 1.18 | 1.34 | 0.92 | 0.88 |
| 5.35 | 1.12 | 0.78 | 1.01 | 0.92 | 1.14 | 1.24 | 0.92 | 0.83 | 0.75 | 0.92 | 0.78 | 0.96 | 1.35 | 0.98 | 1.23 |
| 5.45 | 1.14 | 0.78 | 0.95 | 0.92 | 1.19 | 1.22 | 0.85 | 0.86 | 0.79 | 0.63 | 0.84 | 1.03 | 1.32 | 0.89 | 1.15 |
| 5.55 | 1.16 | 0.80 | 1.17 | 0.97 | 1.13 | 1.19 | 0.82 | 0.87 | 0.79 | 0.50 | 0.89 | 0.91 | 1.26 | 0.98 | 1.11 |
| 5.65 | 1.17 | 0.80 | 1.05 | 0.96 | 1.20 | 1.15 | 0.81 | 0.90 | 0.86 | 1.17 | 0.83 | 0.91 | 1.23 | 0.94 | 0.62 |
| 5.75 | 1.25 | 0.82 | 1.10 | 0.98 | 1.26 | 1.10 | 0.79 | 0.95 | 0.83 | 1.06 | 0.85 | 1.24 | 1.19 | 0.93 | 0.93 |
| 5.85 | 1.16 | 0.86 | 1.12 | 1.00 | 1.29 | 1.05 | 0.84 | 0.97 | 0.89 | 1.09 | 0.93 | 0.96 | 1.18 | 0.94 | 1.03 |
| 5.95 | 1.19 | 0.88 | 1.13 | 0.98 | 1.24 | 1.02 | 0.78 | 1.01 | 0.89 | 0.65 | 0.84 | 1.32 | 1.13 | 0.90 | 0.90 |

At 970 K:

| r (Å) | Li–Li | Li–O | Li–Na | Li–Cr | Li–Cu | O–O | O–Na | O–Cr | O–Cu | Na–Na | Na–Cr | Na–Cu | Cr–Cr | Cr–Cu | Cu–Cu |
| --- | --- | --- | --- | --- | --- | --- | --- | --- | --- | --- | --- | --- | --- | --- | --- |
| 1.45 | 0 | 0 | 0 | 0 | 0 | 0 | 0 | 0.06 | 0 | 0 | 0 | 0 | 0 | 0 | 0 |
| 1.55 | 0 | 0.03 | 0 | 0 | 0 | 0 | 0 | 6.89 | 0 | 0 | 0 | 0 | 0 | 0 | 0 |
| 1.65 | 0 | 0.37 | 0 | 0 | 0 | 0 | 0 | 14.22 | 0.13 | 0 | 0 | 0 | 0 | 0 | 0 |
| 1.75 | 0 | 1.55 | 0 | 0 | 0 | 0 | 0 | 4.94 | 1.44 | 0 | 0 | 0 | 0 | 0 | 0 |
| 1.85 | 0 | 2.97 | 0 | 0 | 0 | 0 | 0 | 2.29 | 4.25 | 0 | 0 | 0 | 0 | 0 | 0 |
| 1.95 | 0 | 3.34 | 0 | 0 | 0 | 0 | 0.13 | 0.49 | 4.21 | 0 | 0 | 0 | 0 | 0 | 0 |
| 2.05 | 0 | 2.84 | 0 | 0 | 0 | 0 | 0.51 | 0.06 | 2.73 | 0 | 0 | 0 | 0 | 0 | 0 |
| 2.15 | 0.01 | 2.21 | 0 | 0 | 0 | 0 | 1.36 | 0.01 | 1.81 | 0 | 0 | 0 | 0 | 0 | 0 |
| 2.25 | 0.02 | 1.56 | 0 | 0 | 0.02 | 0.02 | 2.19 | 0 | 1.07 | 0 | 0 | 0 | 0 | 0 | 0 |
| 2.35 | 0.06 | 1.24 | 0 | 0.04 | 0.02 | 0.13 | 2.32 | 0 | 0.71 | 0 | 0 | 0 | 0 | 0.02 | 0.21 |
| 2.45 | 0.12 | 0.91 | 0.02 | 0.16 | 0.03 | 0.60 | 2.09 | 0 | 0.70 | 0 | 0 | 0 | 0 | 0.12 | 0.19 |
| 2.55 | 0.20 | 0.75 | 0.01 | 0.40 | 0.12 | 1.79 | 1.70 | 0.01 | 0.56 | 0 | 0 | 0.09 | 0 | 0.31 | 0.86 |
| 2.65 | 0.34 | 0.64 | 0.05 | 0.76 | 0.31 | 3.01 | 1.65 | 0.02 | 0.45 | 0 | 0.06 | 0.08 | 0.01 | 0.55 | 0.48 |
| 2.75 | 0.50 | 0.60 | 0.19 | 1.15 | 0.52 | 3.03 | 1.39 | 0.04 | 0.50 | 0 | 0.16 | 0 | 0.03 | 0.90 | 0.89 |
| 2.85 | 0.60 | 0.56 | 0.17 | 1.47 | 0.58 | 2.23 | 1.04 | 0.07 | 0.62 | 0.14 | 0.44 | 0.07 | 0.19 | 1.55 | 1.67 |
| 2.95 | 0.71 | 0.57 | 0.41 | 1.90 | 0.80 | 1.51 | 1.02 | 0.13 | 0.56 | 0 | 0.86 | 0.32 | 0.55 | 1.79 | 1.95 |
| 3.05 | 0.76 | 0.59 | 0.45 | 2.20 | 0.97 | 1.13 | 0.95 | 0.24 | 0.76 | 0.12 | 1.20 | 0.48 | 1.13 | 2.51 | 2.19 |
| 3.15 | 0.86 | 0.63 | 0.59 | 2.71 | 0.94 | 1.00 | 0.80 | 0.36 | 0.79 | 0.11 | 1.67 | 0.85 | 1.49 | 3.05 | 1.59 |
| 3.25 | 1.02 | 0.63 | 0.71 | 3.02 | 0.99 | 0.94 | 0.74 | 0.48 | 0.83 | 0.42 | 1.71 | 1.12 | 1.47 | 3.38 | 1.50 |
| 3.35 | 1.01 | 0.73 | 0.86 | 3.10 | 1.08 | 0.92 | 0.67 | 0.64 | 0.86 | 0.40 | 1.97 | 1.06 | 1.07 | 3.25 | 1.40 |
| 3.45 | 0.91 | 0.81 | 0.83 | 2.86 | 0.89 | 0.90 | 0.74 | 0.79 | 0.94 | 0.47 | 2.41 | 1.75 | 0.66 | 2.84 | 1.61 |
| 3.55 | 0.89 | 0.87 | 1.07 | 2.27 | 0.93 | 0.84 | 0.73 | 0.93 | 1.02 | 0 | 2.80 | 0.81 | 0.25 | 2.07 | 1.87 |
| 3.65 | 1.00 | 0.94 | 1.07 | 1.73 | 0.95 | 0.84 | 0.78 | 1.02 | 1.09 | 0.26 | 2.61 | 1.48 | 0.09 | 1.43 | 1.18 |
| 3.75 | 1.00 | 1.03 | 0.91 | 1.21 | 0.98 | 0.79 | 0.76 | 1.12 | 1.06 | 0.80 | 2.57 | 1.20 | 0.14 | 1.16 | 1.20 |
| 3.85 | 0.88 | 1.10 | 1.04 | 1.01 | 0.85 | 0.77 | 0.87 | 1.15 | 1.13 | 0.23 | 2.22 | 1.03 | 0.22 | 0.97 | 1.22 |
| 3.95 | 0.86 | 1.16 | 1.16 | 0.76 | 0.82 | 0.73 | 0.88 | 1.21 | 1.14 | 0.57 | 1.88 | 0.97 | 0.38 | 0.83 | 0.94 |
| 4.05 | 0.93 | 1.25 | 1.00 | 0.70 | 0.84 | 0.73 | 0.99 | 1.30 | 1.24 | 0.89 | 1.48 | 0.76 | 0.50 | 0.78 | 1.65 |
| 4.15 | 0.84 | 1.34 | 1.05 | 0.67 | 0.81 | 0.73 | 1.02 | 1.34 | 1.29 | 0.72 | 1.28 | 0.88 | 0.71 | 0.69 | 1.25 |
| 4.25 | 0.90 | 1.38 | 1.14 | 0.65 | 0.80 | 0.73 | 1.07 | 1.41 | 1.35 | 0.56 | 1.10 | 1.09 | 0.91 | 0.73 | 0.94 |
| 4.35 | 0.83 | 1.43 | 0.93 | 0.62 | 0.85 | 0.76 | 1.13 | 1.46 | 1.43 | 0.42 | 0.81 | 1.17 | 1.03 | 0.72 | 0.78 |
| 4.45 | 0.92 | 1.46 | 1.05 | 0.65 | 0.85 | 0.80 | 1.19 | 1.42 | 1.47 | 0.68 | 0.84 | 0.74 | 1.16 | 0.69 | 0.97 |
| 4.55 | 0.85 | 1.36 | 1.08 | 0.70 | 0.78 | 0.84 | 1.26 | 1.31 | 1.36 | 0.60 | 0.71 | 0.84 | 1.20 | 0.70 | 0.98 |
| 4.65 | 0.89 | 1.24 | 0.90 | 0.70 | 1.10 | 0.91 | 1.25 | 1.14 | 1.23 | 1.04 | 0.74 | 0.76 | 1.29 | 0.72 | 1.09 |
| 4.75 | 0.93 | 1.11 | 0.93 | 0.72 | 0.82 | 0.98 | 1.35 | 1.04 | 1.07 | 0.85 | 0.68 | 0.97 | 1.37 | 0.74 | 1.10 |
| 4.85 | 0.99 | 1.01 | 0.98 | 0.72 | 0.99 | 1.06 | 1.39 | 0.98 | 1.03 | 0.77 | 0.60 | 0.89 | 1.45 | 0.79 | 1.10 |
| 4.95 | 0.99 | 0.89 | 0.95 | 0.79 | 0.90 | 1.12 | 1.28 | 0.92 | 0.88 | 0.55 | 0.68 | 0.76 | 1.38 | 0.83 | 1.11 |
| 5.05 | 1.03 | 0.85 | 1.00 | 0.82 | 0.99 | 1.15 | 1.16 | 0.90 | 0.86 | 0.53 | 0.60 | 0.73 | 1.40 | 0.83 | 1.28 |
| 5.15 | 1.05 | 0.83 | 1.07 | 0.86 | 1.02 | 1.19 | 1.08 | 0.86 | 0.82 | 0.81 | 0.71 | 1.02 | 1.38 | 0.83 | 0.89 |
| 5.25 | 1.01 | 0.79 | 1.13 | 0.91 | 1.07 | 1.23 | 0.97 | 0.85 | 0.79 | 0.74 | 0.82 | 0.92 | 1.32 | 0.90 | 0.69 |
| 5.35 | 1.03 | 0.78 | 1.17 | 0.92 | 1.10 | 1.23 | 0.90 | 0.86 | 0.78 | 0.75 | 0.76 | 1.07 | 1.37 | 0.90 | 0.75 |
| 5.45 | 1.10 | 0.79 | 1.05 | 0.94 | 1.23 | 1.20 | 0.93 | 0.86 | 0.78 | 0.72 | 0.80 | 1.20 | 1.30 | 1.00 | 0.91 |
| 5.55 | 1.15 | 0.80 | 1.13 | 0.96 | 1.07 | 1.18 | 0.87 | 0.87 | 0.84 | 0.84 | 0.82 | 1.03 | 1.30 | 0.87 | 1.21 |
| 5.65 | 1.18 | 0.81 | 1.07 | 0.96 | 1.25 | 1.14 | 0.82 | 0.90 | 0.85 | 0.96 | 0.86 | 0.88 | 1.31 | 0.98 | 1.16 |
| 5.75 | 1.16 | 0.84 | 1.21 | 0.98 | 1.22 | 1.10 | 0.78 | 0.94 | 0.84 | 0.54 | 0.91 | 0.82 | 1.19 | 0.96 | 1.36 |
| 5.85 | 1.22 | 0.86 | 1.17 | 1.00 | 1.25 | 1.05 | 0.82 | 1.00 | 0.84 | 0.72 | 0.94 | 0.86 | 1.19 | 1.05 | 1.06 |
| 5.95 | 1.21 | 0.89 | 1.24 | 0.99 | 1.24 | 1.02 | 0.85 | 1.01 | 0.91 | 0.80 | 0.94 | 1.16 | 1.13 | 0.95 | 1.05 |

At 1090 K:

| r (Å) | Li–Li | Li–O | Li–Na | Li–Cr | Li–Cu | O–O | O–Na | O–Cr | O–Cu | Na–Na | Na–Cr | Na–Cu | Cr–Cr | Cr–Cu | Cu–Cu |
| --- | --- | --- | --- | --- | --- | --- | --- | --- | --- | --- | --- | --- | --- | --- | --- |
| 1.45 | 0 | 0 | 0 | 0 | 0 | 0 | 0 | 0.10 | 0 | 0 | 0 | 0 | 0 | 0 | 0 |
| 1.55 | 0 | 0.04 | 0 | 0 | 0 | 0 | 0 | 7.27 | 0 | 0 | 0 | 0 | 0 | 0 | 0 |
| 1.65 | 0 | 0.44 | 0 | 0 | 0 | 0 | 0 | 14.40 | 0.20 | 0 | 0 | 0 | 0 | 0 | 0 |
| 1.75 | 0 | 1.67 | 0 | 0 | 0 | 0 | 0 | 5.34 | 1.71 | 0 | 0 | 0 | 0 | 0 | 0 |
| 1.85 | 0 | 2.92 | 0 | 0 | 0 | 0 | 0.02 | 2.39 | 4.16 | 0 | 0 | 0 | 0 | 0 | 0 |
| 1.95 | 0 | 3.18 | 0 | 0 | 0 | 0 | 0.15 | 0.64 | 3.97 | 0 | 0 | 0 | 0 | 0 | 0 |
| 2.05 | 0 | 2.85 | 0 | 0 | 0 | 0 | 0.77 | 0.09 | 2.81 | 0 | 0 | 0 | 0 | 0 | 0 |
| 2.15 | 0.01 | 2.16 | 0 | 0.01 | 0 | 0.01 | 1.44 | 0.01 | 1.69 | 0 | 0 | 0 | 0 | 0 | 0 |
| 2.25 | 0.03 | 1.60 | 0 | 0 | 0.04 | 0.03 | 2.08 | 0 | 1.03 | 0 | 0 | 0 | 0 | 0 | 0 |
| 2.35 | 0.05 | 1.21 | 0 | 0.06 | 0.05 | 0.16 | 2.29 | 0 | 0.86 | 0 | 0 | 0 | 0 | 0.05 | 0 |
| 2.45 | 0.06 | 0.93 | 0.03 | 0.23 | 0.13 | 0.71 | 2.05 | 0.01 | 0.63 | 0 | 0 | 0 | 0 | 0.21 | 0.59 |
| 2.55 | 0.19 | 0.80 | 0.06 | 0.45 | 0.20 | 1.86 | 1.78 | 0.01 | 0.56 | 0 | 0.01 | 0 | 0.01 | 0.37 | 0.36 |
| 2.65 | 0.33 | 0.67 | 0.06 | 0.85 | 0.25 | 2.95 | 1.46 | 0.02 | 0.55 | 0 | 0.05 | 0.08 | 0.01 | 0.63 | 0.49 |
| 2.75 | 0.50 | 0.63 | 0.20 | 1.20 | 0.40 | 3.02 | 1.23 | 0.04 | 0.61 | 0 | 0.16 | 0 | 0.04 | 1.27 | 0.47 |
| 2.85 | 0.56 | 0.62 | 0.23 | 1.57 | 0.74 | 2.24 | 1.09 | 0.08 | 0.54 | 0 | 0.43 | 0.44 | 0.22 | 1.54 | 1.45 |
| 2.95 | 0.74 | 0.62 | 0.27 | 2.01 | 0.85 | 1.52 | 0.99 | 0.15 | 0.58 | 0.28 | 0.88 | 0.55 | 0.67 | 1.89 | 1.49 |
| 3.05 | 0.70 | 0.63 | 0.37 | 2.39 | 0.79 | 1.12 | 0.79 | 0.24 | 0.71 | 0 | 1.31 | 0.26 | 1.14 | 2.38 | 0.89 |
| 3.15 | 0.94 | 0.63 | 0.57 | 2.74 | 0.89 | 0.97 | 0.76 | 0.35 | 0.73 | 0.12 | 1.75 | 0.42 | 1.44 | 2.96 | 1.07 |
| 3.25 | 0.93 | 0.70 | 0.71 | 2.95 | 0.84 | 0.91 | 0.75 | 0.47 | 0.78 | 0 | 1.94 | 1.01 | 1.44 | 3.33 | 1.01 |
| 3.35 | 0.95 | 0.76 | 0.73 | 2.97 | 1.10 | 0.89 | 0.76 | 0.63 | 0.92 | 0.42 | 2.32 | 0.58 | 1.16 | 3.13 | 2.20 |
| 3.45 | 0.96 | 0.83 | 0.93 | 2.72 | 1.10 | 0.88 | 0.75 | 0.77 | 0.98 | 0.20 | 2.33 | 1.23 | 0.64 | 2.58 | 1.49 |
| 3.55 | 0.97 | 0.90 | 0.87 | 2.17 | 0.96 | 0.86 | 0.73 | 0.88 | 1.00 | 0.28 | 2.40 | 0.89 | 0.33 | 1.98 | 0.85 |
| 3.65 | 0.91 | 0.97 | 1.08 | 1.70 | 0.87 | 0.80 | 0.78 | 0.98 | 1.01 | 0.71 | 2.32 | 0.98 | 0.13 | 1.53 | 0.98 |
| 3.75 | 0.89 | 1.05 | 0.85 | 1.33 | 0.91 | 0.78 | 0.77 | 1.06 | 1.07 | 1.17 | 2.21 | 1.09 | 0.11 | 1.05 | 1.00 |
| 3.85 | 0.91 | 1.10 | 0.85 | 0.98 | 0.89 | 0.77 | 0.85 | 1.09 | 1.09 | 0.56 | 2.19 | 0.68 | 0.22 | 0.90 | 0.40 |
| 3.95 | 0.85 | 1.16 | 1.11 | 0.81 | 0.97 | 0.74 | 0.92 | 1.21 | 1.19 | 1.06 | 1.75 | 1.06 | 0.34 | 0.83 | 0.68 |
| 4.05 | 0.94 | 1.28 | 0.92 | 0.71 | 1.02 | 0.75 | 0.92 | 1.22 | 1.24 | 0.86 | 1.43 | 1.00 | 0.47 | 0.80 | 0.94 |
| 4.15 | 0.88 | 1.33 | 0.83 | 0.72 | 0.91 | 0.73 | 1.01 | 1.32 | 1.29 | 1.51 | 1.16 | 1.02 | 0.65 | 0.71 | 0.82 |
| 4.25 | 0.92 | 1.37 | 1.08 | 0.67 | 0.87 | 0.74 | 1.07 | 1.38 | 1.39 | 0.91 | 1.11 | 0.98 | 0.79 | 0.76 | 0.98 |
| 4.35 | 0.93 | 1.38 | 0.90 | 0.64 | 0.89 | 0.76 | 1.14 | 1.42 | 1.37 | 1.06 | 0.88 | 1.16 | 0.90 | 0.61 | 0.93 |
| 4.45 | 0.89 | 1.40 | 0.88 | 0.67 | 0.93 | 0.81 | 1.25 | 1.39 | 1.46 | 0.84 | 0.77 | 0.90 | 1.09 | 0.73 | 0.77 |
| 4.55 | 0.89 | 1.33 | 0.90 | 0.70 | 0.86 | 0.86 | 1.23 | 1.26 | 1.37 | 1.20 | 0.74 | 0.88 | 1.16 | 0.69 | 0.51 |
| 4.65 | 0.96 | 1.23 | 0.93 | 0.69 | 1.01 | 0.93 | 1.24 | 1.15 | 1.22 | 1.04 | 0.70 | 0.82 | 1.20 | 0.64 | 0.71 |
| 4.75 | 0.96 | 1.08 | 0.98 | 0.71 | 0.94 | 0.96 | 1.30 | 1.06 | 1.03 | 1.10 | 0.73 | 0.97 | 1.25 | 0.79 | 0.73 |
| 4.85 | 0.94 | 1.01 | 0.88 | 0.78 | 0.96 | 1.04 | 1.31 | 0.99 | 0.93 | 0.81 | 0.77 | 0.90 | 1.32 | 0.77 | 0.85 |
| 4.95 | 1.01 | 0.92 | 0.96 | 0.79 | 1.06 | 1.10 | 1.28 | 0.95 | 0.85 | 0.92 | 0.67 | 0.96 | 1.34 | 0.79 | 1.11 |
| 5.05 | 1.10 | 0.87 | 0.98 | 0.84 | 0.98 | 1.15 | 1.16 | 0.91 | 0.86 | 1.57 | 0.75 | 1.20 | 1.37 | 0.91 | 0.46 |
| 5.15 | 1.01 | 0.83 | 0.93 | 0.85 | 1.06 | 1.18 | 1.01 | 0.89 | 0.80 | 1.60 | 0.75 | 1.16 | 1.43 | 0.91 | 0.71 |
| 5.25 | 1.11 | 0.82 | 1.00 | 0.90 | 1.07 | 1.19 | 1.02 | 0.88 | 0.78 | 1.28 | 0.67 | 1.05 | 1.38 | 0.90 | 0.73 |
| 5.35 | 1.14 | 0.79 | 0.96 | 0.90 | 1.05 | 1.21 | 0.95 | 0.87 | 0.84 | 1.27 | 0.90 | 1.17 | 1.40 | 0.90 | 0.62 |
| 5.45 | 1.12 | 0.82 | 0.99 | 0.91 | 1.07 | 1.20 | 0.92 | 0.89 | 0.82 | 0.87 | 0.76 | 1.15 | 1.35 | 0.89 | 0.95 |
| 5.55 | 1.18 | 0.82 | 1.03 | 0.91 | 1.10 | 1.17 | 0.83 | 0.89 | 0.80 | 0.81 | 0.81 | 1.27 | 1.30 | 0.94 | 1.19 |
| 5.65 | 1.18 | 0.83 | 1.00 | 0.94 | 1.15 | 1.12 | 0.85 | 0.92 | 0.86 | 1.37 | 0.89 | 1.46 | 1.25 | 0.92 | 1.22 |
| 5.75 | 1.24 | 0.83 | 1.06 | 0.98 | 1.17 | 1.09 | 0.84 | 0.95 | 0.88 | 0.71 | 0.93 | 1.12 | 1.28 | 0.98 | 1.18 |
| 5.85 | 1.23 | 0.87 | 1.16 | 0.99 | 1.27 | 1.05 | 0.85 | 0.99 | 0.86 | 0.97 | 0.92 | 1.16 | 1.18 | 1.01 | 1.00 |
| 5.95 | 1.22 | 0.90 | 1.23 | 0.97 | 1.19 | 1.02 | 0.84 | 1.01 | 0.97 | 0.94 | 0.90 | 1.16 | 1.16 | 0.95 | 1.03 |

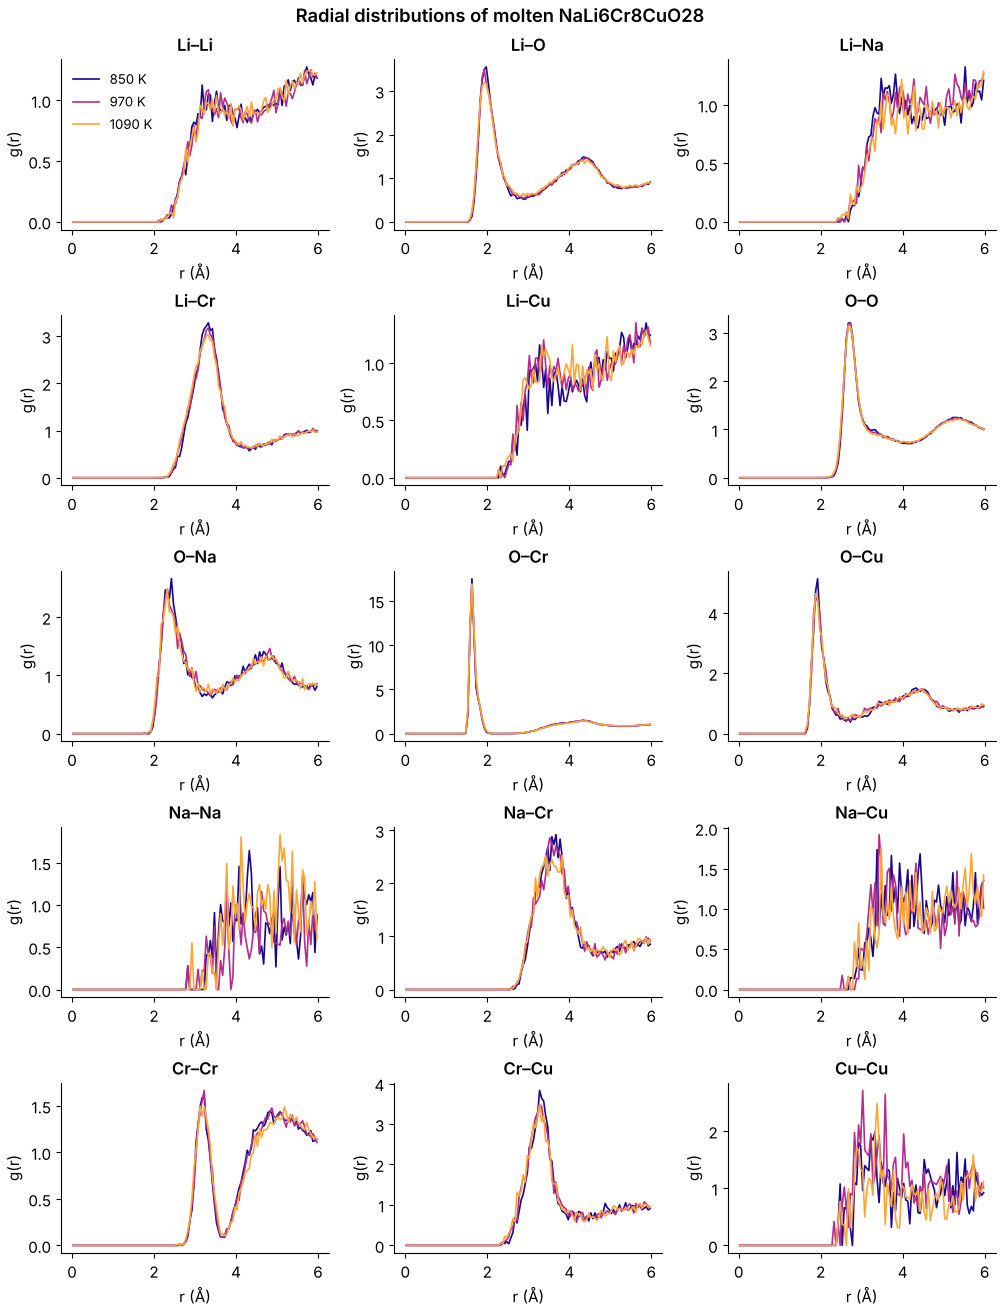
The radial distribution of each pair of elements in molten NaLi6Cr8CuO28, at 850, 970 and 1090 K.

The number of neighbours is the integral of 4πr²ρ g(r) out to the minimum after the first peak, on the finer steps. A peak under 0.8 doesn't count, and a pair is left out unless g(r), smoothed, then falls to under 1 and under 0.6 of the peak within the range gathered.

| T (K) | Pair | Peak (Å) | Height | Minimum (Å) | Of the second round the first | Of the first round the second |
| --- | --- | --- | --- | --- | --- | --- |
| 850 | Li–O | 1.98 | 3.6 | 2.90 | 4.53 | 0.97 |
| 970 | Li–O | 1.93 | 3.5 | 2.90 | 4.45 | 0.95 |
| 1090 | Li–O | 1.93 | 3.2 | 2.85 | 4.17 | 0.89 |
| 850 | Li–Cr | 3.33 | 3.3 | 4.35 | 4.83 | 3.62 |
| 970 | Li–Cr | 3.33 | 3.2 | 4.35 | 4.69 | 3.52 |
| 1090 | Li–Cr | 3.33 | 3.0 | 4.40 | 4.62 | 3.46 |
| 850 | O–O | 2.73 | 3.2 | 4.15 | 11.04 | 11.04 |
| 970 | O–O | 2.73 | 3.2 | 4.20 | 11.07 | 11.07 |
| 1090 | O–O | 2.68 | 3.2 | 4.20 | 10.58 | 10.58 |
| 850 | O–Na | 2.43 | 2.7 | 3.45 | 0.24 | 6.66 |
| 970 | O–Na | 2.33 | 2.4 | 3.40 | 0.23 | 6.35 |
| 1090 | O–Na | 2.33 | 2.5 | 3.55 | 0.24 | 6.61 |
| 850 | O–Cr | 1.62 | 17.5 | 2.30 | 1.14 | 4.00 |
| 970 | O–Cr | 1.62 | 16.9 | 2.35 | 1.14 | 4.00 |
| 1090 | O–Cr | 1.62 | 16.9 | 2.35 | 1.14 | 4.00 |
| 850 | O–Cu | 1.93 | 5.1 | 2.65 | 0.13 | 3.65 |
| 970 | O–Cu | 1.88 | 4.6 | 2.70 | 0.13 | 3.75 |
| 1090 | O–Cu | 1.88 | 4.6 | 2.65 | 0.13 | 3.51 |
| 850 | Na–Na | 4.33 | 1.6 | 4.70 | 0.35 | 0.35 |
| 970 | Na–Na | 3.98 | 1.0 | 4.35 | 0.15 | 0.15 |
| 850 | Na–Cr | 3.68 | 2.9 | 4.95 | 6.50 | 0.81 |
| 970 | Na–Cr | 3.53 | 2.9 | 4.90 | 6.19 | 0.77 |
| 1090 | Na–Cr | 3.43 | 2.5 | 5.00 | 6.05 | 0.76 |
| 970 | Na–Cu | 3.43 | 1.9 | 4.15 | 0.28 | 0.28 |
| 850 | Cr–Cr | 3.23 | 1.6 | 3.70 | 1.02 | 1.02 |
| 970 | Cr–Cr | 3.23 | 1.7 | 3.70 | 1.02 | 1.02 |
| 1090 | Cr–Cr | 3.12 | 1.5 | 3.75 | 1.02 | 1.02 |
| 850 | Cr–Cu | 3.28 | 3.8 | 4.40 | 0.61 | 4.87 |
| 970 | Cr–Cu | 3.28 | 3.5 | 4.50 | 0.63 | 5.04 |
| 1090 | Cr–Cu | 3.28 | 3.5 | 4.40 | 0.57 | 4.56 |
| 850 | Cu–Cu | 3.33 | 2.0 | 4.20 | 0.37 | 0.37 |

### Diffusion

The mean squared displacement of Li, in Å²:

| Time (ps) | 850 K | 970 K | 1090 K |
| --- | --- | --- | --- |
| 0.1 | 0.76 | 0.91 | 1.13 |
| 0.2 | 1.23 | 1.52 | 1.96 |
| 0.3 | 1.64 | 2.08 | 2.71 |
| 0.4 | 2.01 | 2.58 | 3.42 |
| 0.7 | 2.95 | 3.92 | 5.35 |
| 1.2 | 4.33 | 5.95 | 8.38 |
| 1.9 | 6.11 | 8.66 | 12.54 |
| 3.1 | 8.96 | 13.19 | 19.63 |
| 5.0 | 13.37 | 20.33 | 30.26 |
| 7.5 | 18.88 | 29.65 | 44.40 |
| 10.0 | 23.81 | 40.21 | 59.14 |
| 12.5 | 29.06 | 51.00 | 74.27 |
| 15.0 | 34.40 | 61.66 | 90.44 |
| 17.5 | 38.55 | 72.34 | 106.29 |
| 20.0 | 42.51 | 84.42 | 121.42 |

The mean squared displacement of O, in Å²:

| Time (ps) | 850 K | 970 K | 1090 K |
| --- | --- | --- | --- |
| 0.1 | 0.35 | 0.39 | 0.46 |
| 0.2 | 0.76 | 0.88 | 1.06 |
| 0.3 | 1.03 | 1.24 | 1.54 |
| 0.4 | 1.27 | 1.55 | 1.96 |
| 0.7 | 1.81 | 2.27 | 2.99 |
| 1.2 | 2.50 | 3.23 | 4.33 |
| 1.9 | 3.31 | 4.36 | 5.88 |
| 3.1 | 4.52 | 6.00 | 8.16 |
| 5.0 | 6.14 | 8.33 | 11.26 |
| 7.5 | 7.94 | 10.76 | 14.94 |
| 10.0 | 9.47 | 13.02 | 18.59 |
| 12.5 | 10.79 | 15.15 | 21.22 |
| 15.0 | 12.04 | 17.40 | 23.88 |
| 17.5 | 13.01 | 19.17 | 26.23 |
| 20.0 | 13.99 | 20.91 | 29.20 |

The mean squared displacement of Na, in Å²:

| Time (ps) | 850 K | 970 K | 1090 K |
| --- | --- | --- | --- |
| 0.1 | 0.53 | 0.67 | 0.76 |
| 0.2 | 1.05 | 1.37 | 1.67 |
| 0.3 | 1.44 | 1.92 | 2.46 |
| 0.4 | 1.77 | 2.36 | 3.16 |
| 0.7 | 2.61 | 3.51 | 5.04 |
| 1.2 | 3.77 | 5.27 | 7.88 |
| 1.9 | 5.07 | 7.62 | 11.54 |
| 3.1 | 6.97 | 11.50 | 18.16 |
| 5.0 | 9.95 | 17.52 | 27.61 |
| 7.5 | 13.56 | 26.35 | 39.51 |
| 10.0 | 16.57 | 36.62 | 54.30 |
| 12.5 | 20.35 | 43.70 | 69.14 |
| 15.0 | 23.99 | 53.69 | 83.04 |
| 17.5 | 28.01 | 61.70 | 97.41 |
| 20.0 | 30.16 | 70.62 | 110.07 |

The mean squared displacement of Cr, in Å²:

| Time (ps) | 850 K | 970 K | 1090 K |
| --- | --- | --- | --- |
| 0.1 | 0.14 | 0.16 | 0.18 |
| 0.2 | 0.35 | 0.40 | 0.48 |
| 0.3 | 0.52 | 0.61 | 0.76 |
| 0.4 | 0.65 | 0.78 | 1.00 |
| 0.7 | 0.94 | 1.18 | 1.59 |
| 1.2 | 1.28 | 1.69 | 2.36 |
| 1.9 | 1.71 | 2.30 | 3.30 |
| 3.1 | 2.37 | 3.26 | 4.78 |
| 5.0 | 3.31 | 4.78 | 7.01 |
| 7.5 | 4.44 | 6.51 | 10.02 |
| 10.0 | 5.52 | 8.25 | 13.21 |
| 12.5 | 6.51 | 9.94 | 15.53 |
| 15.0 | 7.52 | 12.01 | 18.01 |
| 17.5 | 8.39 | 13.68 | 20.21 |
| 20.0 | 9.22 | 15.27 | 23.01 |

The mean squared displacement of Cu, in Å²:

| Time (ps) | 850 K | 970 K | 1090 K |
| --- | --- | --- | --- |
| 0.1 | 0.24 | 0.27 | 0.31 |
| 0.2 | 0.65 | 0.74 | 0.87 |
| 0.3 | 1.03 | 1.17 | 1.42 |
| 0.4 | 1.35 | 1.54 | 1.91 |
| 0.7 | 2.08 | 2.47 | 3.26 |
| 1.2 | 3.01 | 3.78 | 5.22 |
| 1.9 | 4.21 | 5.46 | 7.91 |
| 3.1 | 6.47 | 7.94 | 12.85 |
| 5.0 | 9.85 | 12.09 | 21.59 |
| 7.5 | 14.60 | 17.73 | 33.27 |
| 10.0 | 19.49 | 23.80 | 46.94 |
| 12.5 | 24.53 | 31.29 | 63.69 |
| 15.0 | 29.32 | 39.76 | 80.91 |
| 17.5 | 35.05 | 48.42 | 101.49 |
| 20.0 | 39.02 | 58.53 | 124.40 |

D is a sixth of the slope between a tenth and four tenths of the run, with an error from resampling the atoms. The table has it in 10⁻⁵ cm²/s, which is a tenth of an Å²/ps.

| Element | 850 K | 970 K | 1090 K |
| --- | --- | --- | --- |
| Li | 3.27 ± 0.22 | 7.12 ± 0.64 | 10.20 ± 0.96 |
| O | 0.86 ± 0.04 | 1.40 ± 0.07 | 1.95 ± 0.10 |
| Na | 2.31 ± 0.42 | 5.88 ± 0.73 | 9.33 ± 1.82 |
| Cr | 0.66 ± 0.05 | 1.18 ± 0.10 | 1.74 ± 0.15 |
| Cu | 3.29 ± 0.40 | 5.16 ± 0.96 | 11.40 ± 1.94 |

### Ionic conductivity

If the ions moved independently with their nominal charges, σ would be Σ N q² D / (V kT), which is 16.02 S/cm when q is in e, D in Å²/ps, V in Å³ and kT in eV. At 850 K that is 16.02 × (48 × 1² × 0.3270 + 224 × 2² × 0.0864 + 8 × 1² × 0.2309 + 64 × 6² × 0.0658 + 8 × 1² × 0.3291)/(5522 × 0.0732) = 9.87 S/cm. Ions that are bound in a complex move together and carry less. So the second value uses the growth of the squared total dipole, Σ q r, between 1 and 3 ps, in the place of 6 t Σ N q² D. Its error is from five blocks.

| T (K) | Independent (S/cm) | Dipole's growth over 6 t V (e²/Å ps) | Together (S/cm) |
| --- | --- | --- | --- |
| 850 | 9.87 ± 0.47 | 4.60e-3 ± 7.75e-4 | 1.01 ± 0.17 |
| 970 | 14.91 ± 0.83 | 1.02e-2 ± 2.05e-3 | 1.95 ± 0.39 |
| 1090 | 18.45 ± 1.03 | 1.08e-2 ± 2.18e-3 | 1.84 ± 0.37 |

### Viscosity

The viscosity is V/kT times the integral of a shear stress's correlation with itself. Five independent shear stresses were followed, each in two halves of the run, and the error is the standard error of those ten. The table has the integral in mPa s against its upper limit.

| Limit (ps) | 850 K | 970 K | 1090 K |
| --- | --- | --- | --- |
| 0.2 | 1.26 ± 0.07 | 1.10 ± 0.08 | 1.04 ± 0.08 |
| 0.4 | 1.64 ± 0.13 | 1.32 ± 0.10 | 1.24 ± 0.12 |
| 0.6 | 1.91 ± 0.19 | 1.49 ± 0.15 | 1.43 ± 0.16 |
| 0.8 | 2.07 ± 0.23 | 1.60 ± 0.19 | 1.53 ± 0.20 |
| 1.0 | 2.17 ± 0.27 | 1.64 ± 0.22 | 1.57 ± 0.24 |
| 1.2 | 2.30 ± 0.30 | 1.70 ± 0.24 | 1.58 ± 0.28 |
| 1.4 | 2.39 ± 0.32 | 1.76 ± 0.25 | 1.59 ± 0.29 |
| 1.6 | 2.47 ± 0.35 | 1.80 ± 0.26 | 1.68 ± 0.33 |
| 1.8 | 2.51 ± 0.37 | 1.85 ± 0.28 | 1.71 ± 0.35 |
| 2.0 | 2.51 ± 0.37 | 1.91 ± 0.31 | 1.76 ± 0.37 |
| 2.2 | 2.65 ± 0.38 | 1.97 ± 0.33 | 1.74 ± 0.36 |
| 2.4 | 2.81 ± 0.40 | 1.97 ± 0.36 | 1.83 ± 0.39 |
| 2.6 | 2.89 ± 0.41 | 1.94 ± 0.39 | 1.87 ± 0.42 |
| 2.8 | 2.93 ± 0.42 | 2.03 ± 0.43 | 1.84 ± 0.42 |
| 3.0 | 2.96 ± 0.44 | 2.06 ± 0.46 | 1.80 ± 0.44 |
| 3.2 | 3.00 ± 0.48 | 2.09 ± 0.48 | 1.83 ± 0.45 |
| 3.4 | 3.07 ± 0.52 | 2.19 ± 0.49 | 1.84 ± 0.48 |
| 3.6 | 3.13 ± 0.53 | 2.28 ± 0.50 | 1.81 ± 0.50 |
| 3.8 | 3.17 ± 0.56 | 2.24 ± 0.51 | 1.89 ± 0.50 |
| 4.0 | 3.22 ± 0.59 | 2.25 ± 0.54 | 1.93 ± 0.52 |

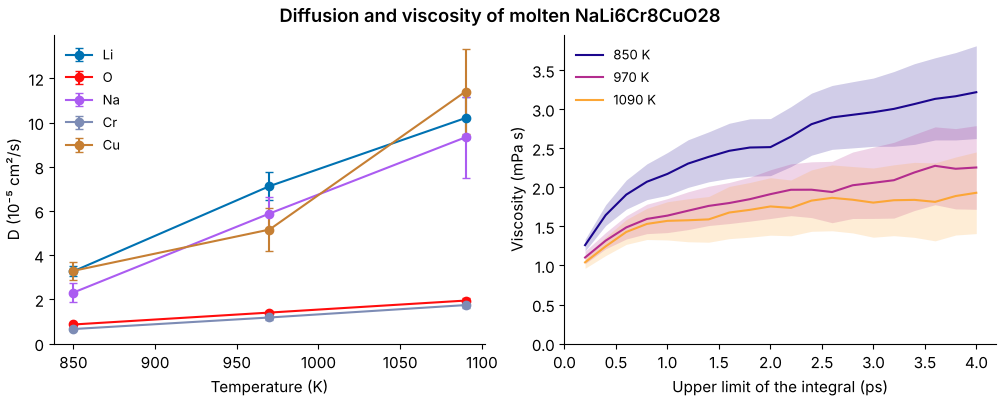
Each element's diffusion coefficient in molten NaLi6Cr8CuO28 against temperature (left), and the Green–Kubo integral of its shear stress with its standard error (right). Its noise grows with the limit, so a viscosity is read from the first stretch that rises by under 15%, if there is one, and leaves out any later drift.

Noise grows with the limit, so the value taken is the mean over the first stretch, from 0.6, 1, 1.4 or 2 ps to twice that, in which the integral rises by under 15%. Half that stretch's change is added to its error in quadrature. Failing such a stretch the last is used, and gives only a lower limit if the rise is larger than the error. At 850 K it is over 2.94 ± 0.58 mPa s, from 2 to 4 ps. At 970 K it is 1.61 ± 0.23 mPa s, from 0.6 to 1.2 ps. At 1090 K it is 1.53 ± 0.23 mPa s, from 0.6 to 1.2 ps.

## Core-level photoemission of NaLi6Cr8CuO28, polymorph S64

A core electron's binding energy is the cost of taking it out, and has two parts. The first is the depth of its level in the ground state, which follows the electrostatic potential at the atom. The second is the energy that the other electrons gain as they screen the hole. The second's change between crystals can outweigh the first's, so both are calculated. What the hole adds to the depth is E(hole) − E(ground) + the level in that supercell + the images' correction, or in a metal less the Fermi level in place of that correction. Softer PAW files move the zero of all levels, so a supercell's level differs from that in the crystal's own cell.

The depths come from the crystal's own cell, in r²SCAN at a cutoff of 500 eV, on the structure that r²SCAN+rVV10 relaxed. They are repeated in LAK, a meta-GGA of another design, for an error bar. A level includes exchange and correlation, and feels the potential over its own shell, so its shifts differ from shell to shell, and from those of the electrostatic potential at the core. The holes are made one at a time in supercells, in the same functional at 450 eV with the atoms held, and with softer PAW files for the atoms that only screen. They are made on sites that are picked to differ in depth and in neighbours, and each other site takes the screening of the one that is most like it in both.

Every energy with a hole holds a constant of that atom's PAW file, so the sums below aren't binding energies, and only their differences between crystals or sites have meaning. Each crystal's energies are counted from its own valence top, or from its Fermi level if it has no gap. A spectrometer counts from the Fermi level, whose place in a gap depends on the sample, so a measurement would shift all of one insulator's lines together, and their spacings are the safer test. Spin–orbit partners, multiplets and satellites aren't calculated.

Polymorph S64 has the space group P1 and 44 atoms in its cell.

Spins in CrCuO4 are parallel (ferromagnetic), as relaxed, which need not be the lowest order; in LiCr3O8 are parallel (ferromagnetic), as relaxed, which need not be the lowest order. No phase here has a Hubbard U.

For reference, Li2Cr2O7, CrCuO4, Na2Cr2O7, Li2CrO4 and LiCr3O8 are relaxed in the same way and put through the same calculation. They made up the lowest mixture of competing phases at 0 K in the learned potential of the structure search. DFT may favour another mixture, so a sample that split could hold other phases, with other spectra.

### NaLi6Cr8CuO28, polymorph S64

Within 0.02 Å its space group is P1, and its cell of 44 atoms has these vectors in Å, which fix x, y and z: a₁ = (7.3586, -0.0210, -0.0393); a₂ = (-0.0433, 8.2821, 0.0016); a₃ = (-0.1766, -4.0647, 9.2419). Each atom's number in VASP's tables for this cell (a supercell has its own), its site and its fractional coordinates are:

(This output is printed above, under “Field gradients at the nuclei of NaLi6Cr8CuO28, polymorph S64”.)

(This table is printed above, under “Field gradients at the nuclei of NaLi6Cr8CuO28, polymorph S64”.)

The ground state in r²SCAN, on a 3×3×3 mesh, where the highest filled level is at 1.1824 and the lowest empty one at 2.1521 eV. Its core levels, by atom, are:

```
       N       E                     dE             d eps       ncg     rms          rms(c)
DAV:  24    -0.415829944405E+03    0.29517E-05   -0.67873E-06  3480   0.325E-02
   1 F= -.41582994E+03 E0= -.41582994E+03  d E =-.223980E-19

the core state eigenenergies are
   1-  1s    -46.3159
   2-  1s    -46.3622
   3-  1s    -46.4418
   4-  1s    -46.4257
   5-  1s    -46.3901
   6-  1s    -46.4869
   7-  1s   -517.8093
   8-  1s   -517.5810
   9-  1s   -517.5491
  10-  1s   -517.7676
  11-  1s   -518.1138
  12-  1s   -517.8342
  13-  1s   -517.6424
  14-  1s   -517.6204
  15-  1s   -517.5790
  16-  1s   -518.1341
  17-  1s   -517.7972
  18-  1s   -517.6041
  19-  1s   -517.6743
  20-  1s   -517.8096
  21-  1s   -517.7173
  22-  1s   -517.6226
  23-  1s   -517.8566
  24-  1s   -517.8016
  25-  1s   -518.0833
  26-  1s   -517.6047
  27-  1s   -517.6120
  28-  1s   -517.6236
  29-  1s   -517.8456
  30-  1s   -518.1182
  31-  1s   -517.9510
  32-  1s   -517.9353
  33-  1s   -517.6765
  34-  1s   -517.8030
  35-  1s  -1044.3579  2s    -53.6128
  36-  1s  -5929.0686  2s   -682.7534  2p   -576.9762
  37-  1s  -5928.9960  2s   -682.6343  2p   -576.8602
  38-  1s  -5929.0287  2s   -682.6870  2p   -576.9114
  39-  1s  -5929.1190  2s   -682.8059  2p   -577.0284
  40-  1s  -5929.0872  2s   -682.7500  2p   -576.9742
  41-  1s  -5929.1215  2s   -682.8109  2p   -577.0333
  42-  1s  -5929.0918  2s   -682.7530  2p   -576.9774
  43-  1s  -5929.0926  2s   -682.7517  2p   -576.9761
  44-  1s  -8907.4592  2s  -1077.8208  2p   -933.4702  3s   -118.0417  3p    -74.6553
```

The ground state in LAK, on a 3×3×3 mesh, where the highest filled level is at 1.3566 and the lowest empty one at 2.3027 eV. Its core levels, by atom, are:

```
       N       E                     dE             d eps       ncg     rms          rms(c)
DAV:  58    -0.240725956158E+03   -0.65537E-05   -0.11750E-05  3048   0.378E-02
   1 F= -.24072596E+03 E0= -.24072596E+03  d E =-.169664E-20

the core state eigenenergies are
   1-  1s    -46.0480
   2-  1s    -46.0924
   3-  1s    -46.1773
   4-  1s    -46.1619
   5-  1s    -46.1235
   6-  1s    -46.2188
   7-  1s   -518.4718
   8-  1s   -518.2347
   9-  1s   -518.2008
  10-  1s   -518.4291
  11-  1s   -518.7438
  12-  1s   -518.4437
  13-  1s   -518.2870
  14-  1s   -518.2720
  15-  1s   -518.2252
  16-  1s   -518.7595
  17-  1s   -518.4575
  18-  1s   -518.2566
  19-  1s   -518.3249
  20-  1s   -518.4661
  21-  1s   -518.3749
  22-  1s   -518.2665
  23-  1s   -518.4760
  24-  1s   -518.4515
  25-  1s   -518.7059
  26-  1s   -518.2558
  27-  1s   -518.2685
  28-  1s   -518.2775
  29-  1s   -518.4645
  30-  1s   -518.7328
  31-  1s   -518.5677
  32-  1s   -518.5498
  33-  1s   -518.3219
  34-  1s   -518.4554
  35-  1s  -1045.9497  2s    -55.1611
  36-  1s  -5938.4474  2s   -687.0993  2p   -581.8352
  37-  1s  -5938.3538  2s   -686.9609  2p   -581.6990
  38-  1s  -5938.3977  2s   -687.0244  2p   -581.7614
  39-  1s  -5938.4922  2s   -687.1458  2p   -581.8815
  40-  1s  -5938.4617  2s   -687.0935  2p   -581.8303
  41-  1s  -5938.5009  2s   -687.1573  2p   -581.8929
  42-  1s  -5938.4710  2s   -687.1001  2p   -581.8373
  43-  1s  -5938.4635  2s   -687.0912  2p   -581.8282
  44-  1s  -8918.6113  2s  -1082.9539  2p   -939.3166  3s   -120.5118  3p    -76.7478
```

A level's depth is the highest filled level less its own energy:

| Site | Shell | Depth in r²SCAN (eV) | Depth in LAK (eV) |
| --- | --- | --- | --- |
| Li1 | 1s | 47.498 | 47.405 |
| Li2 | 1s | 47.545 | 47.449 |
| Li3 | 1s | 47.624 | 47.534 |
| Li4 | 1s | 47.608 | 47.519 |
| Li5 | 1s | 47.572 | 47.480 |
| Li6 | 1s | 47.669 | 47.575 |
| O1 | 1s | 518.992 | 519.828 |
| O2 | 1s | 518.763 | 519.591 |
| O3 | 1s | 518.731 | 519.557 |
| O4 | 1s | 518.950 | 519.786 |
| O5 | 1s | 519.296 | 520.100 |
| O6 | 1s | 519.017 | 519.800 |
| O7 | 1s | 518.825 | 519.644 |
| O8 | 1s | 518.803 | 519.629 |
| O9 | 1s | 518.761 | 519.582 |
| O10 | 1s | 519.317 | 520.116 |
| O11 | 1s | 518.980 | 519.814 |
| O12 | 1s | 518.787 | 519.613 |
| O13 | 1s | 518.857 | 519.681 |
| O14 | 1s | 518.992 | 519.823 |
| O15 | 1s | 518.900 | 519.731 |
| O16 | 1s | 518.805 | 519.623 |
| O17 | 1s | 519.039 | 519.833 |
| O18 | 1s | 518.984 | 519.808 |
| O19 | 1s | 519.266 | 520.062 |
| O20 | 1s | 518.787 | 519.612 |
| O21 | 1s | 518.794 | 519.625 |
| O22 | 1s | 518.806 | 519.634 |
| O23 | 1s | 519.028 | 519.821 |
| O24 | 1s | 519.301 | 520.089 |
| O25 | 1s | 519.133 | 519.924 |
| O26 | 1s | 519.118 | 519.906 |
| O27 | 1s | 518.859 | 519.678 |
| O28 | 1s | 518.985 | 519.812 |
| Na1 | 1s | 1045.540 | 1047.306 |
| Cr1 | 2p | 578.159 | 583.192 |
| Cr2 | 2p | 578.043 | 583.056 |
| Cr3 | 2p | 578.094 | 583.118 |
| Cr4 | 2p | 578.211 | 583.238 |
| Cr5 | 2p | 578.157 | 583.187 |
| Cr6 | 2p | 578.216 | 583.250 |
| Cr7 | 2p | 578.160 | 583.194 |
| Cr8 | 2p | 578.159 | 583.185 |
| Cu1 | 2p | 934.653 | 940.673 |

Its holes are made in a supercell of 88 atoms, in which a hole's images lie at least 10.2 Å away. The electron leaves the cell, whose charge a uniform background cancels.

The charge's images are screened by the electrons' permittivity, which r²SCAN gives, for independent particles and at zero frequency, as:

```
  frequency dependent      REAL DIELECTRIC FUNCTION (independent particle, no local field effects) density-density
     E(ev)        X           Y           Z
  ------------------------------------------------
    0.000000    5.307699    6.458099    6.775786
```

Only the diagonal is shown and used.

With it, Ewald's sum for a point charge in this supercell gives 0.320 eV, which the images have taken off the hole's energy and is added back.

A hole in Li1's 1s shell, on a 3×2×2 mesh. The settings with the hole are below, and then the last cycles without it and with it.

```
ENCUT = 450
LREAL = Auto
NBANDS = 296
ISMEAR = 0
SIGMA = 0.03
METAGGA = R2SCAN
ICORELEVEL = 2
CLNT = 1
CLN = 1
CLL = 0
CLZ = 1
NELECT = 564.0

       N       E                     dE             d eps       ncg     rms          rms(c)
DAV:  49    -0.799624478400E+03    0.31323E-04   -0.11073E-03  5780   0.794E-02    0.122E-01
DAV:  50    -0.799624474695E+03    0.37055E-05   -0.93940E-05  3070   0.263E-02
   1 F= -.79962447E+03 E0= -.79962447E+03  d E =-.262560E-31
the core state eigenenergies are
   1-  1s    -46.4455

       N       E                     dE             d eps       ncg     rms          rms(c)
DAV:  20    -0.793697814768E+03    0.13374E-03   -0.38060E-03  4500   0.981E-02    0.402E-02
DAV:  21    -0.793697874953E+03   -0.60185E-04   -0.30332E-04  3910   0.358E-02
   1 F= -.79369787E+03 E0= -.79369787E+03  d E =-.958519E-35
```

VASP's list of core levels for the supercell without the hole has it at -46.4455 eV. So the hole adds (-793.698) − (-799.624) + (-46.446) + 0.320 = -40.199 eV to the level's depth.

A hole in Li6's 1s shell, on a 3×2×2 mesh. The settings with the hole are below, and then the last cycles without it and with it.

```
ENCUT = 450
LREAL = Auto
NBANDS = 296
ISMEAR = 0
SIGMA = 0.03
METAGGA = R2SCAN
ICORELEVEL = 2
CLNT = 1
CLN = 1
CLL = 0
CLZ = 1
NELECT = 564.0

       N       E                     dE             d eps       ncg     rms          rms(c)
DAV:  23    -0.799625544132E+03   -0.84745E-04   -0.15296E-03  6190   0.123E-01    0.105E-01
DAV:  24    -0.799625555421E+03   -0.11289E-04   -0.66021E-04  3270   0.161E-01
   1 F= -.79962556E+03 E0= -.79962556E+03  d E =-.133455E-10
the core state eigenenergies are
   1-  1s    -46.6129

       N       E                     dE             d eps       ncg     rms          rms(c)
DAV:  16    -0.793483064651E+03   -0.31502E-04   -0.15345E-03  5660   0.797E-02    0.153E-01
DAV:  17    -0.793483069775E+03   -0.51234E-05   -0.38638E-04  3980   0.809E-02
   1 F= -.79348307E+03 E0= -.79348307E+03  d E =-.125905E-24
```

VASP's list of core levels for the supercell without the hole has it at -46.6129 eV. So the hole adds (-793.483) − (-799.626) + (-46.613) + 0.320 = -40.151 eV to the level's depth.

A hole in O1's 1s shell, on a 3×2×2 mesh. The settings with the hole are below, and then the last cycles without it and with it.

```
ENCUT = 450
LREAL = Auto
NBANDS = 296
ISMEAR = 0
SIGMA = 0.03
METAGGA = R2SCAN
ICORELEVEL = 2
CLNT = 2
CLN = 1
CLL = 0
CLZ = 1
NELECT = 564.0

       N       E                     dE             d eps       ncg     rms          rms(c)
DAV:   4    -0.799665098505E+03   -0.11487E-04   -0.11596E-04  2940   0.314E-02    0.101E-01
DAV:   5    -0.799665118392E+03   -0.19887E-04   -0.18897E-04  3410   0.297E-02
   1 F= -.79966512E+03 E0= -.79966512E+03  d E =-.761208E-31
the core state eigenenergies are
  13-  1s   -518.0584

       N       E                     dE             d eps       ncg     rms          rms(c)
DAV:  22    -0.927962491860E+03    0.22038E-03   -0.47536E-04  3400   0.721E-02    0.261E-01
DAV:  23    -0.927962447418E+03    0.44442E-04   -0.19344E-04  3080   0.415E-02
   1 F= -.92796245E+03 E0= -.92796244E+03  d E =-.563475E-05
```

VASP's list of core levels for the supercell without the hole has it at -518.0584 eV. So the hole adds (-927.962) − (-799.665) + (-518.058) + 0.320 = -646.036 eV to the level's depth.

A hole in O2's 1s shell, on a 3×2×2 mesh. The hole pulls an empty level down to the valence top or below it, and the gap, which is negative if an empty level of one spin lies under a filled one of the other, goes from 0.94 to 0.07 eV. Electrons flow into that level, and the charge may spread. The settings with the hole are below, and then the last cycles without it and with it.

```
ENCUT = 450
LREAL = Auto
NBANDS = 296
ISMEAR = 0
SIGMA = 0.03
METAGGA = R2SCAN
ICORELEVEL = 2
CLNT = 2
CLN = 1
CLL = 0
CLZ = 1
NELECT = 564.0

       N       E                     dE             d eps       ncg     rms          rms(c)
DAV:  33    -0.799661222798E+03    0.21058E-03   -0.97307E-04  5900   0.959E-02    0.194E-01
DAV:  34    -0.799661215329E+03    0.74688E-05   -0.12237E-04  2890   0.386E-02
   1 F= -.79966122E+03 E0= -.79966122E+03  d E =-.708191E-32
the core state eigenenergies are
  13-  1s   -517.8300

       N       E                     dE             d eps       ncg     rms          rms(c)
DAV:  38    -0.928033623937E+03    0.59258E-03   -0.19610E-03  6230   0.107E-01    0.441E-01
DAV:  39    -0.928033563696E+03    0.60242E-04   -0.42709E-04  4210   0.572E-02
   1 F= -.92803356E+03 E0= -.92803157E+03  d E =-.399066E-02
```

VASP's list of core levels for the supercell without the hole has it at -517.8300 eV. So the hole adds (-928.032) − (-799.661) + (-517.830) + 0.320 = -645.881 eV to the level's depth.

A hole in O3's 1s shell, on a 3×2×2 mesh. The hole pulls an empty level down to the valence top or below it, and the gap, which is negative if an empty level of one spin lies under a filled one of the other, goes from 0.94 to 0.08 eV. Electrons flow into that level, and the charge may spread. The settings with the hole are below, and then the last cycles without it and with it.

```
ENCUT = 450
LREAL = Auto
NBANDS = 296
ISMEAR = 0
SIGMA = 0.03
METAGGA = R2SCAN
ICORELEVEL = 2
CLNT = 2
CLN = 1
CLL = 0
CLZ = 1
NELECT = 564.0

       N       E                     dE             d eps       ncg     rms          rms(c)
DAV:  25    -0.799656800136E+03    0.72426E-04   -0.94181E-04  5140   0.856E-02    0.476E-02
DAV:  26    -0.799656808213E+03   -0.80764E-05   -0.54644E-04  3790   0.124E-01
   1 F= -.79965681E+03 E0= -.79965681E+03  d E =-.322953E-35
the core state eigenenergies are
  13-  1s   -517.7940

       N       E                     dE             d eps       ncg     rms          rms(c)
DAV:   8    -0.927979444421E+03    0.20323E-03   -0.85957E-04  5110   0.829E-02    0.532E-01
DAV:   9    -0.927979436159E+03    0.82622E-05   -0.13199E-04  3120   0.364E-02
   1 F= -.92797944E+03 E0= -.92797791E+03  d E =-.304693E-02
```

VASP's list of core levels for the supercell without the hole has it at -517.7940 eV. So the hole adds (-927.978) − (-799.657) + (-517.794) + 0.320 = -645.795 eV to the level's depth.

A hole in O10's 1s shell, on a 3×2×2 mesh. The hole pulls an empty level down to the valence top or below it, and the gap, which is negative if an empty level of one spin lies under a filled one of the other, goes from 0.94 to 0.10 eV. Electrons flow into that level, and the charge may spread. The settings with the hole are below, and then the last cycles without it and with it.

```
ENCUT = 450
LREAL = Auto
NBANDS = 296
ISMEAR = 0
SIGMA = 0.03
METAGGA = R2SCAN
ICORELEVEL = 2
CLNT = 2
CLN = 1
CLL = 0
CLZ = 1
NELECT = 564.0

       N       E                     dE             d eps       ncg     rms          rms(c)
DAV: 112    -0.799646300767E+03    0.27811E-03   -0.14259E-03  6600   0.104E-01    0.164E-01
DAV: 113    -0.799646228384E+03    0.72384E-04   -0.65228E-04  5530   0.829E-02
   1 F= -.79964623E+03 E0= -.79964623E+03  d E =-.253229E-31
the core state eigenenergies are
  13-  1s   -518.4102

       N       E                     dE             d eps       ncg     rms          rms(c)
DAV:  22    -0.927230838192E+03   -0.92501E-04   -0.15158E-03  6170   0.988E-02    0.354E-01
DAV:  23    -0.927230834194E+03    0.39981E-05   -0.43942E-04  3610   0.853E-02
   1 F= -.92723083E+03 E0= -.92723036E+03  d E =-.942174E-03
```

VASP's list of core levels for the supercell without the hole has it at -518.4102 eV. So the hole adds (-927.230) − (-799.646) + (-518.410) + 0.320 = -645.675 eV to the level's depth.

A hole in O15's 1s shell, on a 3×2×2 mesh. The hole pulls an empty level down to the valence top or below it, and the gap, which is negative if an empty level of one spin lies under a filled one of the other, goes from 0.95 to 0.06 eV. Electrons flow into that level, and the charge may spread. The settings with the hole are below, and then the last cycles without it and with it.

```
ENCUT = 450
LREAL = Auto
NBANDS = 296
ISMEAR = 0
SIGMA = 0.03
METAGGA = R2SCAN
ICORELEVEL = 2
CLNT = 2
CLN = 1
CLL = 0
CLZ = 1
NELECT = 564.0

       N       E                     dE             d eps       ncg     rms          rms(c)
DAV:  20    -0.799661879032E+03   -0.58147E-04   -0.49739E-03  7480   0.244E-01    0.169E-01
DAV:  21    -0.799661793908E+03    0.85124E-04   -0.85105E-04  5090   0.865E-02
   1 F= -.79966179E+03 E0= -.79966179E+03  d E =-.118994E-10
the core state eigenenergies are
  13-  1s   -517.9627

       N       E                     dE             d eps       ncg     rms          rms(c)
DAV:  22    -0.927892643972E+03   -0.28502E-03   -0.87713E-04  4970   0.778E-02    0.963E-01
DAV:  23    -0.927892598400E+03    0.45572E-04   -0.64072E-05  2880   0.261E-02
   1 F= -.92789260E+03 E0= -.92788829E+03  d E =-.861567E-02
```

VASP's list of core levels for the supercell without the hole has it at -517.9627 eV. So the hole adds (-927.888) − (-799.662) + (-517.963) + 0.320 = -645.869 eV to the level's depth.

A hole in O23's 1s shell, on a 3×2×2 mesh. The hole pulls an empty level down to the valence top or below it, and the gap, which is negative if an empty level of one spin lies under a filled one of the other, goes from 0.93 to 0.05 eV. Electrons flow into that level, and the charge may spread. The settings with the hole are below, and then the last cycles without it and with it.

```
ENCUT = 450
LREAL = Auto
NBANDS = 296
ISMEAR = 0
SIGMA = 0.03
METAGGA = R2SCAN
ICORELEVEL = 2
CLNT = 2
CLN = 1
CLL = 0
CLZ = 1
NELECT = 564.0

       N       E                     dE             d eps       ncg     rms          rms(c)
DAV:  50    -0.799651960476E+03    0.10015E-03   -0.13019E-04  2880   0.405E-02    0.441E-01
DAV:  51    -0.799651919885E+03    0.40591E-04   -0.10492E-04  3000   0.351E-02
   1 F= -.79965192E+03 E0= -.79965192E+03  d E =-.783833E-30
the core state eigenenergies are
  13-  1s   -518.0600

       N       E                     dE             d eps       ncg     rms          rms(c)
DAV: 125    -0.927664069879E+03    0.64833E-04   -0.15089E-03  5580   0.777E-02    0.197E+00
DAV: 126    -0.927664108273E+03   -0.38394E-04   -0.74623E-05  2880   0.284E-02
   1 F= -.92766411E+03 E0= -.92765977E+03  d E =-.868252E-02
```

VASP's list of core levels for the supercell without the hole has it at -518.0600 eV. So the hole adds (-927.660) − (-799.652) + (-518.060) + 0.320 = -645.748 eV to the level's depth.

A hole in O25's 1s shell, on a 3×2×2 mesh. The hole pulls an empty level down to the valence top or below it, and the gap, which is negative if an empty level of one spin lies under a filled one of the other, goes from 0.94 to 0.07 eV. Electrons flow into that level, and the charge may spread. The settings with the hole are below, and then the last cycles without it and with it.

```
ENCUT = 450
LREAL = Auto
NBANDS = 296
ISMEAR = 0
SIGMA = 0.03
METAGGA = R2SCAN
ICORELEVEL = 2
CLNT = 2
CLN = 1
CLL = 0
CLZ = 1
NELECT = 564.0

       N       E                     dE             d eps       ncg     rms          rms(c)
DAV:  27    -0.799649272963E+03   -0.12363E-04   -0.65892E-03  7420   0.292E-01    0.546E-01
DAV:  28    -0.799649202593E+03    0.70370E-04   -0.21798E-04  3040   0.706E-02
   1 F= -.79964920E+03 E0= -.79964920E+03  d E =-.317294E-30
the core state eigenenergies are
  13-  1s   -518.1784

       N       E                     dE             d eps       ncg     rms          rms(c)
DAV:  31    -0.927610091518E+03    0.30985E-03   -0.68858E-04  4850   0.668E-02    0.573E-01
DAV:  32    -0.927610017838E+03    0.73680E-04   -0.18824E-04  2890   0.363E-02
   1 F= -.92761002E+03 E0= -.92760701E+03  d E =-.602130E-02
```

VASP's list of core levels for the supercell without the hole has it at -518.1784 eV. So the hole adds (-927.607) − (-799.649) + (-518.178) + 0.320 = -645.816 eV to the level's depth.

A hole in Na1's 1s shell, on a 3×2×2 mesh. The settings with the hole are below, and then the last cycles without it and with it.

```
ENCUT = 450
LREAL = Auto
NBANDS = 299
ISMEAR = 0
SIGMA = 0.03
NELECT = 570.0
METAGGA = R2SCAN
ICORELEVEL = 2
CLNT = 3
CLN = 1
CLL = 0
CLZ = 1

       N       E                     dE             d eps       ncg     rms          rms(c)
DAV:  23    -0.799538499293E+03    0.65708E-03   -0.29088E-03  7710   0.181E-01    0.483E-01
DAV:  24    -0.799538582104E+03   -0.82812E-04   -0.37461E-04  3900   0.512E-02
   1 F= -.79953858E+03 E0= -.79953858E+03  d E =-.957396E-17
the core state eigenenergies are
  69-  1s  -1044.4726  2s    -53.7224

       N       E                     dE             d eps       ncg     rms          rms(c)
DAV:  19    -0.983818612842E+03    0.46493E-03   -0.12207E-03  6010   0.808E-02    0.670E-02
DAV:  20    -0.983818588008E+03    0.24834E-04   -0.14869E-04  2890   0.367E-02
   1 F= -.98381859E+03 E0= -.98381859E+03  d E =-.158009E-32
```

VASP's list of core levels for the supercell without the hole has it at -1044.4726 eV. So the hole adds (-983.819) − (-799.539) + (-1044.473) + 0.320 = -1228.433 eV to the level's depth.

A hole in Cr2's 2p shell, on a 3×2×2 mesh. The hole pulls an empty level down to the valence top or below it, and the gap, which is negative if an empty level of one spin lies under a filled one of the other, goes from 0.93 to 0.04 eV. Electrons flow into that level, and the charge may spread. The settings with the hole are below, and then the last cycles without it and with it.

```
ENCUT = 450
LREAL = Auto
NBANDS = 297
ISMEAR = 0
SIGMA = 0.03
NELECT = 566.0
METAGGA = R2SCAN
ICORELEVEL = 2
CLNT = 4
CLN = 2
CLL = 1
CLZ = 1

       N       E                     dE             d eps       ncg     rms          rms(c)
DAV:   5    -0.801571443553E+03   -0.16763E-03   -0.21998E-03  5744   0.242E-01    0.188E-01
DAV:   6    -0.801571355750E+03    0.87803E-04   -0.47013E-04  3792   0.103E-01
   1 F= -.80157136E+03 E0= -.80157136E+03  d E =-.186654E-32
the core state eigenenergies are
  71-  1s  -5929.0473  2s   -682.7113  2p   -576.9333

       N       E                     dE             d eps       ncg     rms          rms(c)
DAV:  27    -0.113616465438E+04   -0.10907E-02   -0.11215E-03  5552   0.150E-01    0.265E-01
DAV:  28    -0.113616465422E+04    0.16334E-06   -0.30461E-04  3288   0.866E-02
   1 F= -.11361647E+04 E0= -.11361576E+04  d E =-.140631E-01
```

VASP's list of core levels for the supercell without the hole has it at -576.9333 eV. So the hole adds (-1136.158) − (-801.571) + (-576.933) + 0.320 = -911.200 eV to the level's depth.

The hole in Cr6 gave nothing, since the electrons didn't settle.

A hole in Cu1's 2p shell, on a 3×2×2 mesh. The settings with the hole are below, and then the last cycles without it and with it.

```
ENCUT = 450
LREAL = Auto
NBANDS = 296
ISMEAR = 0
SIGMA = 0.03
METAGGA = R2SCAN
ICORELEVEL = 2
CLNT = 5
CLN = 2
CLL = 1
CLZ = 1
NELECT = 564.0

       N       E                     dE             d eps       ncg     rms          rms(c)
DAV:  21    -0.799699968715E+03    0.19744E-03   -0.10621E-03  4200   0.137E-01    0.501E-02
DAV:  22    -0.799699999036E+03   -0.30321E-04   -0.65570E-04  4464   0.632E-02
   1 F= -.79970000E+03 E0= -.79970000E+03  d E =-.109122E-41
the core state eigenenergies are
  87-  1s  -8907.6246  2s  -1077.9859  2p   -933.6355  3s   -118.1984  3p    -74.8113

       N       E                     dE             d eps       ncg     rms          rms(c)
DAV:  23    -0.106936039608E+04    0.10664E-03   -0.48400E-04  3504   0.944E-02    0.657E-02
DAV:  24    -0.106936037294E+04    0.23135E-04   -0.30373E-04  3368   0.776E-02
   1 F= -.10693604E+04 E0= -.10693604E+04  d E =-.139353E-22
```

VASP's list of core levels for the supercell without the hole has it at -933.6355 eV. So the hole adds (-1069.360) − (-799.700) + (-933.635) + 0.320 = -1202.976 eV to the level's depth.

| Site | Depth (eV) | Hole taken from | What it adds (eV) | Sum (eV) |
| --- | --- | --- | --- | --- |
| Li1 | 47.498 | Li1 | -40.199 | 7.299 |
| Li2 | 47.545 | Li1 | -40.199 | 7.345 |
| Li3 | 47.624 | Li6 | -40.151 | 7.474 |
| Li4 | 47.608 | Li6 | -40.151 | 7.457 |
| Li5 | 47.572 | Li1 | -40.199 | 7.373 |
| Li6 | 47.669 | Li6 | -40.151 | 7.519 |
| O1 | 518.992 | O1 | -646.036 | -127.044 |
| O2 | 518.763 | O2 | -645.881 | -127.117 |
| O3 | 518.731 | O3 | -645.795 | -127.064 |
| O4 | 518.950 | O15 | -645.869 | -126.919 |
| O5 | 519.296 | O10 | -645.675 | -126.378 |
| O6 | 519.017 | O23 | -645.748 | -126.731 |
| O7 | 518.825 | O3 | -645.795 | -126.971 |
| O8 | 518.803 | O2 | -645.881 | -127.078 |
| O9 | 518.761 | O3 | -645.795 | -127.034 |
| O10 | 519.317 | O10 | -645.675 | -126.358 |
| O11 | 518.980 | O15 | -645.869 | -126.890 |
| O12 | 518.787 | O3 | -645.795 | -127.009 |
| O13 | 518.857 | O2 | -645.881 | -127.024 |
| O14 | 518.992 | O15 | -645.869 | -126.877 |
| O15 | 518.900 | O15 | -645.869 | -126.970 |
| O16 | 518.805 | O3 | -645.795 | -126.990 |
| O17 | 519.039 | O23 | -645.748 | -126.709 |
| O18 | 518.984 | O15 | -645.869 | -126.885 |
| O19 | 519.266 | O10 | -645.675 | -126.409 |
| O20 | 518.787 | O3 | -645.795 | -127.008 |
| O21 | 518.794 | O2 | -645.881 | -127.086 |
| O22 | 518.806 | O3 | -645.795 | -126.989 |
| O23 | 519.028 | O23 | -645.748 | -126.720 |
| O24 | 519.301 | O10 | -645.675 | -126.374 |
| O25 | 519.133 | O25 | -645.816 | -126.683 |
| O26 | 519.118 | O23 | -645.748 | -126.630 |
| O27 | 518.859 | O3 | -645.795 | -126.936 |
| O28 | 518.985 | O15 | -645.869 | -126.884 |
| Na1 | 1045.540 | Na1 | -1228.433 | -182.893 |
| Cr1 | 578.159 | Cr2 | -911.200 | -333.041 |
| Cr2 | 578.043 | Cr2 | -911.200 | -333.157 |
| Cr3 | 578.094 | Cr2 | -911.200 | -333.106 |
| Cr4 | 578.211 | Cr2 | -911.200 | -332.989 |
| Cr5 | 578.157 | Cr2 | -911.200 | -333.043 |
| Cr6 | 578.216 | Cr2 | -911.200 | -332.984 |
| Cr7 | 578.160 | Cr2 | -911.200 | -333.040 |
| Cr8 | 578.159 | Cr2 | -911.200 | -333.041 |
| Cu1 | 934.653 | Cu1 | -1202.976 | -268.323 |

### Li2Cr2O7, a competing phase

Within 0.02 Å its space group is P21/c, and its cell of 44 atoms has these vectors in Å, which fix x, y and z: a₁ = (6.5456, 0.0000, -0.0142); a₂ = (0.0000, 8.2213, 0.0000); a₃ = (-1.6387, 0.0000, 9.1706). Each atom's number in VASP's tables for this cell (a supercell has its own), its site and its fractional coordinates are:

(This output is printed above, under “Field gradients at the nuclei of NaLi6Cr8CuO28, polymorph S64”.)

(This table is printed above, under “Field gradients at the nuclei of NaLi6Cr8CuO28, polymorph S64”.)

The ground state in r²SCAN, on a 4×3×3 mesh, where the highest filled level is at 0.2028 and the lowest empty one at 2.9284 eV. Its core levels, by atom, are:

```
       N       E                     dE             d eps       ncg     rms          rms(c)
DAV:  11    -0.408672443117E+03    0.80898E-05   -0.26566E-05  4960   0.504E-02
   1 F= -.40867244E+03 E0= -.40867244E+03  d E =-.270689E-60

the core state eigenenergies are
   1-  1s    -45.6357
   2-  1s    -45.6357
   3-  1s    -45.9878
   4-  1s    -45.9878
   5-  1s    -45.9877
   6-  1s    -45.9877
   7-  1s    -45.6359
   8-  1s    -45.6359
   9-  1s   -517.0774
  10-  1s   -516.9236
  11-  1s   -517.1702
  12-  1s   -517.0774
  13-  1s   -516.9236
  14-  1s   -517.1702
  15-  1s   -517.1482
  16-  1s   -517.1175
  17-  1s   -517.4743
  18-  1s   -516.9644
  19-  1s   -517.1482
  20-  1s   -517.1175
  21-  1s   -517.4743
  22-  1s   -516.9644
  23-  1s   -516.9644
  24-  1s   -517.4743
  25-  1s   -517.1175
  26-  1s   -517.1482
  27-  1s   -516.9644
  28-  1s   -517.4743
  29-  1s   -517.1175
  30-  1s   -517.1482
  31-  1s   -517.1702
  32-  1s   -516.9236
  33-  1s   -517.0774
  34-  1s   -517.1702
  35-  1s   -516.9236
  36-  1s   -517.0774
  37-  1s  -5928.4935  2s   -682.1597  2p   -576.3838
  38-  1s  -5928.4935  2s   -682.1597  2p   -576.3838
  39-  1s  -5928.3580  2s   -682.0205  2p   -576.2449
  40-  1s  -5928.3580  2s   -682.0205  2p   -576.2449
  41-  1s  -5928.3580  2s   -682.0205  2p   -576.2449
  42-  1s  -5928.3580  2s   -682.0205  2p   -576.2449
  43-  1s  -5928.4935  2s   -682.1597  2p   -576.3838
  44-  1s  -5928.4935  2s   -682.1597  2p   -576.3838
```

The ground state in LAK, on a 4×3×3 mesh, where the highest filled level is at 0.2806 and the lowest empty one at 3.1052 eV. Its core levels, by atom, are:

```
       N       E                     dE             d eps       ncg     rms          rms(c)
DAV:  13    -0.258319567044E+03    0.22854E-05   -0.82205E-06  4104   0.357E-02
   1 F= -.25831957E+03 E0= -.25831957E+03  d E =-.317943E-13

the core state eigenenergies are
   1-  1s    -45.3886
   2-  1s    -45.3886
   3-  1s    -45.7199
   4-  1s    -45.7199
   5-  1s    -45.7199
   6-  1s    -45.7199
   7-  1s    -45.3886
   8-  1s    -45.3886
   9-  1s   -517.6971
  10-  1s   -517.5386
  11-  1s   -517.7825
  12-  1s   -517.6971
  13-  1s   -517.5386
  14-  1s   -517.7825
  15-  1s   -517.7675
  16-  1s   -517.7312
  17-  1s   -518.0612
  18-  1s   -517.5828
  19-  1s   -517.7675
  20-  1s   -517.7312
  21-  1s   -518.0612
  22-  1s   -517.5828
  23-  1s   -517.5828
  24-  1s   -518.0612
  25-  1s   -517.7312
  26-  1s   -517.7675
  27-  1s   -517.5828
  28-  1s   -518.0612
  29-  1s   -517.7312
  30-  1s   -517.7675
  31-  1s   -517.7825
  32-  1s   -517.5386
  33-  1s   -517.6971
  34-  1s   -517.7825
  35-  1s   -517.5386
  36-  1s   -517.6971
  37-  1s  -5937.8440  2s   -686.4763  2p   -581.2133
  38-  1s  -5937.8440  2s   -686.4763  2p   -581.2133
  39-  1s  -5937.7047  2s   -686.3348  2p   -581.0718
  40-  1s  -5937.7047  2s   -686.3348  2p   -581.0718
  41-  1s  -5937.7047  2s   -686.3348  2p   -581.0718
  42-  1s  -5937.7047  2s   -686.3348  2p   -581.0718
  43-  1s  -5937.8440  2s   -686.4763  2p   -581.2133
  44-  1s  -5937.8440  2s   -686.4763  2p   -581.2133
```

A level's depth is the highest filled level less its own energy:

| Site | Shell | Depth in r²SCAN (eV) | Depth in LAK (eV) |
| --- | --- | --- | --- |
| Li1 | 1s | 45.839 | 45.669 |
| Li2 | 1s | 46.191 | 46.001 |
| O1 | 1s | 517.280 | 517.978 |
| O2 | 1s | 517.126 | 517.819 |
| O3 | 1s | 517.373 | 518.063 |
| O4 | 1s | 517.351 | 518.048 |
| O5 | 1s | 517.320 | 518.012 |
| O6 | 1s | 517.677 | 518.342 |
| O7 | 1s | 517.167 | 517.863 |
| Cr1 | 2p | 576.587 | 581.494 |
| Cr2 | 2p | 576.448 | 581.352 |

Its holes are made in a supercell of 88 atoms, in which a hole's images lie at least 10.4 Å away. The electron leaves the cell, whose charge a uniform background cancels.

The charge's images are screened by the electrons' permittivity, which r²SCAN gives, for independent particles and at zero frequency, as:

```
  frequency dependent      REAL DIELECTRIC FUNCTION (independent particle, no local field effects) density-density
     E(ev)        X           Y           Z          XY          YZ          ZX
  --------------------------------------------------------------------------------------------------------------
    0.000000    5.286769    5.497496    5.343251    0.000000    0.000000    0.169061
```

With it, Ewald's sum for a point charge in this supercell gives 0.387 eV, which the images have taken off the hole's energy and is added back.

A hole in Li1's 1s shell, on a 2×2×2 mesh. The settings with the hole are below, and then the last cycles without it and with it.

```
ENCUT = 450
LREAL = Auto
NBANDS = 286
ISMEAR = 0
SIGMA = 0.03
METAGGA = R2SCAN
ICORELEVEL = 2
CLNT = 1
CLN = 1
CLL = 0
CLZ = 1
NELECT = 544.0

       N       E                     dE             d eps       ncg     rms          rms(c)
DAV:  18    -0.785089896592E+03    0.52400E-03   -0.13014E-03  5704   0.879E-02    0.125E-01
DAV:  19    -0.785089819664E+03    0.76928E-04   -0.17598E-04  2928   0.362E-02
   1 F= -.78508982E+03 E0= -.78508982E+03  d E =-.267107E-25
the core state eigenenergies are
   1-  1s    -45.6978

       N       E                     dE             d eps       ncg     rms          rms(c)
DAV:  17    -0.779924677075E+03    0.30052E-03   -0.24008E-03  4288   0.830E-02    0.646E-02
DAV:  18    -0.779924690484E+03   -0.13409E-04   -0.45177E-04  4032   0.416E-02
   1 F= -.77992469E+03 E0= -.77992469E+03  d E =-.602842E-19
```

VASP's list of core levels for the supercell without the hole has it at -45.6978 eV. So the hole adds (-779.925) − (-785.090) + (-45.698) + 0.387 = -40.146 eV to the level's depth.

A hole in Li2's 1s shell, on a 2×2×2 mesh. The settings with the hole are below, and then the last cycles without it and with it.

```
ENCUT = 450
LREAL = Auto
NBANDS = 286
ISMEAR = 0
SIGMA = 0.03
METAGGA = R2SCAN
ICORELEVEL = 2
CLNT = 1
CLN = 1
CLL = 0
CLZ = 1
NELECT = 544.0

       N       E                     dE             d eps       ncg     rms          rms(c)
DAV:  19    -0.785092375347E+03    0.17852E-03   -0.22897E-04  2992   0.416E-02    0.612E-02
DAV:  20    -0.785092373912E+03    0.14353E-05   -0.10496E-04  2688   0.276E-02
   1 F= -.78509237E+03 E0= -.78509237E+03  d E =-.196317E-25
the core state eigenenergies are
   1-  1s    -46.0472

       N       E                     dE             d eps       ncg     rms          rms(c)
DAV:  16    -0.779435992016E+03    0.44057E-03   -0.38341E-03  4240   0.105E-01    0.661E-02
DAV:  17    -0.779435955520E+03    0.36496E-04   -0.83130E-04  4264   0.567E-02
   1 F= -.77943596E+03 E0= -.77943596E+03  d E =-.100140E-31
```

VASP's list of core levels for the supercell without the hole has it at -46.0472 eV. So the hole adds (-779.436) − (-785.092) + (-46.047) + 0.387 = -40.004 eV to the level's depth.

A hole in O2's 1s shell, on a 2×2×2 mesh. The settings with the hole are below, and then the last cycles without it and with it.

```
ENCUT = 450
LREAL = Auto
NBANDS = 286
ISMEAR = 0
SIGMA = 0.03
METAGGA = R2SCAN
ICORELEVEL = 2
CLNT = 2
CLN = 1
CLL = 0
CLZ = 1
NELECT = 544.0

       N       E                     dE             d eps       ncg     rms          rms(c)
DAV:  21    -0.785122468348E+03    0.93023E-04   -0.19755E-04  2880   0.393E-02    0.345E-02
DAV:  22    -0.785122459869E+03    0.84791E-05   -0.53718E-05  2688   0.287E-02
   1 F= -.78512246E+03 E0= -.78512246E+03  d E =-.114021E-25
the core state eigenenergies are
  17-  1s   -517.0974

       N       E                     dE             d eps       ncg     rms          rms(c)
DAV:  15    -0.913986187549E+03    0.91240E-04   -0.19463E-03  5808   0.100E-01    0.111E-01
DAV:  16    -0.913986140649E+03    0.46900E-04   -0.50821E-04  4032   0.620E-02
   1 F= -.91398614E+03 E0= -.91398614E+03  d E =-.501881E-14
```

VASP's list of core levels for the supercell without the hole has it at -517.0974 eV. So the hole adds (-913.986) − (-785.122) + (-517.097) + 0.387 = -645.574 eV to the level's depth.

A hole in O5's 1s shell, on a 2×2×2 mesh. The settings with the hole are below, and then the last cycles without it and with it.

```
ENCUT = 450
LREAL = Auto
NBANDS = 286
ISMEAR = 0
SIGMA = 0.03
METAGGA = R2SCAN
ICORELEVEL = 2
CLNT = 2
CLN = 1
CLL = 0
CLZ = 1
NELECT = 544.0

       N       E                     dE             d eps       ncg     rms          rms(c)
DAV:   4    -0.785130132678E+03   -0.66720E-05   -0.30027E-05  2688   0.185E-02    0.154E-02
DAV:   5    -0.785130134278E+03   -0.15998E-05   -0.15334E-05  2680   0.110E-02
   1 F= -.78513013E+03 E0= -.78513013E+03  d E =-.929726E-26
the core state eigenenergies are
  17-  1s   -517.2876

       N       E                     dE             d eps       ncg     rms          rms(c)
DAV:  15    -0.913868764358E+03    0.26721E-04   -0.15107E-03  5624   0.101E-01    0.120E-01
DAV:  16    -0.913868707992E+03    0.56366E-04   -0.61010E-04  4232   0.758E-02
   1 F= -.91386871E+03 E0= -.91386871E+03  d E =-.105869E-12
```

VASP's list of core levels for the supercell without the hole has it at -517.2876 eV. So the hole adds (-913.869) − (-785.130) + (-517.288) + 0.387 = -645.639 eV to the level's depth.

A hole in O6's 1s shell, on a 2×2×2 mesh. The settings with the hole are below, and then the last cycles without it and with it.

```
ENCUT = 450
LREAL = Auto
NBANDS = 286
ISMEAR = 0
SIGMA = 0.03
METAGGA = R2SCAN
ICORELEVEL = 2
CLNT = 2
CLN = 1
CLL = 0
CLZ = 1
NELECT = 544.0

       N       E                     dE             d eps       ncg     rms          rms(c)
DAV:  23    -0.785110752559E+03    0.31470E-03   -0.85618E-04  4992   0.676E-02    0.110E-01
DAV:  24    -0.785110675522E+03    0.77037E-04   -0.20543E-04  2752   0.409E-02
   1 F= -.78511068E+03 E0= -.78511068E+03  d E =-.956727E-26
the core state eigenenergies are
  17-  1s   -517.6639

       N       E                     dE             d eps       ncg     rms          rms(c)
DAV:  15    -0.913325500510E+03    0.10617E-03   -0.10784E-03  5448   0.789E-02    0.133E-01
DAV:  16    -0.913325416801E+03    0.83710E-04   -0.44642E-04  3656   0.652E-02
   1 F= -.91332542E+03 E0= -.91332542E+03  d E =-.219771E-20
```

VASP's list of core levels for the supercell without the hole has it at -517.6639 eV. So the hole adds (-913.325) − (-785.111) + (-517.664) + 0.387 = -645.492 eV to the level's depth.

A hole in Cr1's 2p shell, on a 2×2×2 mesh. The settings with the hole are below, and then the last cycles without it and with it.

```
ENCUT = 450
LREAL = Auto
NBANDS = 287
ISMEAR = 0
SIGMA = 0.03
NELECT = 546.0
METAGGA = R2SCAN
ICORELEVEL = 2
CLNT = 3
CLN = 2
CLL = 1
CLZ = 1

       N       E                     dE             d eps       ncg     rms          rms(c)
DAV:  23    -0.787043299170E+03    0.38419E-03   -0.12034E-03  5584   0.949E-02    0.968E-02
DAV:  24    -0.787043215748E+03    0.83423E-04   -0.11371E-04  2712   0.585E-02
   1 F= -.78704322E+03 E0= -.78704322E+03  d E =-.816327E-16
the core state eigenenergies are
  73-  1s  -5928.4637  2s   -682.1536  2p   -576.3740

       N       E                     dE             d eps       ncg     rms          rms(c)
DAV:  18    -0.112151680055E+04    0.33068E-03   -0.15530E-03  6984   0.235E-01    0.851E-02
DAV:  19    -0.112151676753E+04    0.33025E-04   -0.81058E-04  5312   0.804E-02
   1 F= -.11215168E+04 E0= -.11215168E+04  d E =-.117722E-10
```

VASP's list of core levels for the supercell without the hole has it at -576.3740 eV. So the hole adds (-1121.517) − (-787.043) + (-576.374) + 0.387 = -910.461 eV to the level's depth.

A hole in Cr2's 2p shell, on a 2×2×2 mesh. The settings with the hole are below, and then the last cycles without it and with it.

```
ENCUT = 450
LREAL = Auto
NBANDS = 287
ISMEAR = 0
SIGMA = 0.03
NELECT = 546.0
METAGGA = R2SCAN
ICORELEVEL = 2
CLNT = 3
CLN = 2
CLL = 1
CLZ = 1

       N       E                     dE             d eps       ncg     rms          rms(c)
DAV:  25    -0.787046573726E+03   -0.13413E-03   -0.38416E-03  7272   0.155E-01    0.338E-01
DAV:  26    -0.787046540353E+03    0.33373E-04   -0.67973E-04  5056   0.118E-01
   1 F= -.78704654E+03 E0= -.78704654E+03  d E =-.487091E-15
the core state eigenenergies are
  73-  1s  -5928.3142  2s   -682.0000  2p   -576.2206

       N       E                     dE             d eps       ncg     rms          rms(c)
DAV:  20    -0.112161911169E+04   -0.43672E-04   -0.19440E-03  6600   0.136E-01    0.108E-01
DAV:  21    -0.112161904112E+04    0.70561E-04   -0.18729E-04  3112   0.718E-02
   1 F= -.11216190E+04 E0= -.11216190E+04  d E =-.831159E-13
```

VASP's list of core levels for the supercell without the hole has it at -576.2206 eV. So the hole adds (-1121.619) − (-787.047) + (-576.221) + 0.387 = -910.406 eV to the level's depth.

| Site | Depth (eV) | Hole taken from | What it adds (eV) | Sum (eV) |
| --- | --- | --- | --- | --- |
| Li1 | 45.839 | Li1 | -40.146 | 5.693 |
| Li2 | 46.191 | Li2 | -40.004 | 6.187 |
| O1 | 517.280 | O2 | -645.574 | -128.294 |
| O2 | 517.126 | O2 | -645.574 | -128.448 |
| O3 | 517.373 | O2 | -645.574 | -128.201 |
| O4 | 517.351 | O2 | -645.574 | -128.223 |
| O5 | 517.320 | O5 | -645.639 | -128.319 |
| O6 | 517.677 | O6 | -645.492 | -127.815 |
| O7 | 517.167 | O2 | -645.574 | -128.407 |
| Cr1 | 576.587 | Cr1 | -910.461 | -333.874 |
| Cr2 | 576.448 | Cr2 | -910.406 | -333.959 |

### CrCuO4, a competing phase

Within 0.02 Å its space group is Cmcm, and its cell of 12 atoms has these vectors in Å, which fix x, y and z: a₁ = (2.7097, -4.3117, 0.0000); a₂ = (2.7097, 4.3117, 0.0000); a₃ = (0.0000, 0.0000, 5.8413). Each atom's number in VASP's tables for this cell (a supercell has its own), its site and its fractional coordinates are:

(This output is printed above, under “Field gradients at the nuclei of NaLi6Cr8CuO28, polymorph S64”.)

(This table is printed above, under “Field gradients at the nuclei of NaLi6Cr8CuO28, polymorph S64”.)

The ground state in r²SCAN, on a 5×5×4 mesh, where the highest filled level is at 2.9597 and the lowest empty one at 3.4478 eV. Its core levels, by atom, are:

```
       N       E                     dE             d eps       ncg     rms          rms(c)
DAV:  22    -0.120746631230E+03   -0.10853E-05   -0.60954E-06  5696   0.355E-02
   1 F= -.12074663E+03 E0= -.12074663E+03  d E =-.258491E-27  mag=     2.0000

the core state eigenenergies are
   1-  1s   -515.9534
   2-  1s   -515.9534
   3-  1s   -515.9534
   4-  1s   -515.9534
   5-  1s   -516.0124
   6-  1s   -516.0124
   7-  1s   -516.0124
   8-  1s   -516.0124
   9-  1s  -5926.9335  2s   -680.5636  2p   -574.7899
  10-  1s  -5926.9335  2s   -680.5636  2p   -574.7899
  11-  1s  -8907.3057  2s  -1077.6909  2p   -933.3421  3s   -117.5732  3p    -74.1529
  12-  1s  -8907.3057  2s  -1077.6909  2p   -933.3421  3s   -117.5732  3p    -74.1529
```

The ground state in LAK, on a 5×5×4 mesh, where the highest filled level is at 3.1542 and the lowest empty one at 3.8923 eV. Its core levels, by atom, are:

```
       N       E                     dE             d eps       ncg     rms          rms(c)
DAV:  21    -0.382622590253E+02    0.22219E-05   -0.18355E-06  4728   0.584E-02
   1 F= -.38262259E+02 E0= -.38262259E+02  d E =-.839014E-36  mag=     2.0000

the core state eigenenergies are
   1-  1s   -516.3861
   2-  1s   -516.3861
   3-  1s   -516.3861
   4-  1s   -516.3861
   5-  1s   -516.5250
   6-  1s   -516.5250
   7-  1s   -516.5250
   8-  1s   -516.5250
   9-  1s  -5936.2148  2s   -684.8182  2p   -579.5565
  10-  1s  -5936.2148  2s   -684.8182  2p   -579.5565
  11-  1s  -8918.5547  2s  -1082.9314  2p   -939.2923  3s   -120.0482  3p    -76.2485
  12-  1s  -8918.5547  2s  -1082.9314  2p   -939.2923  3s   -120.0482  3p    -76.2485
```

A level's depth is the highest filled level less its own energy:

| Site | Shell | Depth in r²SCAN (eV) | Depth in LAK (eV) |
| --- | --- | --- | --- |
| O1 | 1s | 518.913 | 519.540 |
| O2 | 1s | 518.972 | 519.679 |
| Cr1 | 2p | 577.750 | 582.711 |
| Cu1 | 2p | 936.302 | 942.446 |

Its holes are made in a supercell of 72 atoms, in which a hole's images lie at least 9.2 Å away. The electron leaves the cell, whose charge a uniform background cancels.

The charge's images are screened by the electrons' permittivity, which r²SCAN gives, for independent particles and at zero frequency, as:

```
  frequency dependent      REAL DIELECTRIC FUNCTION (independent particle, no local field effects) density-density
     E(ev)        X           Y           Z          XY          YZ          ZX
  --------------------------------------------------------------------------------------------------------------
    0.000000    7.690738    6.951556    7.148441    0.000000    0.000000    0.000000
```

With it, Ewald's sum for a point charge in this supercell gives 0.304 eV, which the images have taken off the hole's energy and is added back.

A hole in O1's 1s shell, on a 3×3×3 mesh, with a net moment of 12 μB before it. The net moment is held, since making a hole flips no spin. The settings with the hole are below, and then the last cycles without it and with it.

```
ENCUT = 450
LREAL = Auto
NBANDS = 299
ISMEAR = 0
SIGMA = 0.03
ISPIN = 2
METAGGA = R2SCAN
ICORELEVEL = 2
CLNT = 1
CLN = 1
CLL = 0
CLZ = 1
NELECT = 564.0
NUPDOWN = 12

       N       E                     dE             d eps       ncg     rms          rms(c)
DAV:  26    -0.699322140215E+03    0.43372E-03   -0.76112E-04 13545   0.107E-01    0.378E-01
DAV:  27    -0.699322076277E+03    0.63938E-04   -0.47951E-04 11085   0.596E-02
   1 F= -.69932208E+03 E0= -.69932208E+03  d E =-.604713E-19  mag=    12.0000
the core state eigenenergies are
   1-  1s   -516.4211

       N       E                     dE             d eps       ncg     rms          rms(c)
DAV:  19    -0.829136387184E+03    0.15257E-04   -0.74246E-04 14820   0.109E-01    0.483E-02
DAV:  20    -0.829136398714E+03   -0.11531E-04   -0.18287E-04  8805   0.707E-02
   1 F= -.82913640E+03 E0= -.82913640E+03  d E =-.203730E-08  mag=    12.0000
```

VASP's list of core levels for the supercell without the hole has it at -516.4211 eV. So the hole adds (-829.136) − (-699.322) + (-516.421) + 0.304 = -645.932 eV to the level's depth.

A hole in O2's 1s shell, on a 3×3×3 mesh, with a net moment of 12 μB before it. The net moment is held, since making a hole flips no spin. The settings with the hole are below, and then the last cycles without it and with it.

```
ENCUT = 450
LREAL = Auto
NBANDS = 299
ISMEAR = 0
SIGMA = 0.03
ISPIN = 2
METAGGA = R2SCAN
ICORELEVEL = 2
CLNT = 1
CLN = 1
CLL = 0
CLZ = 1
NELECT = 564.0
NUPDOWN = 12

       N       E                     dE             d eps       ncg     rms          rms(c)
DAV:  30    -0.699332965382E+03    0.81809E-04   -0.10023E-03 20820   0.797E-02    0.924E-02
DAV:  31    -0.699332961009E+03    0.43731E-05   -0.68574E-05 10290   0.363E-02
   1 F= -.69933296E+03 E0= -.69933296E+03  d E =-.137791E-11  mag=    12.0000
the core state eigenenergies are
   1-  1s   -516.4714

       N       E                     dE             d eps       ncg     rms          rms(c)
DAV:  19    -0.829396449168E+03    0.40257E-03   -0.19558E-03 26340   0.158E-01    0.946E-02
DAV:  20    -0.829396459335E+03   -0.10168E-04   -0.63935E-04 20250   0.790E-02
   1 F= -.82939646E+03 E0= -.82939635E+03  d E =-.208717E-03  mag=    12.0000
```

VASP's list of core levels for the supercell without the hole has it at -516.4714 eV. So the hole adds (-829.396) − (-699.333) + (-516.471) + 0.304 = -646.231 eV to the level's depth.

A hole in Cr1's 2p shell, on a 3×3×3 mesh, with a net moment of 12 μB before it. The net moment is held, since making a hole flips no spin. The hole pulls an empty level down to the valence top or below it, and the gap, which is negative if an empty level of one spin lies under a filled one of the other, goes from 0.45 to 0.01 eV. Electrons flow into that level, and the charge may spread. The settings with the hole are below, and then the last cycles without it and with it.

```
ENCUT = 450
LREAL = Auto
NBANDS = 300
ISMEAR = 0
SIGMA = 0.03
ISPIN = 2
NELECT = 566.0
METAGGA = R2SCAN
ICORELEVEL = 2
CLNT = 2
CLN = 2
CLL = 1
CLZ = 1
NUPDOWN = 12

       N       E                     dE             d eps       ncg     rms          rms(c)
DAV:  21    -0.701254912266E+03    0.41277E-03   -0.20855E-03 19224   0.309E-01    0.456E-02
DAV:  22    -0.701254932987E+03   -0.20721E-04   -0.68545E-04 15824   0.880E-02
   1 F= -.70125493E+03 E0= -.70125493E+03  d E =-.146823E-25  mag=    12.0000
the core state eigenenergies are
  49-  1s  -5927.1786  2s   -680.8344  2p   -575.0569

       N       E                     dE             d eps       ncg     rms          rms(c)
DAV:  28    -0.103771244068E+04   -0.54900E-04   -0.78915E-04 15780   0.104E-01    0.776E-02
DAV:  29    -0.103771243712E+04    0.35694E-05   -0.76021E-05  6812   0.715E-02
   1 F= -.10377124E+04 E0= -.10377099E+04  d E =-.507477E-02  mag=    12.0000
```

VASP's list of core levels for the supercell without the hole has it at -575.0569 eV. So the hole adds (-1037.710) − (-701.255) + (-575.057) + 0.304 = -911.208 eV to the level's depth.

A hole in Cu1's 2p shell, on a 3×3×3 mesh, with a net moment of 12 μB before it. The atom's own moment goes from 0.68 to 0.00 μB. The net moment is held, since making a hole flips no spin. The hole pulls an empty level down to the valence top or below it, and the gap, which is negative if an empty level of one spin lies under a filled one of the other, goes from 0.45 to 0.03 eV. Electrons flow into that level, and the charge may spread. The settings with the hole are below, and then the last cycles without it and with it.

```
ENCUT = 450
LREAL = Auto
NBANDS = 299
ISMEAR = 0
SIGMA = 0.1
ISPIN = 2
METAGGA = R2SCAN
ICORELEVEL = 2
CLNT = 3
CLN = 2
CLL = 1
CLZ = 1
NELECT = 564.0
NUPDOWN = 12

       N       E                     dE             d eps       ncg     rms          rms(c)
DAV:  19    -0.699389973192E+03   -0.14619E-03   -0.19393E-03 23792   0.159E-01    0.836E-02
DAV:  20    -0.699389963888E+03    0.93041E-05   -0.17344E-04 11296   0.803E-02
   1 F= -.69938996E+03 E0= -.69938994E+03  d E =-.549354E-04  mag=    12.0000
the core state eigenenergies are
  61-  1s  -8907.6742  2s  -1078.0582  2p   -933.7098  3s   -117.9306  3p    -74.5099

       N       E                     dE             d eps       ncg     rms          rms(c)
DAV:  17    -0.970484067377E+03    0.23062E-04   -0.18461E-03 26648   0.142E-01    0.731E-02
DAV:  18    -0.970484049956E+03    0.17421E-04   -0.18093E-04 11280   0.625E-02
   1 F= -.97048405E+03 E0= -.97045748E+03  d E =-.531351E-01  mag=    12.0000
```

VASP's list of core levels for the supercell without the hole has it at -933.7098 eV. So the hole adds (-970.457) − (-699.390) + (-933.710) + 0.304 = -1204.474 eV to the level's depth.

| Site | Depth (eV) | Hole taken from | What it adds (eV) | Sum (eV) |
| --- | --- | --- | --- | --- |
| O1 | 518.913 | O1 | -645.932 | -127.019 |
| O2 | 518.972 | O2 | -646.231 | -127.259 |
| Cr1 | 577.750 | Cr1 | -911.208 | -333.459 |
| Cu1 | 936.302 | Cu1 | -1204.474 | -268.172 |

### Na2Cr2O7, a competing phase

Within 0.02 Å its space group is P-1, and its cell of 44 atoms has these vectors in Å, which fix x, y and z: a₁ = (7.5729, -0.0064, 0.0002); a₂ = (3.0607, 8.6335, 0.0045); a₃ = (3.2282, 1.3721, 9.1580). Each atom's number in VASP's tables for this cell (a supercell has its own), its site and its fractional coordinates are:

(This output is printed above, under “Field gradients at the nuclei of NaLi6Cr8CuO28, polymorph S64”.)

(This table is printed above, under “Field gradients at the nuclei of NaLi6Cr8CuO28, polymorph S64”.)

The ground state in r²SCAN, on a 4×3×3 mesh, where the highest filled level is at -0.1036 and the lowest empty one at 2.7124 eV. Its core levels, by atom, are:

```
       N       E                     dE             d eps       ncg     rms          rms(c)
DAV:  13    -0.417827289344E+03    0.57185E-05   -0.69008E-06  5920   0.290E-02
   1 F= -.41782729E+03 E0= -.41782729E+03  d E =-.214949E-68

the core state eigenenergies are
   1-  1s   -517.3614
   2-  1s   -517.7704
   3-  1s   -517.3120
   4-  1s   -517.3288
   5-  1s   -517.8084
   6-  1s   -517.4014
   7-  1s   -517.3130
   8-  1s   -517.3120
   9-  1s   -517.8084
  10-  1s   -517.2748
  11-  1s   -517.2880
  12-  1s   -517.2880
  13-  1s   -517.2244
  14-  1s   -517.4014
  15-  1s   -517.3599
  16-  1s   -517.3614
  17-  1s   -517.3112
  18-  1s   -517.3343
  19-  1s   -517.3599
  20-  1s   -517.3130
  21-  1s   -517.4068
  22-  1s   -517.7704
  23-  1s   -517.3343
  24-  1s   -517.3112
  25-  1s   -517.2244
  26-  1s   -517.4068
  27-  1s   -517.3288
  28-  1s   -517.2748
  29-  1s  -1044.4307  2s    -53.6127
  30-  1s  -1044.1005  2s    -53.2952
  31-  1s  -1044.2222  2s    -53.4137
  32-  1s  -1044.2222  2s    -53.4137
  33-  1s  -1044.2972  2s    -53.4611
  34-  1s  -1044.4307  2s    -53.6127
  35-  1s  -1044.1005  2s    -53.2952
  36-  1s  -1044.2972  2s    -53.4611
  37-  1s  -5928.7270  2s   -682.4064  2p   -576.6295
  38-  1s  -5928.6187  2s   -682.2903  2p   -576.5139
  39-  1s  -5928.6187  2s   -682.2903  2p   -576.5139
  40-  1s  -5928.7457  2s   -682.4247  2p   -576.6478
  41-  1s  -5928.7270  2s   -682.4064  2p   -576.6295
  42-  1s  -5928.7457  2s   -682.4247  2p   -576.6478
  43-  1s  -5928.6747  2s   -682.3444  2p   -576.5682
  44-  1s  -5928.6747  2s   -682.3444  2p   -576.5682
```

The ground state in LAK, on a 4×3×3 mesh, where the highest filled level is at -0.0719 and the lowest empty one at 2.8376 eV. Its core levels, by atom, are:

```
       N       E                     dE             d eps       ncg     rms          rms(c)
DAV:  12    -0.245625737432E+03   -0.10556E-05   -0.10613E-05  6256   0.346E-02
   1 F= -.24562574E+03 E0= -.24562574E+03  d E =-.262500E-11

the core state eigenenergies are
   1-  1s   -518.0523
   2-  1s   -518.4124
   3-  1s   -517.9893
   4-  1s   -518.0152
   5-  1s   -518.4495
   6-  1s   -518.0847
   7-  1s   -517.9896
   8-  1s   -517.9893
   9-  1s   -518.4495
  10-  1s   -517.9584
  11-  1s   -517.9764
  12-  1s   -517.9764
  13-  1s   -517.9078
  14-  1s   -518.0847
  15-  1s   -518.0454
  16-  1s   -518.0523
  17-  1s   -517.9967
  18-  1s   -518.0147
  19-  1s   -518.0454
  20-  1s   -517.9896
  21-  1s   -518.0854
  22-  1s   -518.4124
  23-  1s   -518.0147
  24-  1s   -517.9967
  25-  1s   -517.9078
  26-  1s   -518.0854
  27-  1s   -518.0152
  28-  1s   -517.9584
  29-  1s  -1046.0356  2s    -55.1986
  30-  1s  -1045.7075  2s    -54.8729
  31-  1s  -1045.8329  2s    -54.9938
  32-  1s  -1045.8329  2s    -54.9938
  33-  1s  -1045.8709  2s    -55.0339
  34-  1s  -1046.0356  2s    -55.1986
  35-  1s  -1045.7075  2s    -54.8729
  36-  1s  -1045.8709  2s    -55.0339
  37-  1s  -5938.1229  2s   -686.7699  2p   -581.5058
  38-  1s  -5938.0173  2s   -686.6557  2p   -581.3921
  39-  1s  -5938.0173  2s   -686.6557  2p   -581.3921
  40-  1s  -5938.1458  2s   -686.7926  2p   -581.5285
  41-  1s  -5938.1229  2s   -686.7699  2p   -581.5058
  42-  1s  -5938.1458  2s   -686.7926  2p   -581.5285
  43-  1s  -5938.0757  2s   -686.7120  2p   -581.4488
  44-  1s  -5938.0757  2s   -686.7120  2p   -581.4488
```

A level's depth is the highest filled level less its own energy:

| Site | Shell | Depth in r²SCAN (eV) | Depth in LAK (eV) |
| --- | --- | --- | --- |
| O1 | 1s | 517.258 | 517.980 |
| O2 | 1s | 517.667 | 518.341 |
| O3 | 1s | 517.208 | 517.917 |
| O4 | 1s | 517.225 | 517.943 |
| O5 | 1s | 517.705 | 518.378 |
| O6 | 1s | 517.298 | 518.013 |
| O7 | 1s | 517.209 | 517.918 |
| O8 | 1s | 517.171 | 517.886 |
| O9 | 1s | 517.184 | 517.904 |
| O10 | 1s | 517.121 | 517.836 |
| O11 | 1s | 517.256 | 517.973 |
| O12 | 1s | 517.208 | 517.925 |
| O13 | 1s | 517.231 | 517.943 |
| O14 | 1s | 517.303 | 518.014 |
| Na1 | 1s | 1044.327 | 1045.964 |
| Na2 | 1s | 1043.997 | 1045.636 |
| Na3 | 1s | 1044.119 | 1045.761 |
| Na4 | 1s | 1044.194 | 1045.799 |
| Cr1 | 2p | 576.526 | 581.434 |
| Cr2 | 2p | 576.410 | 581.320 |
| Cr3 | 2p | 576.544 | 581.457 |
| Cr4 | 2p | 576.465 | 581.377 |

Its holes are made in a supercell of 88 atoms, in which a hole's images lie at least 9.7 Å away. The electron leaves the cell, whose charge a uniform background cancels.

The charge's images are screened by the electrons' permittivity, which r²SCAN gives, for independent particles and at zero frequency, as:

```
  frequency dependent      REAL DIELECTRIC FUNCTION (independent particle, no local field effects) density-density
     E(ev)        X           Y           Z          XY          YZ          ZX
  --------------------------------------------------------------------------------------------------------------
    0.000000    4.517325    4.426104    4.640421    0.289615    0.083135   -0.017618
```

With it, Ewald's sum for a point charge in this supercell gives 0.421 eV, which the images have taken off the hole's energy and is added back.

A hole in O2's 1s shell, on a 2×2×2 mesh. The settings with the hole are below, and then the last cycles without it and with it.

```
ENCUT = 450
LREAL = Auto
NBANDS = 286
ISMEAR = 0
SIGMA = 0.03
METAGGA = R2SCAN
ICORELEVEL = 2
CLNT = 1
CLN = 1
CLL = 0
CLZ = 1
NELECT = 544.0

       N       E                     dE             d eps       ncg     rms          rms(c)
DAV:  18    -0.804204770929E+03    0.83995E-04   -0.11520E-03  5312   0.813E-02    0.110E-01
DAV:  19    -0.804204720956E+03    0.49973E-04   -0.70589E-04  4416   0.629E-02
   1 F= -.80420472E+03 E0= -.80420472E+03  d E =-.643902E-28
the core state eigenenergies are
   1-  1s   -518.3609

       N       E                     dE             d eps       ncg     rms          rms(c)
DAV:  17    -0.931517645048E+03    0.10789E-03   -0.15614E-03  5552   0.104E-01    0.760E-02
DAV:  18    -0.931517610695E+03    0.34353E-04   -0.66380E-04  4600   0.592E-02
   1 F= -.93151761E+03 E0= -.93151761E+03  d E =-.118403E-25
```

VASP's list of core levels for the supercell without the hole has it at -518.3609 eV. So the hole adds (-931.518) − (-804.205) + (-518.361) + 0.421 = -645.253 eV to the level's depth.

A hole in O5's 1s shell, on a 2×2×2 mesh. The settings with the hole are below, and then the last cycles without it and with it.

```
ENCUT = 450
LREAL = Auto
NBANDS = 286
ISMEAR = 0
SIGMA = 0.03
METAGGA = R2SCAN
ICORELEVEL = 2
CLNT = 1
CLN = 1
CLL = 0
CLZ = 1
NELECT = 544.0

       N       E                     dE             d eps       ncg     rms          rms(c)
DAV:  18    -0.804206542774E+03    0.11609E-03   -0.43896E-04  3752   0.544E-02    0.558E-02
DAV:  19    -0.804206598593E+03   -0.55819E-04   -0.25375E-04  3168   0.485E-02
   1 F= -.80420660E+03 E0= -.80420660E+03  d E =-.233124E-32
the core state eigenenergies are
   1-  1s   -518.3984

       N       E                     dE             d eps       ncg     rms          rms(c)
DAV:  17    -0.931547572117E+03    0.18986E-03   -0.11516E-03  5176   0.998E-02    0.619E-02
DAV:  18    -0.931547534233E+03    0.37884E-04   -0.58453E-04  4408   0.704E-02
   1 F= -.93154753E+03 E0= -.93154753E+03  d E =-.902303E-18
```

VASP's list of core levels for the supercell without the hole has it at -518.3984 eV. So the hole adds (-931.548) − (-804.207) + (-518.398) + 0.421 = -645.319 eV to the level's depth.

A hole in O10's 1s shell, on a 2×2×2 mesh. The settings with the hole are below, and then the last cycles without it and with it.

```
ENCUT = 450
LREAL = Auto
NBANDS = 286
ISMEAR = 0
SIGMA = 0.03
METAGGA = R2SCAN
ICORELEVEL = 2
CLNT = 1
CLN = 1
CLL = 0
CLZ = 1
NELECT = 544.0

       N       E                     dE             d eps       ncg     rms          rms(c)
DAV:  25    -0.804223686439E+03    0.27655E-03   -0.14606E-03  5744   0.833E-02    0.101E-01
DAV:  26    -0.804223692243E+03   -0.58038E-05   -0.11955E-04  2688   0.313E-02
   1 F= -.80422369E+03 E0= -.80422369E+03  d E =-.282627E-31
the core state eigenenergies are
   1-  1s   -517.8079

       N       E                     dE             d eps       ncg     rms          rms(c)
DAV:  20    -0.932293220225E+03    0.90180E-04   -0.22248E-04  3480   0.562E-02    0.610E-02
DAV:  21    -0.932293177654E+03    0.42571E-04   -0.13991E-04  2848   0.425E-02
   1 F= -.93229318E+03 E0= -.93229318E+03  d E =-.733625E-12
```

VASP's list of core levels for the supercell without the hole has it at -517.8079 eV. So the hole adds (-932.293) − (-804.224) + (-517.808) + 0.421 = -645.457 eV to the level's depth.

A hole in O13's 1s shell, on a 2×2×2 mesh. The settings with the hole are below, and then the last cycles without it and with it.

```
ENCUT = 450
LREAL = Auto
NBANDS = 286
ISMEAR = 0
SIGMA = 0.03
METAGGA = R2SCAN
ICORELEVEL = 2
CLNT = 1
CLN = 1
CLL = 0
CLZ = 1
NELECT = 544.0

       N       E                     dE             d eps       ncg     rms          rms(c)
DAV:  20    -0.804223978750E+03    0.21366E-03   -0.16507E-04  2704   0.469E-02    0.280E-01
DAV:  21    -0.804223934762E+03    0.43988E-04   -0.15290E-04  2728   0.278E-02
   1 F= -.80422393E+03 E0= -.80422393E+03  d E =-.564174E-28
the core state eigenenergies are
   1-  1s   -517.9052

       N       E                     dE             d eps       ncg     rms          rms(c)
DAV:  15    -0.932152765075E+03    0.35862E-03   -0.26293E-03  5800   0.125E-01    0.176E-01
DAV:  16    -0.932152694653E+03    0.70422E-04   -0.49314E-04  4168   0.721E-02
   1 F= -.93215269E+03 E0= -.93215269E+03  d E =-.245792E-15
```

VASP's list of core levels for the supercell without the hole has it at -517.9052 eV. So the hole adds (-932.153) − (-804.224) + (-517.905) + 0.421 = -645.413 eV to the level's depth.

A hole in Na1's 1s shell, on a 2×2×2 mesh. The settings with the hole are below, and then the last cycles without it and with it.

```
ENCUT = 450
LREAL = Auto
NBANDS = 289
ISMEAR = 0
SIGMA = 0.03
NELECT = 550.0
METAGGA = R2SCAN
ICORELEVEL = 2
CLNT = 2
CLN = 1
CLL = 0
CLZ = 1

       N       E                     dE             d eps       ncg     rms          rms(c)
DAV:  17    -0.804135181579E+03    0.10882E-03   -0.13901E-04  2824   0.335E-02    0.886E-02
DAV:  18    -0.804135142720E+03    0.38859E-04   -0.11523E-04  2936   0.246E-02
   1 F= -.80413514E+03 E0= -.80413514E+03  d E =-.108643E-31
the core state eigenenergies are
  57-  1s  -1044.8629  2s    -54.0407

       N       E                     dE             d eps       ncg     rms          rms(c)
DAV:  17    -0.987797877104E+03    0.30822E-04   -0.99084E-04  5168   0.654E-02    0.179E-01
DAV:  18    -0.987797853318E+03    0.23785E-04   -0.54826E-05  2816   0.220E-02
   1 F= -.98779785E+03 E0= -.98779785E+03  d E =-.196682E-25
```

VASP's list of core levels for the supercell without the hole has it at -1044.8629 eV. So the hole adds (-987.798) − (-804.135) + (-1044.863) + 0.421 = -1228.105 eV to the level's depth.

A hole in Na2's 1s shell, on a 2×2×2 mesh. The settings with the hole are below, and then the last cycles without it and with it.

```
ENCUT = 450
LREAL = Auto
NBANDS = 289
ISMEAR = 0
SIGMA = 0.03
NELECT = 550.0
METAGGA = R2SCAN
ICORELEVEL = 2
CLNT = 2
CLN = 1
CLL = 0
CLZ = 1

       N       E                     dE             d eps       ncg     rms          rms(c)
DAV:  17    -0.804126159358E+03    0.10096E-03   -0.11711E-04  2832   0.336E-02    0.732E-02
DAV:  18    -0.804126132753E+03    0.26605E-04   -0.85763E-05  2928   0.215E-02
   1 F= -.80412613E+03 E0= -.80412613E+03  d E =-.141245E-33
the core state eigenenergies are
  57-  1s  -1044.5281  2s    -53.7187

       N       E                     dE             d eps       ncg     rms          rms(c)
DAV:  18    -0.988148470076E+03    0.23811E-03   -0.10130E-03  5312   0.101E-01    0.671E-02
DAV:  19    -0.988148444285E+03    0.25792E-04   -0.60574E-04  4416   0.554E-02
   1 F= -.98814844E+03 E0= -.98814844E+03  d E =-.109143E-38
```

VASP's list of core levels for the supercell without the hole has it at -1044.5281 eV. So the hole adds (-988.148) − (-804.126) + (-1044.528) + 0.421 = -1228.130 eV to the level's depth.

A hole in Na4's 1s shell, on a 2×2×2 mesh. The settings with the hole are below, and then the last cycles without it and with it.

```
ENCUT = 450
LREAL = Auto
NBANDS = 289
ISMEAR = 0
SIGMA = 0.03
NELECT = 550.0
METAGGA = R2SCAN
ICORELEVEL = 2
CLNT = 2
CLN = 1
CLL = 0
CLZ = 1

       N       E                     dE             d eps       ncg     rms          rms(c)
DAV:  18    -0.804147056814E+03    0.23461E-03   -0.73706E-04  5112   0.619E-02    0.549E-02
DAV:  19    -0.804147123140E+03   -0.66325E-04   -0.17271E-04  2888   0.374E-02
   1 F= -.80414712E+03 E0= -.80414712E+03  d E =-.212587E-31
the core state eigenenergies are
  57-  1s  -1044.7225  2s    -53.8821

       N       E                     dE             d eps       ncg     rms          rms(c)
DAV:  16    -0.987874328878E+03   -0.20684E-05   -0.30187E-03  5640   0.126E-01    0.148E-01
DAV:  17    -0.987874242688E+03    0.86189E-04   -0.17797E-04  2912   0.402E-02
   1 F= -.98787424E+03 E0= -.98787424E+03  d E =-.416345E-17
```

VASP's list of core levels for the supercell without the hole has it at -1044.7225 eV. So the hole adds (-987.874) − (-804.147) + (-1044.723) + 0.421 = -1228.029 eV to the level's depth.

A hole in Cr2's 2p shell, on a 2×2×2 mesh. The settings with the hole are below, and then the last cycles without it and with it.

```
ENCUT = 450
LREAL = Auto
NBANDS = 287
ISMEAR = 0
SIGMA = 0.03
NELECT = 546.0
METAGGA = R2SCAN
ICORELEVEL = 2
CLNT = 3
CLN = 2
CLL = 1
CLZ = 1

       N       E                     dE             d eps       ncg     rms          rms(c)
DAV:  24    -0.806143105086E+03    0.36449E-03   -0.15167E-03  6240   0.941E-02    0.245E-01
DAV:  25    -0.806143076149E+03    0.28937E-04   -0.90709E-05  2608   0.521E-02
   1 F= -.80614308E+03 E0= -.80614308E+03  d E =-.273943E-19
the core state eigenenergies are
  73-  1s  -5928.9865  2s   -682.6831  2p   -576.9027

       N       E                     dE             d eps       ncg     rms          rms(c)
DAV:  19    -0.113986850102E+04   -0.50594E-04   -0.12060E-03  6312   0.109E-01    0.971E-02
DAV:  20    -0.113986847274E+04    0.28274E-04   -0.10815E-04  2640   0.500E-02
   1 F= -.11398685E+04 E0= -.11398684E+04  d E =-.558002E-04
```

VASP's list of core levels for the supercell without the hole has it at -576.9027 eV. So the hole adds (-1139.868) − (-806.143) + (-576.903) + 0.421 = -910.207 eV to the level's depth.

A hole in Cr3's 2p shell, on a 2×2×2 mesh. The hole pulls an empty level down to the valence top or below it, and the gap, which is negative if an empty level of one spin lies under a filled one of the other, goes from 2.78 to 0.09 eV. Electrons flow into that level, and the charge may spread. The settings with the hole are below, and then the last cycles without it and with it.

```
ENCUT = 450
LREAL = Auto
NBANDS = 287
ISMEAR = 0
SIGMA = 0.03
NELECT = 546.0
METAGGA = R2SCAN
ICORELEVEL = 2
CLNT = 3
CLN = 2
CLL = 1
CLZ = 1

       N       E                     dE             d eps       ncg     rms          rms(c)
DAV:  21    -0.806140263303E+03    0.65939E-03   -0.47738E-03  8328   0.245E-01    0.935E-02
DAV:  22    -0.806140340410E+03   -0.77106E-04   -0.26574E-04  3256   0.495E-02
   1 F= -.80614034E+03 E0= -.80614034E+03  d E =-.217318E-18
the core state eigenenergies are
  73-  1s  -5929.1079  2s   -682.8117  2p   -577.0310

       N       E                     dE             d eps       ncg     rms          rms(c)
DAV:  21    -0.113977040439E+04    0.42347E-03   -0.44483E-04  3184   0.979E-02    0.116E-01
DAV:  22    -0.113977038831E+04    0.16078E-04   -0.65728E-04  5112   0.920E-02
   1 F= -.11397704E+04 E0= -.11397697E+04  d E =-.140333E-02
```

VASP's list of core levels for the supercell without the hole has it at -577.0310 eV. So the hole adds (-1139.770) − (-806.140) + (-577.031) + 0.421 = -910.240 eV to the level's depth.

| Site | Depth (eV) | Hole taken from | What it adds (eV) | Sum (eV) |
| --- | --- | --- | --- | --- |
| O1 | 517.258 | O13 | -645.413 | -128.156 |
| O2 | 517.667 | O2 | -645.253 | -127.586 |
| O3 | 517.208 | O13 | -645.413 | -128.205 |
| O4 | 517.225 | O13 | -645.413 | -128.188 |
| O5 | 517.705 | O5 | -645.319 | -127.614 |
| O6 | 517.298 | O13 | -645.413 | -128.116 |
| O7 | 517.209 | O13 | -645.413 | -128.204 |
| O8 | 517.171 | O10 | -645.457 | -128.286 |
| O9 | 517.184 | O13 | -645.413 | -128.229 |
| O10 | 517.121 | O10 | -645.457 | -128.336 |
| O11 | 517.256 | O13 | -645.413 | -128.157 |
| O12 | 517.208 | O13 | -645.413 | -128.206 |
| O13 | 517.231 | O13 | -645.413 | -128.183 |
| O14 | 517.303 | O13 | -645.413 | -128.110 |
| Na1 | 1044.327 | Na1 | -1228.105 | -183.778 |
| Na2 | 1043.997 | Na2 | -1228.130 | -184.133 |
| Na3 | 1044.119 | Na2 | -1228.130 | -184.011 |
| Na4 | 1044.194 | Na4 | -1228.029 | -183.835 |
| Cr1 | 576.526 | Cr3 | -910.240 | -333.714 |
| Cr2 | 576.410 | Cr2 | -910.207 | -333.797 |
| Cr3 | 576.544 | Cr3 | -910.240 | -333.695 |
| Cr4 | 576.465 | Cr2 | -910.207 | -333.743 |

### Li2CrO4, a competing phase

Within 0.02 Å its space group is R-3, and its cell of 42 atoms has these vectors in Å, which fix x, y and z: a₁ = (6.9452, 4.0098, 3.0915); a₂ = (-6.9452, 4.0098, 3.0915); a₃ = (0.0000, -8.0196, 3.0915). Each atom's number in VASP's tables for this cell (a supercell has its own), its site and its fractional coordinates are:

(This output is printed above, under “Field gradients at the nuclei of NaLi6Cr8CuO28, polymorph S64”.)

(This table is printed above, under “Field gradients at the nuclei of NaLi6Cr8CuO28, polymorph S64”.)

The ground state in r²SCAN, on a 3×3×3 mesh, where the highest filled level is at -1.3893 and the lowest empty one at 1.8437 eV. Its core levels, by atom, are:

```
       N       E                     dE             d eps       ncg     rms          rms(c)
DAV:  11    -0.363265280424E+03    0.52301E-05   -0.76320E-06  1344   0.278E-02
   1 F= -.36326528E+03 E0= -.36326528E+03  d E =-.243334E-49

the core state eigenenergies are
   1-  1s    -46.9385
   2-  1s    -46.9385
   3-  1s    -46.9385
   4-  1s    -46.9385
   5-  1s    -46.9385
   6-  1s    -46.9385
   7-  1s    -46.9866
   8-  1s    -46.9866
   9-  1s    -46.9866
  10-  1s    -46.9864
  11-  1s    -46.9864
  12-  1s    -46.9864
  13-  1s   -518.2649
  14-  1s   -518.2649
  15-  1s   -518.2649
  16-  1s   -518.2649
  17-  1s   -518.2649
  18-  1s   -518.2649
  19-  1s   -518.1645
  20-  1s   -518.1645
  21-  1s   -518.1645
  22-  1s   -518.1645
  23-  1s   -518.1645
  24-  1s   -518.1645
  25-  1s   -518.2715
  26-  1s   -518.2715
  27-  1s   -518.2715
  28-  1s   -518.2715
  29-  1s   -518.2715
  30-  1s   -518.2715
  31-  1s   -518.2730
  32-  1s   -518.2730
  33-  1s   -518.2730
  34-  1s   -518.2730
  35-  1s   -518.2730
  36-  1s   -518.2730
  37-  1s  -5929.8457  2s   -683.5710  2p   -577.7909
  38-  1s  -5929.8457  2s   -683.5710  2p   -577.7909
  39-  1s  -5929.8457  2s   -683.5710  2p   -577.7909
  40-  1s  -5929.8457  2s   -683.5710  2p   -577.7909
  41-  1s  -5929.8457  2s   -683.5710  2p   -577.7909
  42-  1s  -5929.8457  2s   -683.5710  2p   -577.7909
```

The ground state in LAK, on a 3×3×3 mesh, where the highest filled level is at -1.3507 and the lowest empty one at 1.9751 eV. Its core levels, by atom, are:

```
       N       E                     dE             d eps       ncg     rms          rms(c)
DAV:  10    -0.246634422815E+03    0.28776E-05   -0.33241E-05  1928   0.869E-02
   1 F= -.24663442E+03 E0= -.24663442E+03  d E =-.215127E-63

the core state eigenenergies are
   1-  1s    -46.6665
   2-  1s    -46.6665
   3-  1s    -46.6665
   4-  1s    -46.6664
   5-  1s    -46.6664
   6-  1s    -46.6664
   7-  1s    -46.7141
   8-  1s    -46.7141
   9-  1s    -46.7141
  10-  1s    -46.7141
  11-  1s    -46.7141
  12-  1s    -46.7141
  13-  1s   -518.9434
  14-  1s   -518.9434
  15-  1s   -518.9434
  16-  1s   -518.9434
  17-  1s   -518.9434
  18-  1s   -518.9434
  19-  1s   -518.8352
  20-  1s   -518.8352
  21-  1s   -518.8352
  22-  1s   -518.8352
  23-  1s   -518.8352
  24-  1s   -518.8352
  25-  1s   -518.9481
  26-  1s   -518.9481
  27-  1s   -518.9481
  28-  1s   -518.9481
  29-  1s   -518.9481
  30-  1s   -518.9481
  31-  1s   -518.9537
  32-  1s   -518.9537
  33-  1s   -518.9537
  34-  1s   -518.9537
  35-  1s   -518.9537
  36-  1s   -518.9537
  37-  1s  -5939.2436  2s   -687.9343  2p   -582.6677
  38-  1s  -5939.2436  2s   -687.9343  2p   -582.6677
  39-  1s  -5939.2436  2s   -687.9343  2p   -582.6677
  40-  1s  -5939.2436  2s   -687.9343  2p   -582.6677
  41-  1s  -5939.2436  2s   -687.9343  2p   -582.6677
  42-  1s  -5939.2436  2s   -687.9343  2p   -582.6677
```

A level's depth is the highest filled level less its own energy:

| Site | Shell | Depth in r²SCAN (eV) | Depth in LAK (eV) |
| --- | --- | --- | --- |
| Li1 | 1s | 45.549 | 45.316 |
| Li2 | 1s | 45.597 | 45.363 |
| O1 | 1s | 516.876 | 517.593 |
| O2 | 1s | 516.775 | 517.485 |
| O3 | 1s | 516.882 | 517.597 |
| O4 | 1s | 516.884 | 517.603 |
| Cr1 | 2p | 576.402 | 581.317 |

Its holes are made in a supercell of 42 atoms, in which a hole's images lie at least 8.6 Å away. The electron leaves the cell, whose charge a uniform background cancels.

The charge's images are screened by the electrons' permittivity, which r²SCAN gives, for independent particles and at zero frequency, as:

```
  frequency dependent      REAL DIELECTRIC FUNCTION (independent particle, no local field effects) density-density
     E(ev)        X           Y           Z          XY          YZ          ZX
  --------------------------------------------------------------------------------------------------------------
    0.000000    4.230214    4.230214    4.216829   -0.000974    0.000000    0.000000
```

With it, Ewald's sum for a point charge in this supercell gives 0.613 eV, which the images have taken off the hole's energy and is added back.

A hole in Li1's 1s shell, on a 3×3×3 mesh. The settings with the hole are below, and then the last cycles without it and with it.

```
ENCUT = 450
LREAL = Auto
NBANDS = 122
ISMEAR = 0
SIGMA = 0.03
METAGGA = R2SCAN
ICORELEVEL = 2
CLNT = 1
CLN = 1
CLL = 0
CLZ = 1
NELECT = 228.0

       N       E                     dE             d eps       ncg     rms          rms(c)
DAV:  19    -0.351411445391E+03    0.18611E-03   -0.47991E-04  3600   0.778E-02    0.715E-02
DAV:  20    -0.351411416367E+03    0.29024E-04   -0.45802E-05  2128   0.270E-02
   1 F= -.35141142E+03 E0= -.35141142E+03  d E =-.596061E-31
the core state eigenenergies are
   1-  1s    -46.6387

       N       E                     dE             d eps       ncg     rms          rms(c)
DAV:  18    -0.345544121273E+03    0.22567E-03   -0.26201E-03  3360   0.121E-01    0.212E-02
DAV:  19    -0.345544141168E+03   -0.19895E-04   -0.38595E-04  3168   0.492E-02
   1 F= -.34554414E+03 E0= -.34554414E+03  d E =-.433384E-36
```

VASP's list of core levels for the supercell without the hole has it at -46.6387 eV. So the hole adds (-345.544) − (-351.411) + (-46.639) + 0.613 = -40.159 eV to the level's depth.

A hole in O1's 1s shell, on a 3×3×3 mesh. The settings with the hole are below, and then the last cycles without it and with it.

```
ENCUT = 450
LREAL = Auto
NBANDS = 122
ISMEAR = 0
SIGMA = 0.03
METAGGA = R2SCAN
ICORELEVEL = 2
CLNT = 2
CLN = 1
CLL = 0
CLZ = 1
NELECT = 228.0

       N       E                     dE             d eps       ncg     rms          rms(c)
DAV:   4    -0.351444342024E+03    0.13586E-06   -0.66909E-06  2114   0.159E-02    0.325E-02
DAV:   5    -0.351444347294E+03   -0.52698E-05   -0.50993E-06  2126   0.111E-02
   1 F= -.35144435E+03 E0= -.35144435E+03  d E =-.266725E-36
the core state eigenenergies are
  13-  1s   -518.0270

       N       E                     dE             d eps       ncg     rms          rms(c)
DAV:  14    -0.479279524108E+03   -0.24902E-04   -0.97977E-04  4070   0.104E-01    0.550E-02
DAV:  15    -0.479279555514E+03   -0.31406E-04   -0.10620E-04  2470   0.566E-02
   1 F= -.47927956E+03 E0= -.47927956E+03  d E =-.237132E-24
```

VASP's list of core levels for the supercell without the hole has it at -518.0270 eV. So the hole adds (-479.280) − (-351.444) + (-518.027) + 0.613 = -645.249 eV to the level's depth.

A hole in Cr1's 2p shell, on a 3×3×3 mesh. The settings with the hole are below, and then the last cycles without it and with it.

```
ENCUT = 450
LREAL = Auto
NBANDS = 123
ISMEAR = 0
SIGMA = 0.03
NELECT = 230.0
METAGGA = R2SCAN
ICORELEVEL = 2
CLNT = 3
CLN = 2
CLL = 1
CLZ = 1

       N       E                     dE             d eps       ncg     rms          rms(c)
DAV:  21    -0.353362006089E+03    0.89335E-04   -0.35275E-04  3872   0.780E-02    0.649E-02
DAV:  22    -0.353362013182E+03   -0.70933E-05   -0.26396E-05  2184   0.504E-02
   1 F= -.35336201E+03 E0= -.35336201E+03  d E =-.502477E-51
the core state eigenenergies are
  37-  1s  -5929.4120  2s   -683.1607  2p   -577.3769

       N       E                     dE             d eps       ncg     rms          rms(c)
DAV:  18    -0.686748664859E+03    0.14044E-03   -0.54500E-04  4824   0.160E-01    0.664E-02
DAV:  19    -0.686748659926E+03    0.49323E-05   -0.18158E-04  3226   0.675E-02
   1 F= -.68674866E+03 E0= -.68674866E+03  d E =-.285860E-16
```

VASP's list of core levels for the supercell without the hole has it at -577.3769 eV. So the hole adds (-686.749) − (-353.362) + (-577.377) + 0.613 = -910.151 eV to the level's depth.

| Site | Depth (eV) | Hole taken from | What it adds (eV) | Sum (eV) |
| --- | --- | --- | --- | --- |
| Li1 | 45.549 | Li1 | -40.159 | 5.391 |
| Li2 | 45.597 | Li1 | -40.159 | 5.439 |
| O1 | 516.876 | O1 | -645.249 | -128.374 |
| O2 | 516.775 | O1 | -645.249 | -128.474 |
| O3 | 516.882 | O1 | -645.249 | -128.367 |
| O4 | 516.884 | O1 | -645.249 | -128.366 |
| Cr1 | 576.402 | Cr1 | -910.151 | -333.749 |

### LiCr3O8, a competing phase

Within 0.02 Å its space group is Pnnm, and its cell of 24 atoms has these vectors in Å, which fix x, y and z: a₁ = (0.0000, 0.0000, 5.4444); a₂ = (6.1205, 0.0000, 0.0000); a₃ = (0.0000, 8.1536, 0.0000). Each atom's number in VASP's tables for this cell (a supercell has its own), its site and its fractional coordinates are:

(This output is printed above, under “Field gradients at the nuclei of NaLi6Cr8CuO28, polymorph S64”.)

(This table is printed above, under “Field gradients at the nuclei of NaLi6Cr8CuO28, polymorph S64”.)

The ground state in r²SCAN, on a 4×4×3 mesh, where the highest filled level is at 2.5798 and the lowest empty one at 3.8805 eV. Its core levels, by atom, are:

```
       N       E                     dE             d eps       ncg     rms          rms(c)
DAV:  22    -0.250580924128E+03   -0.11156E-05   -0.21552E-05  9360   0.875E-02
   1 F= -.25058092E+03 E0= -.25058092E+03  d E =-.268345E-22  mag=     5.9999

the core state eigenenergies are
   1-  1s    -44.6877
   2-  1s    -44.6877
   3-  1s   -516.0906
   4-  1s   -516.0906
   5-  1s   -516.0906
   6-  1s   -516.0906
   7-  1s   -516.4624
   8-  1s   -516.4624
   9-  1s   -516.4624
  10-  1s   -516.4624
  11-  1s   -515.8828
  12-  1s   -515.8828
  13-  1s   -515.8828
  14-  1s   -515.8828
  15-  1s   -515.8828
  16-  1s   -515.8828
  17-  1s   -515.8828
  18-  1s   -515.8828
  19-  1s  -5927.3685  2s   -681.0406  2p   -575.2641
  20-  1s  -5927.3685  2s   -681.0406  2p   -575.2641
  21-  1s  -5925.3529  2s   -678.3200  2p   -572.5920
  22-  1s  -5925.3529  2s   -678.3200  2p   -572.5920
  23-  1s  -5927.3685  2s   -681.0406  2p   -575.2641
  24-  1s  -5927.3685  2s   -681.0406  2p   -575.2641
```

The ground state in LAK, on a 4×4×3 mesh, where the highest filled level is at 2.5637 and the lowest empty one at 4.1073 eV. Its core levels, by atom, are:

```
       N       E                     dE             d eps       ncg     rms          rms(c)
DAV:  24    -0.144609206626E+03   -0.65128E-06   -0.97311E-06  7960   0.283E-02
   1 F= -.14460921E+03 E0= -.14460921E+03  d E =-.121777E-16  mag=     6.0000

the core state eigenenergies are
   1-  1s    -44.4165
   2-  1s    -44.4165
   3-  1s   -516.6310
   4-  1s   -516.6310
   5-  1s   -516.6310
   6-  1s   -516.6310
   7-  1s   -517.0475
   8-  1s   -517.0475
   9-  1s   -517.0475
  10-  1s   -517.0475
  11-  1s   -516.4220
  12-  1s   -516.4220
  13-  1s   -516.4220
  14-  1s   -516.4220
  15-  1s   -516.4220
  16-  1s   -516.4220
  17-  1s   -516.4220
  18-  1s   -516.4220
  19-  1s  -5936.7038  2s   -685.3490  2p   -580.0848
  20-  1s  -5936.7038  2s   -685.3490  2p   -580.0848
  21-  1s  -5934.4317  2s   -682.4710  2p   -577.2150
  22-  1s  -5934.4317  2s   -682.4710  2p   -577.2150
  23-  1s  -5936.7038  2s   -685.3490  2p   -580.0848
  24-  1s  -5936.7038  2s   -685.3490  2p   -580.0848
```

A level's depth is the highest filled level less its own energy:

| Site | Shell | Depth in r²SCAN (eV) | Depth in LAK (eV) |
| --- | --- | --- | --- |
| Li1 | 1s | 47.267 | 46.980 |
| O1 | 1s | 518.670 | 519.195 |
| O2 | 1s | 519.042 | 519.611 |
| O3 | 1s | 518.463 | 518.986 |
| Cr1 | 2p | 577.844 | 582.649 |
| Cr2 | 2p | 575.172 | 579.779 |

Its holes are made in a supercell of 96 atoms, in which a hole's images lie at least 10.9 Å away. The electron leaves the cell, whose charge a uniform background cancels.

The charge's images are screened by the electrons' permittivity, which r²SCAN gives, for independent particles and at zero frequency, as:

```
  frequency dependent      REAL DIELECTRIC FUNCTION (independent particle, no local field effects) density-density
     E(ev)        X           Y           Z          XY          YZ          ZX
  --------------------------------------------------------------------------------------------------------------
    0.000000    6.357826    6.721813    7.050959    0.000000    0.000000    0.000000
```

With it, Ewald's sum for a point charge in this supercell gives 0.301 eV, which the images have taken off the hole's energy and is added back.

A hole in Li1's 1s shell, on a 3×2×2 mesh, with a net moment of 24 μB before it. The net moment is held, since making a hole flips no spin. The settings with the hole are below, and then the last cycles without it and with it.

```
ENCUT = 450
LREAL = Auto
NBANDS = 367
ISMEAR = 0
SIGMA = 0.03
ISPIN = 2
METAGGA = R2SCAN
ICORELEVEL = 2
CLNT = 1
CLN = 1
CLL = 0
CLZ = 1
NELECT = 680.0
NUPDOWN = 24

       N       E                     dE             d eps       ncg     rms          rms(c)
DAV:   4    -0.955303689403E+03   -0.23622E-04   -0.22009E-05  7570   0.152E-02    0.408E-01
DAV:   5    -0.955303643422E+03    0.45981E-04   -0.33638E-04 10400   0.587E-02
   1 F= -.95530364E+03 E0= -.95530364E+03  d E =-.161722E-21  mag=    24.0000
the core state eigenenergies are
   1-  1s    -45.1258

       N       E                     dE             d eps       ncg     rms          rms(c)
DAV:  15    -0.950724315277E+03   -0.12165E-03   -0.83795E-04 13280   0.625E-02    0.981E-02
DAV:  16    -0.950724328592E+03   -0.13315E-04   -0.59900E-04 11380   0.565E-02
   1 F= -.95072433E+03 E0= -.95072433E+03  d E =-.348356E-21  mag=    24.0000
```

VASP's list of core levels for the supercell without the hole has it at -45.1258 eV. So the hole adds (-950.724) − (-955.304) + (-45.126) + 0.301 = -40.246 eV to the level's depth.

A hole in O1's 1s shell, on a 3×2×2 mesh, with a net moment of 24 μB before it. The net moment is held, since making a hole flips no spin. The settings with the hole are below, and then the last cycles without it and with it.

```
ENCUT = 450
LREAL = Auto
NBANDS = 367
ISMEAR = 0
SIGMA = 0.03
ISPIN = 2
METAGGA = R2SCAN
ICORELEVEL = 2
CLNT = 2
CLN = 1
CLL = 0
CLZ = 1
NELECT = 680.0
NUPDOWN = 24

       N       E                     dE             d eps       ncg     rms          rms(c)
DAV:  23    -0.955328456784E+03    0.16177E-05   -0.26711E-03 14390   0.995E-02    0.549E-01
DAV:  24    -0.955328551898E+03   -0.95114E-04   -0.18044E-04  8290   0.369E-02
   1 F= -.95532855E+03 E0= -.95532855E+03  d E =-.431157E-24  mag=    24.0012
the core state eigenenergies are
   9-  1s   -516.6732

       N       E                     dE             d eps       ncg     rms          rms(c)
DAV:  18    -0.108486308633E+04    0.33581E-04   -0.13530E-03 14440   0.886E-02    0.365E-01
DAV:  19    -0.108486307148E+04    0.14852E-04   -0.86885E-04 13310   0.650E-02
   1 F= -.10848631E+04 E0= -.10848629E+04  d E =-.349048E-03  mag=    24.0000
```

VASP's list of core levels for the supercell without the hole has it at -516.6732 eV. So the hole adds (-1084.863) − (-955.329) + (-516.673) + 0.301 = -645.907 eV to the level's depth.

A hole in O2's 1s shell, on a 3×2×2 mesh, with a net moment of 24 μB before it. The net moment is held, since making a hole flips no spin. The hole pulls an empty level down to the valence top or below it, and the gap, which is negative if an empty level of one spin lies under a filled one of the other, goes from 1.29 to 0.02 eV. Electrons flow into that level, and the charge may spread. The settings with the hole are below, and then the last cycles without it and with it.

```
ENCUT = 450
LREAL = Auto
NBANDS = 367
ISMEAR = 0
SIGMA = 0.03
ISPIN = 2
METAGGA = R2SCAN
ICORELEVEL = 2
CLNT = 2
CLN = 1
CLL = 0
CLZ = 1
NELECT = 680.0
NUPDOWN = 24

       N       E                     dE             d eps       ncg     rms          rms(c)
DAV:  24    -0.955350013364E+03   -0.11466E-03   -0.28840E-04  9680   0.432E-02    0.447E-01
DAV:  25    -0.955349953155E+03    0.60209E-04   -0.44632E-05  7600   0.217E-02
   1 F= -.95534995E+03 E0= -.95534995E+03  d E =-.403856E-18  mag=    24.0011
the core state eigenenergies are
   9-  1s   -517.0077

       N       E                     dE             d eps       ncg     rms          rms(c)
DAV:   5    -0.108465194887E+04    0.11991E-03   -0.30050E-04  9220   0.542E-02    0.261E-01
DAV:   6    -0.108465190434E+04    0.44532E-04   -0.32862E-04 10130   0.584E-02
   1 F= -.10846519E+04 E0= -.10846480E+04  d E =-.789008E-02  mag=    24.0000
```

VASP's list of core levels for the supercell without the hole has it at -517.0077 eV. So the hole adds (-1084.648) − (-955.350) + (-517.008) + 0.301 = -646.005 eV to the level's depth.

A hole in Cr1's 2p shell, on a 3×2×2 mesh, with a net moment of 24 μB before it. The net moment is held, since making a hole flips no spin. The hole pulls an empty level down to the valence top or below it, and the gap, which is negative if an empty level of one spin lies under a filled one of the other, goes from 1.29 to 0.02 eV. Electrons flow into that level, and the charge may spread. The settings with the hole are below, and then the last cycles without it and with it.

```
ENCUT = 450
LREAL = Auto
NBANDS = 368
ISMEAR = 0
SIGMA = 0.03
ISPIN = 2
NELECT = 682.0
METAGGA = R2SCAN
ICORELEVEL = 2
CLNT = 3
CLN = 2
CLL = 1
CLZ = 1
NUPDOWN = 24

       N       E                     dE             d eps       ncg     rms          rms(c)
DAV:  20    -0.957255548100E+03   -0.10925E-03   -0.56136E-03 13680   0.144E-01    0.155E-01
DAV:  21    -0.957255481829E+03    0.66271E-04   -0.76972E-04 13872   0.124E-01
   1 F= -.95725548E+03 E0= -.95725548E+03  d E =-.153321E-21  mag=    24.0007
the core state eigenenergies are
  73-  1s  -5927.7218  2s   -681.4196  2p   -575.6391

       N       E                     dE             d eps       ncg     rms          rms(c)
DAV:  25    -0.129313702191E+04    0.14919E-03   -0.15979E-04  7912   0.137E-01    0.855E-02
DAV:  26    -0.129313705076E+04   -0.28849E-04   -0.15073E-04  7832   0.659E-02
   1 F= -.12931371E+04 E0= -.12931338E+04  d E =-.651746E-02  mag=    24.0000
```

VASP's list of core levels for the supercell without the hole has it at -575.6391 eV. So the hole adds (-1293.134) − (-957.255) + (-575.639) + 0.301 = -911.217 eV to the level's depth.

A hole in Cr2's 2p shell, on a 3×2×2 mesh, with a net moment of 24 μB before it. The atom's own moment goes from 1.91 to 2.53 μB. The net moment is held, since making a hole flips no spin. The hole pulls an empty level down to the valence top or below it, and the gap, which is negative if an empty level of one spin lies under a filled one of the other, goes from 1.29 to 0.01 eV. Electrons flow into that level, and the charge may spread. The settings with the hole are below, and then the last cycles without it and with it.

```
ENCUT = 450
LREAL = Auto
NBANDS = 368
ISMEAR = 0
SIGMA = 0.1
ISPIN = 2
NELECT = 682.0
METAGGA = R2SCAN
ICORELEVEL = 2
CLNT = 3
CLN = 2
CLL = 1
CLZ = 1
NUPDOWN = 24

       N       E                     dE             d eps       ncg     rms          rms(c)
DAV:  24    -0.957157937345E+03    0.15957E-03   -0.35774E-04 10472   0.584E-02    0.916E-02
DAV:  25    -0.957157872577E+03    0.64768E-04   -0.35407E-04 10072   0.536E-02
   1 F= -.95715787E+03 E0= -.95715787E+03  d E =-.834691E-18  mag=    24.0004
the core state eigenenergies are
  73-  1s  -5925.7205  2s   -678.7158  2p   -572.9839

       N       E                     dE             d eps       ncg     rms          rms(c)
DAV:  20    -0.129491353421E+04    0.13396E-03   -0.38908E-04 10120   0.223E-01    0.974E-02
DAV:  21    -0.129491355362E+04   -0.19408E-04   -0.10404E-04  7664   0.582E-02
   1 F= -.12949136E+04 E0= -.12948885E+04  d E =-.500384E-01  mag=    24.0000
```

VASP's list of core levels for the supercell without the hole has it at -572.9839 eV. So the hole adds (-1294.889) − (-957.158) + (-572.984) + 0.301 = -910.414 eV to the level's depth.

| Site | Depth (eV) | Hole taken from | What it adds (eV) | Sum (eV) |
| --- | --- | --- | --- | --- |
| Li1 | 47.267 | Li1 | -40.246 | 7.022 |
| O1 | 518.670 | O1 | -645.907 | -127.236 |
| O2 | 519.042 | O2 | -646.005 | -126.963 |
| O3 | 518.463 | O1 | -645.907 | -127.444 |
| Cr1 | 577.844 | Cr1 | -911.217 | -333.373 |
| Cr2 | 575.172 | Cr2 | -910.414 | -335.242 |

### Shifts

The mean of Li's sums in Li2Cr2O7, weighted by atoms, is 5.940 eV. So Li1's line lies at 7.299 − (5.940) = +1.36 eV from it. The column without the hole is the same difference of the depths alone, and the error bar is how much that changes in LAK.

| Element | Reference | Mean of its sums (eV) |
| --- | --- | --- |
| Li | Li2Cr2O7 | 5.940 |
| O | Li2Cr2O7 | -128.244 |
| Na | Na2Cr2O7 | -183.939 |
| Cr | Li2Cr2O7 | -333.916 |
| Cu | CrCuO4 | -268.172 |

| Line | Phase | Site | Atoms | Reference | Shift (eV) | That shell's level, without the hole (eV) | Own hole |
| --- | --- | --- | --- | --- | --- | --- | --- |
| Li 1s | S64 | Li1 | 1 | Li2Cr2O7 | +1.36 ± 0.09 | +1.48 | yes |
| Li 1s | S64 | Li2 | 1 | Li2Cr2O7 | +1.41 ± 0.08 | +1.53 | no |
| Li 1s | S64 | Li3 | 1 | Li2Cr2O7 | +1.53 ± 0.09 | +1.61 | no |
| Li 1s | S64 | Li4 | 1 | Li2Cr2O7 | +1.52 ± 0.09 | +1.59 | no |
| Li 1s | S64 | Li5 | 1 | Li2Cr2O7 | +1.43 ± 0.09 | +1.56 | no |
| Li 1s | S64 | Li6 | 1 | Li2Cr2O7 | +1.58 ± 0.09 | +1.65 | yes |
| Li 1s | Li2Cr2O7 | Li1 | 4 | Li2Cr2O7 | -0.25 ± 0.01 | -0.18 | yes |
| Li 1s | Li2Cr2O7 | Li2 | 4 | Li2Cr2O7 | +0.25 ± 0.01 | +0.18 | yes |
| Li 1s | Li2CrO4 | Li1 | 6 | Li2Cr2O7 | -0.55 ± 0.05 | -0.47 | yes |
| Li 1s | Li2CrO4 | Li2 | 6 | Li2Cr2O7 | -0.50 ± 0.05 | -0.42 | no |
| Li 1s | LiCr3O8 | Li1 | 2 | Li2Cr2O7 | +1.08 ± 0.11 | +1.25 | yes |
| O 1s | S64 | O1 | 1 | Li2Cr2O7 | +1.20 ± 0.47 | +1.66 | yes |
| O 1s | S64 | O2 | 1 | Li2Cr2O7 | +1.13 ± 0.46 | +1.44 | yes |
| O 1s | S64 | O3 | 1 | Li2Cr2O7 | +1.18 ± 0.46 | +1.40 | yes |
| O 1s | S64 | O4 | 1 | Li2Cr2O7 | +1.32 ± 0.47 | +1.62 | no |
| O 1s | S64 | O5 | 1 | Li2Cr2O7 | +1.87 ± 0.43 | +1.97 | no |
| O 1s | S64 | O6 | 1 | Li2Cr2O7 | +1.51 ± 0.41 | +1.69 | no |
| O 1s | S64 | O7 | 1 | Li2Cr2O7 | +1.27 ± 0.45 | +1.50 | no |
| O 1s | S64 | O8 | 1 | Li2Cr2O7 | +1.17 ± 0.46 | +1.47 | no |
| O 1s | S64 | O9 | 1 | Li2Cr2O7 | +1.21 ± 0.45 | +1.43 | no |
| O 1s | S64 | O10 | 1 | Li2Cr2O7 | +1.89 ± 0.43 | +1.99 | yes |
| O 1s | S64 | O11 | 1 | Li2Cr2O7 | +1.35 ± 0.46 | +1.65 | no |
| O 1s | S64 | O12 | 1 | Li2Cr2O7 | +1.24 ± 0.46 | +1.46 | no |
| O 1s | S64 | O13 | 1 | Li2Cr2O7 | +1.22 ± 0.45 | +1.53 | no |
| O 1s | S64 | O14 | 1 | Li2Cr2O7 | +1.37 ± 0.46 | +1.66 | no |
| O 1s | S64 | O15 | 1 | Li2Cr2O7 | +1.27 ± 0.46 | +1.57 | yes |
| O 1s | S64 | O16 | 1 | Li2Cr2O7 | +1.25 ± 0.45 | +1.48 | no |
| O 1s | S64 | O17 | 1 | Li2Cr2O7 | +1.53 ± 0.42 | +1.71 | no |
| O 1s | S64 | O18 | 1 | Li2Cr2O7 | +1.36 ± 0.45 | +1.66 | no |
| O 1s | S64 | O19 | 1 | Li2Cr2O7 | +1.83 ± 0.43 | +1.94 | no |
| O 1s | S64 | O20 | 1 | Li2Cr2O7 | +1.24 ± 0.46 | +1.46 | no |
| O 1s | S64 | O21 | 1 | Li2Cr2O7 | +1.16 ± 0.46 | +1.47 | no |
| O 1s | S64 | O22 | 1 | Li2Cr2O7 | +1.25 ± 0.46 | +1.48 | no |
| O 1s | S64 | O23 | 1 | Li2Cr2O7 | +1.52 ± 0.42 | +1.70 | yes |
| O 1s | S64 | O24 | 1 | Li2Cr2O7 | +1.87 ± 0.42 | +1.97 | no |
| O 1s | S64 | O25 | 1 | Li2Cr2O7 | +1.56 ± 0.42 | +1.81 | yes |
| O 1s | S64 | O26 | 1 | Li2Cr2O7 | +1.61 ± 0.42 | +1.79 | no |
| O 1s | S64 | O27 | 1 | Li2Cr2O7 | +1.31 ± 0.45 | +1.53 | no |
| O 1s | S64 | O28 | 1 | Li2Cr2O7 | +1.36 ± 0.46 | +1.66 | no |
| O 1s | Li2Cr2O7 | O1 | 4 | Li2Cr2O7 | -0.05 ± 0.01 | -0.05 | no |
| O 1s | Li2Cr2O7 | O2 | 4 | Li2Cr2O7 | -0.20 ± <0.01 | -0.20 | yes |
| O 1s | Li2Cr2O7 | O3 | 4 | Li2Cr2O7 | +0.04 ± <0.01 | +0.05 | no |
| O 1s | Li2Cr2O7 | O4 | 4 | Li2Cr2O7 | +0.02 ± 0.01 | +0.02 | no |
| O 1s | Li2Cr2O7 | O5 | 4 | Li2Cr2O7 | -0.08 ± <0.01 | -0.01 | yes |
| O 1s | Li2Cr2O7 | O6 | 4 | Li2Cr2O7 | +0.43 ± 0.03 | +0.35 | yes |
| O 1s | Li2Cr2O7 | O7 | 4 | Li2Cr2O7 | -0.16 ± 0.01 | -0.16 | no |
| O 1s | CrCuO4 | O1 | 4 | Li2Cr2O7 | +1.23 ± 0.06 | +1.59 | yes |
| O 1s | CrCuO4 | O2 | 4 | Li2Cr2O7 | +0.98 ± 0.02 | +1.64 | yes |
| O 1s | Na2Cr2O7 | O1 | 2 | Li2Cr2O7 | +0.09 ± 0.03 | -0.07 | no |
| O 1s | Na2Cr2O7 | O2 | 2 | Li2Cr2O7 | +0.66 ± 0.02 | +0.34 | yes |
| O 1s | Na2Cr2O7 | O3 | 2 | Li2Cr2O7 | +0.04 ± 0.02 | -0.12 | no |
| O 1s | Na2Cr2O7 | O4 | 2 | Li2Cr2O7 | +0.06 ± 0.03 | -0.10 | no |
| O 1s | Na2Cr2O7 | O5 | 2 | Li2Cr2O7 | +0.63 ± 0.02 | +0.38 | yes |
| O 1s | Na2Cr2O7 | O6 | 2 | Li2Cr2O7 | +0.13 ± 0.03 | -0.03 | no |
| O 1s | Na2Cr2O7 | O7 | 2 | Li2Cr2O7 | +0.04 ± 0.02 | -0.12 | no |
| O 1s | Na2Cr2O7 | O8 | 2 | Li2Cr2O7 | -0.04 ± 0.03 | -0.16 | no |
| O 1s | Na2Cr2O7 | O9 | 2 | Li2Cr2O7 | +0.01 ± 0.03 | -0.14 | no |
| O 1s | Na2Cr2O7 | O10 | 2 | Li2Cr2O7 | -0.09 ± 0.03 | -0.21 | yes |
| O 1s | Na2Cr2O7 | O11 | 2 | Li2Cr2O7 | +0.09 ± 0.03 | -0.07 | no |
| O 1s | Na2Cr2O7 | O12 | 2 | Li2Cr2O7 | +0.04 ± 0.03 | -0.12 | no |
| O 1s | Na2Cr2O7 | O13 | 2 | Li2Cr2O7 | +0.06 ± 0.02 | -0.10 | yes |
| O 1s | Na2Cr2O7 | O14 | 2 | Li2Cr2O7 | +0.13 ± 0.02 | -0.02 | no |
| O 1s | Li2CrO4 | O1 | 6 | Li2Cr2O7 | -0.13 ± 0.03 | -0.45 | yes |
| O 1s | Li2CrO4 | O2 | 6 | Li2Cr2O7 | -0.23 ± 0.02 | -0.55 | no |
| O 1s | Li2CrO4 | O3 | 6 | Li2Cr2O7 | -0.12 ± 0.03 | -0.45 | no |
| O 1s | Li2CrO4 | O4 | 6 | Li2Cr2O7 | -0.12 ± 0.03 | -0.44 | no |
| O 1s | LiCr3O8 | O1 | 4 | Li2Cr2O7 | +1.01 ± 0.47 | +1.34 | yes |
| O 1s | LiCr3O8 | O2 | 4 | Li2Cr2O7 | +1.28 ± 0.42 | +1.71 | yes |
| O 1s | LiCr3O8 | O3 | 8 | Li2Cr2O7 | +0.80 ± 0.47 | +1.13 | no |
| Na 1s | S64 | Na1 | 1 | Na2Cr2O7 | +1.05 ± 0.14 | +1.38 | yes |
| Na 1s | Na2Cr2O7 | Na1 | 2 | Na2Cr2O7 | +0.16 ± 0.01 | +0.17 | yes |
| Na 1s | Na2Cr2O7 | Na2 | 2 | Na2Cr2O7 | -0.19 ± 0.01 | -0.16 | yes |
| Na 1s | Na2Cr2O7 | Na3 | 2 | Na2Cr2O7 | -0.07 ± 0.01 | -0.04 | no |
| Na 1s | Na2Cr2O7 | Na4 | 2 | Na2Cr2O7 | +0.10 ± 0.03 | +0.03 | yes |
| Cr 2p | S64 | Cr1 | 1 | Li2Cr2O7 | +0.88 ± 0.45 | +1.64 | no |
| Cr 2p | S64 | Cr2 | 1 | Li2Cr2O7 | +0.76 ± 0.43 | +1.53 | yes |
| Cr 2p | S64 | Cr3 | 1 | Li2Cr2O7 | +0.81 ± 0.44 | +1.58 | no |
| Cr 2p | S64 | Cr4 | 1 | Li2Cr2O7 | +0.93 ± 0.44 | +1.69 | no |
| Cr 2p | S64 | Cr5 | 1 | Li2Cr2O7 | +0.87 ± 0.44 | +1.64 | no |
| Cr 2p | S64 | Cr6 | 1 | Li2Cr2O7 | +0.93 ± 0.45 | +1.70 | no |
| Cr 2p | S64 | Cr7 | 1 | Li2Cr2O7 | +0.88 ± 0.45 | +1.64 | no |
| Cr 2p | S64 | Cr8 | 1 | Li2Cr2O7 | +0.88 ± 0.44 | +1.64 | no |
| Cr 2p | Li2Cr2O7 | Cr1 | 4 | Li2Cr2O7 | +0.04 ± <0.01 | +0.07 | yes |
| Cr 2p | Li2Cr2O7 | Cr2 | 4 | Li2Cr2O7 | -0.04 ± <0.01 | -0.07 | yes |
| Cr 2p | CrCuO4 | Cr1 | 2 | Li2Cr2O7 | +0.46 ± 0.36 | +1.23 | yes |
| Cr 2p | Na2Cr2O7 | Cr1 | 2 | Li2Cr2O7 | +0.20 ± 0.42 | +0.01 | no |
| Cr 2p | Na2Cr2O7 | Cr2 | 2 | Li2Cr2O7 | +0.12 ± 0.42 | -0.11 | yes |
| Cr 2p | Na2Cr2O7 | Cr3 | 2 | Li2Cr2O7 | +0.22 ± 0.43 | +0.03 | yes |
| Cr 2p | Na2Cr2O7 | Cr4 | 2 | Li2Cr2O7 | +0.17 ± 0.43 | -0.05 | no |
| Cr 2p | Li2CrO4 | Cr1 | 6 | Li2Cr2O7 | +0.17 ± 0.01 | -0.12 | yes |
| Cr 2p | LiCr3O8 | Cr1 | 4 | Li2Cr2O7 | +0.54 ± 0.40 | +1.33 | yes |
| Cr 2p | LiCr3O8 | Cr2 | 2 | Li2Cr2O7 | -1.33 ± 0.60 | -1.35 | yes |
| Cu 2p | S64 | Cu1 | 1 | CrCuO4 | -0.15 ± 0.43 | -1.65 | yes |

Where a hole closes the gap in one of two crystals that are compared, that crystal's correction for images is added to the ± of that line's shifts and spacings, and where it does in both, the difference between their corrections is.

The spacing of two elements' lines needs no valence top, and no correction for images while both holes stay compact, so its change from a competing phase is the surer mark. Its error bar is how much the same change, taken from the depths alone, differs in LAK.

| Lines | Phase | Competing phase | Difference of the mean sums (eV) | The same in the competing phase (eV) | Change (eV) |
| --- | --- | --- | --- | --- | --- |
| O 1s − Li 1s | S64 | Li2Cr2O7 | -134.260 | -134.184 | -0.08 ± 0.36 |
| O 1s − Li 1s | S64 | Li2CrO4 | -134.260 | -133.810 | -0.45 ± 0.36 |
| O 1s − Li 1s | S64 | LiCr3O8 | -134.260 | -134.294 | +0.03 ± 0.11 |
| Cr 2p − Li 1s | S64 | Li2Cr2O7 | -340.462 | -339.856 | -0.61 ± 0.35 |
| Cr 2p − Li 1s | S64 | Li2CrO4 | -340.462 | -339.164 | -1.30 ± 0.35 |
| Cr 2p − Li 1s | S64 | LiCr3O8 | -340.462 | -341.018 | +0.56 ± 0.11 |
| Na 1s − O 1s | S64 | Na2Cr2O7 | -56.044 | -55.827 | -0.22 ± 0.35 |
| Cr 2p − O 1s | S64 | Li2Cr2O7 | -206.201 | -205.672 | -0.53 ± 0.32 |
| Cr 2p − O 1s | S64 | CrCuO4 | -206.201 | -206.320 | +0.12 ± 0.42 |
| Cr 2p − O 1s | S64 | Na2Cr2O7 | -206.201 | -205.625 | -0.58 ± 0.43 |
| Cr 2p − O 1s | S64 | Li2CrO4 | -206.201 | -205.354 | -0.85 ± 0.33 |
| Cr 2p − O 1s | S64 | LiCr3O8 | -206.201 | -206.724 | +0.52 ± 0.03 |
| Cu 2p − O 1s | S64 | CrCuO4 | -141.475 | -141.033 | -0.44 ± 0.90 |
| Cr 2p − Na 1s | S64 | Na2Cr2O7 | -150.158 | -149.798 | -0.36 ± 0.12 |
| Cu 2p − Cr 2p | S64 | CrCuO4 | 64.727 | 65.287 | -0.56 ± 0.51 |

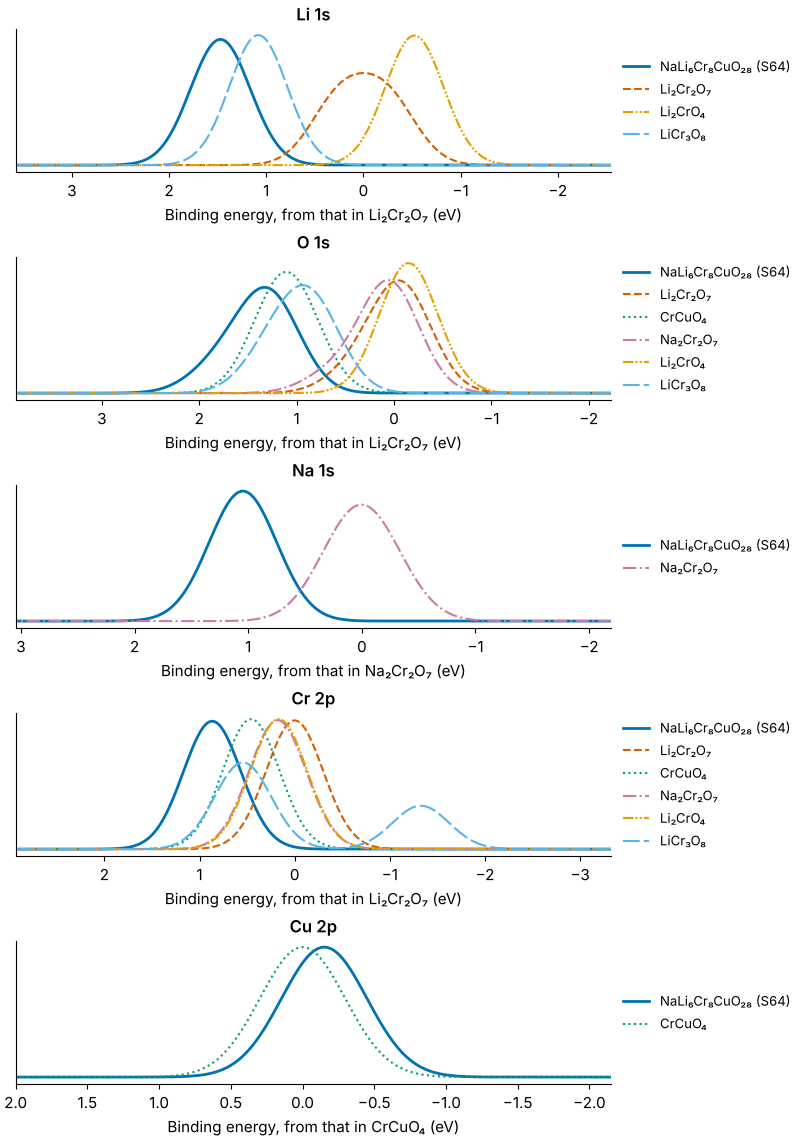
The core-level photoemission lines of NaLi6Cr8CuO28 (S64) and of its competing phases, with a core hole, in r²SCAN. Each crystal's energies are counted from its own valence top, or Fermi level if it has no gap, so unless both are metals, an offset between two crystals' lines includes the difference between those zeros. Each panel's zero is the mean line of the phase that its axis names. Lines are drawn 0.7 eV wide, without spin–orbit partners or satellites.

### Wall times

Each is the whole time from the start to the converged result. Like runs can differ several times over from one machine to another.

```
VASP, r²SCAN, core levels, NaLi6Cr8CuO28 (S64), 44 atoms, 500 eV, 3×3×3 k-points: 21.1 min on 16 virtual CPU cores (AMD EPYC)
VASP, LAK, core levels, NaLi6Cr8CuO28 (S64), 44 atoms, 500 eV, 3×3×3 k-points: 38.1 min on 16 virtual CPU cores (AMD EPYC)
VASP, r²SCAN, permittivity, NaLi6Cr8CuO28 (S64), 44 atoms, 450 eV, 5×5×4 k-points: 48.1 min on 60 virtual CPU cores (AMD EPYC)
VASP, r²SCAN, ground state, a hole in Li1's 1s and its K edge, NaLi6Cr8CuO28 (S64), 88 atoms, 450 eV, 3×2×2 k-points, then 960 bands on 3×3×3: 16.0 min on 60 virtual CPU cores (AMD EPYC)
VASP, r²SCAN, ground state, a hole in Li6's 1s and its K edge, NaLi6Cr8CuO28 (S64), 88 atoms, 450 eV, 3×2×2 k-points, then 960 bands on 3×3×3: 20.5 min on 60 virtual CPU cores (AMD EPYC)
VASP, r²SCAN, ground state, a hole in O1's 1s and its K edge, NaLi6Cr8CuO28 (S64), 88 atoms, 450 eV, 3×2×2 k-points, then 960 bands on 3×3×3: 30.0 min on 60 virtual CPU cores (AMD EPYC)
VASP, r²SCAN, ground state, a hole in O2's 1s and its K edge, NaLi6Cr8CuO28 (S64), 88 atoms, 450 eV, 3×2×2 k-points, then 960 bands on 3×3×3: 18.6 min on 60 virtual CPU cores (AMD EPYC)
VASP, r²SCAN, ground state, a hole in O3's 1s and its K edge, NaLi6Cr8CuO28 (S64), 88 atoms, 450 eV, 3×2×2 k-points, then 960 bands on 3×3×3: 202.2 min on 60 virtual CPU cores (AMD EPYC)
VASP, r²SCAN, ground state, a hole in O10's 1s and its K edge, NaLi6Cr8CuO28 (S64), 88 atoms, 450 eV, 3×2×2 k-points, then 960 bands on 3×3×3: 49.6 min on 60 virtual CPU cores (AMD EPYC)
VASP, r²SCAN, ground state, a hole in O15's 1s and its K edge, NaLi6Cr8CuO28 (S64), 88 atoms, 450 eV, 3×2×2 k-points, then 960 bands on 3×3×3: 16.4 min on 60 virtual CPU cores (Intel(R) Xeon(R) Processor)
VASP, r²SCAN, ground state, a hole in O23's 1s and its K edge, NaLi6Cr8CuO28 (S64), 88 atoms, 450 eV, 3×2×2 k-points, then 960 bands on 3×3×3: 45.4 min on 60 virtual CPU cores (AMD EPYC)
VASP, r²SCAN, ground state, a hole in O25's 1s and its K edge, NaLi6Cr8CuO28 (S64), 88 atoms, 450 eV, 3×2×2 k-points, then 960 bands on 3×3×3: 14.1 min on 60 virtual CPU cores (AMD EPYC)
VASP, r²SCAN, ground state, a hole in Na1's 1s and its K edge, NaLi6Cr8CuO28 (S64), 88 atoms, 450 eV, 3×2×2 k-points, then 960 bands on 3×3×3: 19.2 min on 60 virtual CPU cores (AMD EPYC)
VASP, r²SCAN, ground state and a hole in Cr2's 2p, NaLi6Cr8CuO28 (S64), 88 atoms, 450 eV, 3×2×2 k-points: 55.5 min on 16 virtual CPU cores (AMD EPYC)
VASP, r²SCAN, ground state and a hole in Cu1's 2p, NaLi6Cr8CuO28 (S64), 88 atoms, 450 eV, 3×2×2 k-points: 37.4 min on 16 virtual CPU cores (AMD EPYC)
VASP, r²SCAN, core levels, Li2Cr2O7, 44 atoms, 500 eV, 4×3×3 k-points: 10.6 min on 16 virtual CPU cores (AMD EPYC)
VASP, LAK, core levels, Li2Cr2O7, 44 atoms, 500 eV, 4×3×3 k-points: 11.5 min on 16 virtual CPU cores (AMD EPYC)
VASP, r²SCAN, permittivity, Li2Cr2O7, 44 atoms, 450 eV, 4×4×3 k-points: 14.8 min on 16 virtual CPU cores (AMD EPYC)
VASP, r²SCAN, ground state, a hole in Li1's 1s and its K edge, Li2Cr2O7, 88 atoms, 450 eV, 2×2×2 k-points, then 832 bands on 3×3×3: 82.5 min on 16 virtual CPU cores (AMD EPYC)
VASP, r²SCAN, ground state, a hole in Li2's 1s and its K edge, Li2Cr2O7, 88 atoms, 450 eV, 2×2×2 k-points, then 832 bands on 3×3×3: 28.4 min on 16 virtual CPU cores (AMD EPYC)
VASP, r²SCAN, ground state, a hole in O2's 1s and its K edge, Li2Cr2O7, 88 atoms, 450 eV, 2×2×2 k-points, then 832 bands on 3×3×3: 41.0 min on 16 virtual CPU cores (AMD EPYC)
VASP, r²SCAN, ground state, a hole in O5's 1s and its K edge, Li2Cr2O7, 88 atoms, 450 eV, 2×2×2 k-points, then 832 bands on 3×3×3: 49.2 min on 16 virtual CPU cores (AMD EPYC)
VASP, r²SCAN, ground state, a hole in O6's 1s and its K edge, Li2Cr2O7, 88 atoms, 450 eV, 2×2×2 k-points, then 832 bands on 3×3×3: 49.4 min on 16 virtual CPU cores (Intel(R) Xeon(R) Processor @ 2.80GHz)
VASP, r²SCAN, ground state and a hole in Cr1's 2p, Li2Cr2O7, 88 atoms, 450 eV, 2×2×2 k-points: 14.7 min on 16 virtual CPU cores (AMD EPYC)
VASP, r²SCAN, ground state and a hole in Cr2's 2p, Li2Cr2O7, 88 atoms, 450 eV, 2×2×2 k-points: 19.9 min on 16 virtual CPU cores (AMD EPYC)
VASP, r²SCAN, core levels, CrCuO4, 12 atoms, 500 eV, 5×5×4 k-points: 2.2 min on 16 virtual CPU cores (AMD EPYC)
VASP, LAK, core levels, CrCuO4, 12 atoms, 500 eV, 5×5×4 k-points: 1.6 min on 16 virtual CPU cores (AMD EPYC)
VASP, r²SCAN, permittivity, CrCuO4, 12 atoms, 450 eV, 7×7×6 k-points: 6.2 min on 16 virtual CPU cores (AMD EPYC)
VASP, r²SCAN, ground state, a hole in O1's 1s and its K edge, CrCuO4, 72 atoms, 450 eV, 3×3×3 k-points, then 780 bands on 3×3×3: 18.0 min on 60 virtual CPU cores (AMD EPYC)
VASP, r²SCAN, ground state, a hole in O2's 1s and its K edge, CrCuO4, 72 atoms, 450 eV, 3×3×3 k-points, then 780 bands on 3×3×3: 24.3 min on 60 virtual CPU cores (AMD EPYC)
VASP, r²SCAN, ground state and a hole in Cr1's 2p, CrCuO4, 72 atoms, 450 eV, 3×3×3 k-points: 33.3 min on 16 virtual CPU cores (AMD EPYC)
VASP, r²SCAN, ground state and a hole in Cu1's 2p, CrCuO4, 72 atoms, 450 eV, 3×3×3 k-points: 46.4 min on 16 virtual CPU cores (AMD EPYC)
VASP, r²SCAN, core levels, Na2Cr2O7, 44 atoms, 500 eV, 4×3×3 k-points: 17.2 min on 16 virtual CPU cores (AMD EPYC)
VASP, LAK, core levels, Na2Cr2O7, 44 atoms, 500 eV, 4×3×3 k-points: 17.5 min on 16 virtual CPU cores (AMD EPYC)
VASP, r²SCAN, permittivity, Na2Cr2O7, 44 atoms, 450 eV, 4×3×3 k-points: 14.5 min on 16 virtual CPU cores (AMD EPYC)
VASP, r²SCAN, ground state, a hole in O2's 1s and its K edge, Na2Cr2O7, 88 atoms, 450 eV, 2×2×2 k-points, then 944 bands on 3×3×2: 35.8 min on 16 virtual CPU cores (AMD EPYC)
VASP, r²SCAN, ground state, a hole in O5's 1s and its K edge, Na2Cr2O7, 88 atoms, 450 eV, 2×2×2 k-points, then 944 bands on 3×3×2: 28.6 min on 16 virtual CPU cores (AMD EPYC)
VASP, r²SCAN, ground state, a hole in O10's 1s and its K edge, Na2Cr2O7, 88 atoms, 450 eV, 2×2×2 k-points, then 944 bands on 3×3×2: 41.3 min on 16 virtual CPU cores (AMD EPYC)
VASP, r²SCAN, ground state, a hole in O13's 1s and its K edge, Na2Cr2O7, 88 atoms, 450 eV, 2×2×2 k-points, then 944 bands on 3×3×2: 40.0 min on 16 virtual CPU cores (Intel(R) Xeon(R) Processor)
VASP, r²SCAN, ground state, a hole in Na1's 1s and its K edge, Na2Cr2O7, 88 atoms, 450 eV, 2×2×2 k-points, then 960 bands on 3×3×2: 36.9 min on 16 virtual CPU cores (AMD EPYC)
VASP, r²SCAN, ground state, a hole in Na2's 1s and its K edge, Na2Cr2O7, 88 atoms, 450 eV, 2×2×2 k-points, then 960 bands on 3×3×2: 46.1 min on 16 virtual CPU cores (AMD EPYC)
VASP, r²SCAN, ground state, a hole in Na4's 1s and its K edge, Na2Cr2O7, 88 atoms, 450 eV, 2×2×2 k-points, then 960 bands on 3×3×2: 45.5 min on 16 virtual CPU cores (AMD EPYC)
VASP, r²SCAN, ground state and a hole in Cr2's 2p, Na2Cr2O7, 88 atoms, 450 eV, 2×2×2 k-points: 39.4 min on 16 virtual CPU cores (AMD EPYC)
VASP, r²SCAN, ground state and a hole in Cr3's 2p, Na2Cr2O7, 88 atoms, 450 eV, 2×2×2 k-points: 35.1 min on 16 virtual CPU cores (AMD EPYC)
VASP, r²SCAN, core levels, Li2CrO4, 42 atoms, 500 eV, 3×3×3 k-points: 4.5 min on 16 virtual CPU cores (AMD EPYC)
VASP, LAK, core levels, Li2CrO4, 42 atoms, 500 eV, 3×3×3 k-points: 5.6 min on 16 virtual CPU cores (AMD EPYC)
VASP, r²SCAN, permittivity, Li2CrO4, 42 atoms, 450 eV, 3×3×3 k-points: 5.9 min on 16 virtual CPU cores (AMD EPYC)
VASP, r²SCAN, ground state, a hole in Li1's 1s and its K edge, Li2CrO4, 42 atoms, 450 eV, 3×3×3 k-points, then 416 bands on 4×4×4: 18.0 min on 16 virtual CPU cores (AMD EPYC)
VASP, r²SCAN, ground state, a hole in O1's 1s and its K edge, Li2CrO4, 42 atoms, 450 eV, 3×3×3 k-points, then 416 bands on 4×4×4: 24.9 min on 16 virtual CPU cores (AMD EPYC)
VASP, r²SCAN, ground state and a hole in Cr1's 2p, Li2CrO4, 42 atoms, 450 eV, 3×3×3 k-points: 8.6 min on 16 virtual CPU cores (AMD EPYC)
VASP, r²SCAN, core levels, LiCr3O8, 24 atoms, 500 eV, 4×4×3 k-points: 9.2 min on 16 virtual CPU cores (AMD EPYC)
VASP, LAK, core levels, LiCr3O8, 24 atoms, 500 eV, 4×4×3 k-points: 9.5 min on 16 virtual CPU cores (AMD EPYC)
VASP, r²SCAN, permittivity, LiCr3O8, 24 atoms, 450 eV, 5×5×4 k-points: 11.7 min on 16 virtual CPU cores (AMD EPYC)
VASP, r²SCAN, ground state, a hole in Li1's 1s and its K edge, LiCr3O8, 96 atoms, 450 eV, 3×2×2 k-points, then 1020 bands on 3×3×3: 54.4 min on 60 virtual CPU cores (Intel(R) Xeon(R) Processor)
VASP, r²SCAN, ground state, a hole in O1's 1s and its K edge, LiCr3O8, 96 atoms, 450 eV, 3×2×2 k-points, then 1020 bands on 3×3×3: 28.3 min on 60 virtual CPU cores (AMD EPYC)
VASP, r²SCAN, ground state, a hole in O2's 1s and its K edge, LiCr3O8, 96 atoms, 450 eV, 3×2×2 k-points, then 1020 bands on 3×3×3: 114.8 min on 60 virtual CPU cores (AMD EPYC)
VASP, r²SCAN, ground state and a hole in Cr1's 2p, LiCr3O8, 96 atoms, 450 eV, 3×2×2 k-points: 52.3 min on 16 virtual CPU cores (AMD EPYC)
VASP, r²SCAN, ground state and a hole in Cr2's 2p, LiCr3O8, 96 atoms, 450 eV, 3×2×2 k-points: 82.8 min on 16 virtual CPU cores (AMD EPYC)
```

## Valence photoemission of NaLi6Cr8CuO28, polymorph S64

An X-ray ejects a valence electron from close to a nucleus, where its orbital is much as in the free atom. So the spectrum is the density of filled states, with each element's s, p, d and f parts weighted by that atomic shell's cross-section: I(E) = Σ (σ/s) × D(E), with s the share that is explained below. The weights fall at different rates as the photons harden, so two photon energies tell the orbitals apart.

The states are from r²SCAN, at a cutoff of 500 eV, on the structure that r²SCAN+rVV10 relaxed, and are repeated in LAK, a meta-GGA of another design, for an error bar. Their energies are Kohn–Sham levels, which put localised bands at too small a binding energy. Spin–orbit splitting, satellites, lifetimes and the angle of emission are left out. Spectra are broadened to 0.6 eV at half height.

A cross-section is for a whole electron, while D(E) counts only the part of each state that lies inside the atoms' spheres. So each cross-section is divided by the share of the free atom's orbital that lies inside the same sphere. That is rough where the share is small, as for a cation's empty outer shells.

Nothing bound by more than 34 eV is shown.

Polymorph S64 has the space group P1 and 44 atoms in its cell.

Spins in CrCuO4 are parallel (ferromagnetic), as relaxed, which need not be the lowest order; in LiCr3O8 are parallel (ferromagnetic), as relaxed, which need not be the lowest order. No phase here has a Hubbard U.

For reference, Li2Cr2O7, CrCuO4, Na2Cr2O7, Li2CrO4 and LiCr3O8 are relaxed in the same way and put through the same calculation. They made up the lowest mixture of competing phases at 0 K in the learned potential of the structure search. DFT may favour another mixture, so a sample that split could hold other phases, with other spectra.

The cross-sections are calculated for free atoms in their ground configurations, in the Hartree–Fock–Slater model, without relativity. For each electron of a shell l they are σ = (4π²αω/3)[l R(l − 1)² + (l + 1) R(l + 1)²]/(2l + 1), with R the radial dipole integral to the continuum. Each orbital is given the cross-section of the element's outermost shell of that kind. Where the filled s or p shell beneath is in the valence too, states within 6 eV of that deep band's peak are given the deep shell's cross-section instead. A d or f part with no such shell in the valence is mostly the neighbours' tails, and gets no weight.

| Shell | Level in the free atom (eV) | Barns per electron at 1.5 keV | Barns per electron at 6 keV | Radius set for the sphere (Å) | Share inside it |
| --- | --- | --- | --- | --- | --- |
| Li 2s | -5.5 | 10.7 | 0.123 | 1.28 | 0.203 |
| Li 2p | -3.5 | 0.0302 | 0.0000921 | 1.28 | 0.132 |
| O 2s | -29.2 | 934 | 18.3 | 0.85 | 0.85 |
| O 2p | -14.2 | 63.5 | 0.31 | 0.85 | 0.778 |
| Na 3p | -3.0 | 5.25 | 0.0344 | 1.45 | 0.0663 |
| Na 2p | -36.3 | 423 | 2.74 | 1.45 | 0.999 |
| Cr 4s | -5.9 | 211 | 9.93 | 1.39 | 0.279 |
| Cr 4p | -3.2 | 46.3 | 0.737 | 1.39 | 0.0743 |
| Cr 3d | -6.5 | 173 | 0.605 | 1.39 | 0.927 |
| Cu 4s | -6.9 | 288 | 15.4 | 1.32 | 0.382 |
| Cu 4p | -3.4 | 62.2 | 1.28 | 1.32 | 0.0978 |
| Cu 3d | -10.2 | 784 | 3.57 | 1.32 | 0.975 |
| Na 3s | -5.1 | 85.5 | 2.13 | 1.45 | 0.228 |

### NaLi6Cr8CuO28, polymorph S64

In r²SCAN, on a 4×4×3 mesh, the highest filled level is at 1.5743 eV. The settings and the last cycles are below, and then, as a sample of VASP's projections, those of the highest filled band at the first k-point. The atoms are 6 Li, 28 O, 1 Na, 8 Cr, 1 Cu, in that order.

```
ENCUT = 500
ISMEAR = 0
SIGMA = 0.03
METAGGA = R2SCAN
LORBIT = 1
RWIGS = 1.28 0.85 1.45 1.39 1.32

       N       E                     dE             d eps       ncg     rms          rms(c)
DAV:  30    -0.426783255324E+03    0.48160E-04   -0.12702E-04  6976   0.123E-01    0.193E-02
DAV:  31    -0.426783271185E+03   -0.15861E-04   -0.66038E-05  6680   0.680E-02
   1 F= -.42678327E+03 E0= -.42678327E+03  d E =-.264403E-78

band   158 # energy    1.54802269 # occ.  2.00000000
ion      s     py     pz     px    dxy    dyz    dz2    dxz  x2-y2  fy3x2   fxyz   fyz2    fz3   fxz2   fzx2    fx3    tot
    1  0.000  0.000  0.000  0.000  0.000  0.000  0.000  0.000  0.000  0.000  0.000  0.000  0.000  0.000  0.000  0.000  0.000
    2  0.000  0.000  0.000  0.000  0.000  0.000  0.000  0.000  0.000  0.000  0.000  0.000  0.000  0.000  0.000  0.000  0.001
    3  0.000  0.000  0.000  0.000  0.000  0.000  0.000  0.000  0.000  0.000  0.000  0.000  0.000  0.000  0.000  0.000  0.000
    4  0.000  0.000  0.000  0.000  0.000  0.000  0.000  0.000  0.000  0.000  0.000  0.000  0.000  0.000  0.000  0.000  0.001
    5  0.000  0.000  0.000  0.000  0.000  0.000  0.000  0.000  0.000  0.000  0.000  0.000  0.000  0.000  0.000  0.000  0.001
    6  0.000  0.000  0.001  0.000  0.000  0.000  0.000  0.000  0.000  0.000  0.000  0.000  0.000  0.000  0.000  0.000  0.001
    7  0.000  0.004  0.002  0.004  0.000  0.000  0.000  0.000  0.000  0.000  0.000  0.000  0.000  0.000  0.000  0.000  0.009
    8  0.000  0.001  0.000  0.002  0.000  0.000  0.000  0.000  0.000  0.000  0.000  0.000  0.000  0.000  0.000  0.000  0.003
    9  0.000  0.000  0.000  0.000  0.000  0.000  0.000  0.000  0.000  0.000  0.000  0.000  0.000  0.000  0.000  0.000  0.000
   10  0.000  0.000  0.000  0.000  0.000  0.000  0.000  0.000  0.000  0.000  0.000  0.000  0.000  0.000  0.000  0.000  0.000
   11  0.000  0.000  0.001  0.001  0.000  0.000  0.000  0.000  0.000  0.000  0.000  0.000  0.000  0.000  0.000  0.000  0.002
   12  0.004  0.003  0.008  0.004  0.000  0.001  0.000  0.000  0.000  0.000  0.000  0.000  0.000  0.000  0.000  0.000  0.020
   13  0.000  0.003  0.003  0.004  0.000  0.000  0.000  0.000  0.000  0.000  0.000  0.000  0.000  0.000  0.000  0.000  0.009
   14  0.000  0.000  0.002  0.000  0.000  0.000  0.000  0.000  0.000  0.000  0.000  0.000  0.000  0.000  0.000  0.000  0.002
   15  0.000  0.001  0.002  0.000  0.000  0.000  0.000  0.000  0.000  0.000  0.000  0.000  0.000  0.000  0.000  0.000  0.003
   16  0.000  0.000  0.002  0.000  0.000  0.000  0.000  0.000  0.000  0.000  0.000  0.000  0.000  0.000  0.000  0.000  0.002
   17  0.000  0.000  0.001  0.000  0.000  0.000  0.000  0.000  0.000  0.000  0.000  0.000  0.000  0.000  0.000  0.000  0.001
   18  0.000  0.000  0.000  0.000  0.000  0.000  0.000  0.000  0.000  0.000  0.000  0.000  0.000  0.000  0.000  0.000  0.001
   19  0.000  0.000  0.000  0.002  0.000  0.000  0.000  0.000  0.000  0.000  0.000  0.000  0.000  0.000  0.000  0.000  0.002
   20  0.000  0.001  0.002  0.005  0.000  0.000  0.000  0.000  0.000  0.000  0.000  0.000  0.000  0.000  0.000  0.000  0.008
   21  0.000  0.000  0.000  0.000  0.000  0.000  0.000  0.000  0.000  0.000  0.000  0.000  0.000  0.000  0.000  0.000  0.000
   22  0.000  0.000  0.007  0.013  0.000  0.000  0.000  0.000  0.000  0.000  0.000  0.000  0.000  0.000  0.000  0.000  0.020
   23  0.003  0.019  0.006  0.004  0.000  0.000  0.000  0.000  0.000  0.000  0.000  0.000  0.000  0.000  0.000  0.000  0.033
   24  0.000  0.000  0.001  0.006  0.000  0.000  0.000  0.000  0.000  0.000  0.000  0.000  0.000  0.000  0.000  0.000  0.007
   25  0.000  0.003  0.001  0.001  0.000  0.000  0.000  0.000  0.000  0.000  0.000  0.000  0.000  0.000  0.000  0.000  0.006
   26  0.000  0.000  0.000  0.000  0.000  0.000  0.000  0.000  0.000  0.000  0.000  0.000  0.000  0.000  0.000  0.000  0.001
   27  0.000  0.000  0.001  0.000  0.000  0.000  0.000  0.000  0.000  0.000  0.000  0.000  0.000  0.000  0.000  0.000  0.001
   28  0.000  0.001  0.000  0.001  0.000  0.000  0.000  0.000  0.000  0.000  0.000  0.000  0.000  0.000  0.000  0.000  0.003
   29  0.001  0.000  0.000  0.002  0.000  0.000  0.000  0.000  0.000  0.000  0.000  0.000  0.000  0.000  0.000  0.000  0.003
   30  0.000  0.007  0.001  0.000  0.000  0.000  0.000  0.000  0.000  0.000  0.000  0.000  0.000  0.000  0.000  0.000  0.009
   31  0.003  0.004  0.001  0.002  0.000  0.000  0.000  0.000  0.000  0.000  0.000  0.000  0.000  0.000  0.000  0.000  0.011
   32  0.002  0.010  0.005  0.000  0.000  0.000  0.000  0.000  0.000  0.000  0.000  0.000  0.000  0.000  0.000  0.000  0.018
   33  0.000  0.001  0.000  0.003  0.000  0.000  0.000  0.000  0.000  0.000  0.000  0.000  0.000  0.000  0.000  0.000  0.005
   34  0.000  0.000  0.000  0.001  0.000  0.000  0.000  0.000  0.000  0.000  0.000  0.000  0.000  0.000  0.000  0.000  0.002
   35  0.000  0.000  0.000  0.000  0.000  0.000  0.000  0.000  0.000  0.000  0.000  0.000  0.000  0.000  0.000  0.000  0.000
   36  0.000  0.000  0.000  0.000  0.000  0.000  0.000  0.001  0.001  0.000  0.000  0.000  0.000  0.000  0.000  0.000  0.003
   37  0.001  0.002  0.001  0.003  0.037  0.000  0.000  0.013  0.024  0.000  0.000  0.001  0.000  0.000  0.000  0.000  0.082
   38  0.002  0.000  0.000  0.001  0.013  0.009  0.001  0.003  0.011  0.000  0.000  0.000  0.000  0.000  0.000  0.000  0.040
   39  0.000  0.000  0.000  0.000  0.000  0.000  0.003  0.000  0.004  0.000  0.000  0.000  0.000  0.000  0.000  0.000  0.009
   40  0.001  0.001  0.000  0.000  0.012  0.013  0.002  0.004  0.001  0.000  0.001  0.003  0.000  0.000  0.000  0.000  0.038
   41  0.000  0.000  0.000  0.000  0.000  0.000  0.000  0.000  0.000  0.000  0.000  0.000  0.000  0.000  0.000  0.000  0.001
   42  0.000  0.000  0.000  0.000  0.000  0.002  0.000  0.000  0.003  0.000  0.000  0.000  0.000  0.000  0.000  0.000  0.006
   43  0.001  0.001  0.000  0.001  0.002  0.001  0.000  0.017  0.004  0.000  0.000  0.001  0.000  0.000  0.000  0.000  0.028
   44  0.000  0.000  0.000  0.000  0.136  0.368  0.002  0.033  0.009  0.000  0.000  0.000  0.000  0.000  0.000  0.000  0.549
tot    0.020  0.066  0.050  0.061  0.201  0.396  0.009  0.073  0.057  0.001  0.001  0.004  0.001  0.000  0.002  0.001  0.942
```

In LAK, on a 4×4×3 mesh, the highest filled level is at 1.7487 eV. The settings and the last cycles are below, and then, as a sample of VASP's projections, those of the highest filled band at the first k-point. The atoms are 6 Li, 28 O, 1 Na, 8 Cr, 1 Cu, in that order.

```
ENCUT = 500
ISMEAR = 0
SIGMA = 0.03
METAGGA = LAK
LORBIT = 1
RWIGS = 1.28 0.85 1.45 1.39 1.32

       N       E                     dE             d eps       ncg     rms          rms(c)
DAV:  26    -0.251718784769E+03    0.20649E-03   -0.92586E-04 17480   0.215E-01    0.944E-02
DAV:  27    -0.251718748245E+03    0.36524E-04   -0.36204E-04  9232   0.204E-01
   1 F= -.25171875E+03 E0= -.25171875E+03  d E =-.701996E-52

band   158 # energy    1.72181663 # occ.  2.00000000
ion      s     py     pz     px    dxy    dyz    dz2    dxz  x2-y2  fy3x2   fxyz   fyz2    fz3   fxz2   fzx2    fx3    tot
    1  0.000  0.000  0.000  0.000  0.000  0.000  0.000  0.000  0.000  0.000  0.000  0.000  0.000  0.000  0.000  0.000  0.000
    2  0.000  0.000  0.000  0.000  0.000  0.000  0.000  0.000  0.000  0.000  0.000  0.000  0.000  0.000  0.000  0.000  0.001
    3  0.000  0.000  0.000  0.000  0.000  0.000  0.000  0.000  0.000  0.000  0.000  0.000  0.000  0.000  0.000  0.000  0.000
    4  0.000  0.000  0.000  0.000  0.000  0.000  0.000  0.000  0.000  0.000  0.000  0.000  0.000  0.000  0.000  0.000  0.001
    5  0.000  0.000  0.000  0.000  0.000  0.000  0.000  0.000  0.000  0.000  0.000  0.000  0.000  0.000  0.000  0.000  0.001
    6  0.000  0.000  0.001  0.000  0.000  0.000  0.000  0.000  0.000  0.000  0.000  0.000  0.000  0.000  0.000  0.000  0.001
    7  0.000  0.004  0.002  0.003  0.000  0.000  0.000  0.000  0.000  0.000  0.000  0.000  0.000  0.000  0.000  0.000  0.009
    8  0.000  0.001  0.000  0.002  0.000  0.000  0.000  0.000  0.000  0.000  0.000  0.000  0.000  0.000  0.000  0.000  0.003
    9  0.000  0.000  0.000  0.000  0.000  0.000  0.000  0.000  0.000  0.000  0.000  0.000  0.000  0.000  0.000  0.000  0.000
   10  0.000  0.000  0.000  0.000  0.000  0.000  0.000  0.000  0.000  0.000  0.000  0.000  0.000  0.000  0.000  0.000  0.000
   11  0.000  0.000  0.001  0.001  0.000  0.000  0.000  0.000  0.000  0.000  0.000  0.000  0.000  0.000  0.000  0.000  0.002
   12  0.004  0.002  0.007  0.003  0.000  0.001  0.000  0.000  0.000  0.000  0.000  0.000  0.000  0.000  0.000  0.000  0.017
   13  0.000  0.003  0.003  0.003  0.000  0.000  0.000  0.000  0.000  0.000  0.000  0.000  0.000  0.000  0.000  0.000  0.009
   14  0.000  0.000  0.002  0.000  0.000  0.000  0.000  0.000  0.000  0.000  0.000  0.000  0.000  0.000  0.000  0.000  0.002
   15  0.000  0.001  0.002  0.000  0.000  0.000  0.000  0.000  0.000  0.000  0.000  0.000  0.000  0.000  0.000  0.000  0.003
   16  0.000  0.000  0.002  0.000  0.000  0.000  0.000  0.000  0.000  0.000  0.000  0.000  0.000  0.000  0.000  0.000  0.002
   17  0.000  0.000  0.001  0.000  0.000  0.000  0.000  0.000  0.000  0.000  0.000  0.000  0.000  0.000  0.000  0.000  0.001
   18  0.000  0.000  0.000  0.000  0.000  0.000  0.000  0.000  0.000  0.000  0.000  0.000  0.000  0.000  0.000  0.000  0.001
   19  0.000  0.000  0.000  0.002  0.000  0.000  0.000  0.000  0.000  0.000  0.000  0.000  0.000  0.000  0.000  0.000  0.002
   20  0.000  0.001  0.002  0.005  0.000  0.000  0.000  0.000  0.000  0.000  0.000  0.000  0.000  0.000  0.000  0.000  0.007
   21  0.000  0.000  0.000  0.000  0.000  0.000  0.000  0.000  0.000  0.000  0.000  0.000  0.000  0.000  0.000  0.000  0.000
   22  0.000  0.000  0.006  0.012  0.000  0.000  0.000  0.000  0.000  0.000  0.000  0.000  0.000  0.000  0.000  0.000  0.019
   23  0.003  0.017  0.005  0.003  0.000  0.000  0.000  0.000  0.000  0.000  0.000  0.000  0.000  0.000  0.000  0.000  0.030
   24  0.000  0.000  0.001  0.005  0.000  0.000  0.000  0.000  0.000  0.000  0.000  0.000  0.000  0.000  0.000  0.000  0.007
   25  0.000  0.003  0.001  0.001  0.000  0.000  0.000  0.000  0.000  0.000  0.000  0.000  0.000  0.000  0.000  0.000  0.005
   26  0.000  0.000  0.000  0.000  0.000  0.000  0.000  0.000  0.000  0.000  0.000  0.000  0.000  0.000  0.000  0.000  0.001
   27  0.000  0.000  0.001  0.000  0.000  0.000  0.000  0.000  0.000  0.000  0.000  0.000  0.000  0.000  0.000  0.000  0.001
   28  0.000  0.001  0.000  0.001  0.000  0.000  0.000  0.000  0.000  0.000  0.000  0.000  0.000  0.000  0.000  0.000  0.003
   29  0.000  0.000  0.000  0.002  0.000  0.000  0.000  0.000  0.000  0.000  0.000  0.000  0.000  0.000  0.000  0.000  0.003
   30  0.000  0.007  0.001  0.000  0.000  0.000  0.000  0.000  0.000  0.000  0.000  0.000  0.000  0.000  0.000  0.000  0.009
   31  0.003  0.003  0.001  0.002  0.000  0.000  0.000  0.000  0.000  0.000  0.000  0.000  0.000  0.000  0.000  0.000  0.010
   32  0.002  0.009  0.004  0.000  0.000  0.000  0.000  0.000  0.000  0.000  0.000  0.000  0.000  0.000  0.000  0.000  0.016
   33  0.000  0.001  0.000  0.003  0.000  0.000  0.000  0.000  0.000  0.000  0.000  0.000  0.000  0.000  0.000  0.000  0.005
   34  0.000  0.000  0.000  0.001  0.000  0.000  0.000  0.000  0.000  0.000  0.000  0.000  0.000  0.000  0.000  0.000  0.001
   35  0.000  0.000  0.000  0.000  0.000  0.000  0.000  0.000  0.000  0.000  0.000  0.000  0.000  0.000  0.000  0.000  0.000
   36  0.000  0.000  0.000  0.000  0.000  0.000  0.000  0.001  0.001  0.000  0.000  0.000  0.000  0.000  0.000  0.000  0.004
   37  0.001  0.002  0.001  0.002  0.038  0.001  0.000  0.013  0.025  0.000  0.000  0.000  0.000  0.000  0.000  0.000  0.084
   38  0.002  0.000  0.000  0.001  0.013  0.009  0.001  0.003  0.011  0.000  0.000  0.000  0.000  0.000  0.000  0.000  0.041
   39  0.000  0.000  0.000  0.000  0.000  0.000  0.004  0.000  0.004  0.000  0.000  0.000  0.000  0.000  0.000  0.000  0.009
   40  0.001  0.001  0.000  0.000  0.012  0.013  0.002  0.004  0.001  0.000  0.001  0.002  0.000  0.000  0.000  0.000  0.038
   41  0.000  0.000  0.000  0.000  0.000  0.000  0.000  0.000  0.000  0.000  0.000  0.000  0.000  0.000  0.000  0.000  0.001
   42  0.000  0.000  0.000  0.000  0.000  0.001  0.000  0.000  0.003  0.000  0.000  0.000  0.000  0.000  0.000  0.000  0.006
   43  0.001  0.001  0.000  0.001  0.002  0.001  0.000  0.018  0.005  0.000  0.000  0.001  0.000  0.000  0.000  0.000  0.029
   44  0.000  0.000  0.000  0.000  0.140  0.376  0.002  0.033  0.007  0.000  0.000  0.000  0.000  0.000  0.000  0.000  0.559
tot    0.019  0.061  0.046  0.057  0.208  0.403  0.009  0.075  0.058  0.001  0.001  0.004  0.001  0.000  0.001  0.001  0.944
```

The filled states of r²SCAN, per eV and atom, summed from VASP's projections with a Gaussian of standard deviation 0.15 eV, and the two spectra in barns per eV and atom, are below. Rows with next to no filled states are left out.

| Binding energy (eV) | Li s | Li p | Li d | O s | O p | Na p | Cr s | Cr p | Cr d | Cr f | Cu s | Cu p | Cu d | At 1.5 keV | At 6 keV |
| --- | --- | --- | --- | --- | --- | --- | --- | --- | --- | --- | --- | --- | --- | --- | --- |
| -0.4 | 0.000 | 0.000 | 0.000 | 0.000 | 0.000 | 0.000 | 0.000 | 0.000 | 0.000 | 0.000 | 0.000 | 0.000 | 0.001 | 9.13 | 0.0498 |
| -0.2 | 0.000 | 0.000 | 0.000 | 0.001 | 0.006 | 0.000 | 0.000 | 0.000 | 0.007 | 0.000 | 0.000 | 0.000 | 0.021 | 25.5 | 0.139 |
| 0.0 | 0.000 | 0.000 | 0.000 | 0.002 | 0.019 | 0.000 | 0.001 | 0.001 | 0.022 | 0.001 | 0.000 | 0.000 | 0.065 | 41.9 | 0.227 |
| 0.2 | 0.000 | 0.000 | 0.000 | 0.001 | 0.012 | 0.000 | 0.000 | 0.001 | 0.013 | 0.001 | 0.000 | 0.000 | 0.042 | 51.4 | 0.274 |
| 0.4 | 0.000 | 0.000 | 0.000 | 0.001 | 0.015 | 0.000 | 0.000 | 0.001 | 0.008 | 0.001 | 0.000 | 0.001 | 0.065 | 67 | 0.346 |
| 0.6 | 0.000 | 0.000 | 0.000 | 0.001 | 0.025 | 0.000 | 0.000 | 0.002 | 0.011 | 0.001 | 0.000 | 0.001 | 0.113 | 93.4 | 0.47 |
| 0.8 | 0.000 | 0.000 | 0.000 | 0.001 | 0.029 | 0.000 | 0.001 | 0.001 | 0.008 | 0.001 | 0.000 | 0.001 | 0.140 | 119 | 0.582 |
| 1.0 | 0.000 | 0.000 | 0.000 | 0.000 | 0.035 | 0.000 | 0.001 | 0.001 | 0.008 | 0.002 | 0.000 | 0.000 | 0.193 | 124 | 0.596 |
| 1.2 | 0.000 | 0.000 | 0.000 | 0.000 | 0.021 | 0.000 | 0.000 | 0.001 | 0.005 | 0.001 | 0.000 | 0.000 | 0.126 | 91.9 | 0.439 |
| 1.4 | 0.000 | 0.000 | 0.000 | 0.000 | 0.007 | 0.000 | 0.000 | 0.000 | 0.001 | 0.000 | 0.000 | 0.000 | 0.018 | 46.6 | 0.229 |
| 1.6 | 0.000 | 0.001 | 0.001 | 0.000 | 0.084 | 0.000 | 0.000 | 0.001 | 0.001 | 0.006 | 0.000 | 0.000 | 0.002 | 28.9 | 0.166 |
| 1.8 | 0.001 | 0.003 | 0.002 | 0.000 | 0.382 | 0.001 | 0.000 | 0.005 | 0.005 | 0.025 | 0.000 | 0.000 | 0.005 | 41.8 | 0.271 |
| 2.0 | 0.001 | 0.005 | 0.003 | 0.001 | 0.632 | 0.001 | 0.001 | 0.010 | 0.010 | 0.041 | 0.000 | 0.001 | 0.011 | 62.5 | 0.426 |
| 2.2 | 0.002 | 0.005 | 0.004 | 0.001 | 0.642 | 0.001 | 0.001 | 0.015 | 0.012 | 0.040 | 0.000 | 0.001 | 0.017 | 74.9 | 0.544 |
| 2.4 | 0.002 | 0.005 | 0.004 | 0.002 | 0.536 | 0.001 | 0.002 | 0.019 | 0.014 | 0.030 | 0.000 | 0.001 | 0.019 | 79.1 | 0.631 |
| 2.6 | 0.002 | 0.006 | 0.003 | 0.002 | 0.479 | 0.001 | 0.003 | 0.027 | 0.017 | 0.023 | 0.000 | 0.001 | 0.019 | 81.6 | 0.728 |
| 2.8 | 0.002 | 0.007 | 0.003 | 0.002 | 0.482 | 0.001 | 0.004 | 0.037 | 0.022 | 0.019 | 0.000 | 0.001 | 0.019 | 83.8 | 0.833 |
| 3.0 | 0.002 | 0.006 | 0.003 | 0.002 | 0.407 | 0.001 | 0.005 | 0.040 | 0.023 | 0.013 | 0.000 | 0.001 | 0.014 | 84.8 | 0.944 |
| 3.2 | 0.002 | 0.005 | 0.003 | 0.003 | 0.386 | 0.001 | 0.007 | 0.048 | 0.028 | 0.007 | 0.000 | 0.001 | 0.009 | 89.1 | 1.12 |
| 3.4 | 0.002 | 0.006 | 0.003 | 0.005 | 0.433 | 0.001 | 0.013 | 0.057 | 0.035 | 0.007 | 0.000 | 0.001 | 0.008 | 97.7 | 1.37 |
| 3.6 | 0.003 | 0.008 | 0.004 | 0.005 | 0.444 | 0.001 | 0.020 | 0.058 | 0.040 | 0.007 | 0.001 | 0.001 | 0.009 | 104 | 1.56 |
| 3.8 | 0.003 | 0.008 | 0.004 | 0.005 | 0.403 | 0.001 | 0.023 | 0.050 | 0.046 | 0.007 | 0.001 | 0.002 | 0.011 | 101 | 1.61 |
| 4.0 | 0.003 | 0.007 | 0.003 | 0.004 | 0.328 | 0.001 | 0.022 | 0.037 | 0.051 | 0.007 | 0.001 | 0.001 | 0.011 | 94.1 | 1.57 |
| 4.2 | 0.002 | 0.006 | 0.002 | 0.004 | 0.273 | 0.001 | 0.027 | 0.023 | 0.069 | 0.007 | 0.001 | 0.001 | 0.008 | 91.9 | 1.58 |
| 4.4 | 0.002 | 0.005 | 0.003 | 0.005 | 0.301 | 0.001 | 0.033 | 0.014 | 0.135 | 0.009 | 0.000 | 0.001 | 0.006 | 102 | 1.69 |
| 4.6 | 0.003 | 0.007 | 0.004 | 0.006 | 0.395 | 0.001 | 0.034 | 0.014 | 0.224 | 0.011 | 0.000 | 0.001 | 0.008 | 119 | 1.8 |
| 4.8 | 0.004 | 0.008 | 0.004 | 0.007 | 0.441 | 0.001 | 0.034 | 0.014 | 0.268 | 0.011 | 0.001 | 0.001 | 0.010 | 131 | 1.79 |
| 5.0 | 0.004 | 0.009 | 0.003 | 0.007 | 0.435 | 0.001 | 0.026 | 0.012 | 0.296 | 0.009 | 0.001 | 0.001 | 0.009 | 137 | 1.62 |
| 5.2 | 0.003 | 0.009 | 0.003 | 0.007 | 0.476 | 0.001 | 0.015 | 0.011 | 0.367 | 0.008 | 0.001 | 0.001 | 0.010 | 142 | 1.38 |
| 5.4 | 0.004 | 0.011 | 0.003 | 0.007 | 0.499 | 0.001 | 0.010 | 0.011 | 0.397 | 0.008 | 0.001 | 0.002 | 0.012 | 143 | 1.2 |
| 5.6 | 0.006 | 0.012 | 0.003 | 0.006 | 0.477 | 0.001 | 0.008 | 0.010 | 0.382 | 0.009 | 0.001 | 0.003 | 0.013 | 137 | 1.05 |
| 5.8 | 0.008 | 0.011 | 0.002 | 0.004 | 0.421 | 0.001 | 0.006 | 0.008 | 0.342 | 0.009 | 0.001 | 0.004 | 0.012 | 121 | 0.904 |
| 6.0 | 0.007 | 0.008 | 0.001 | 0.003 | 0.322 | 0.001 | 0.005 | 0.006 | 0.264 | 0.008 | 0.001 | 0.005 | 0.010 | 97.5 | 0.787 |
| 6.2 | 0.003 | 0.003 | 0.000 | 0.001 | 0.183 | 0.000 | 0.006 | 0.008 | 0.151 | 0.006 | 0.001 | 0.003 | 0.004 | 79.6 | 0.817 |
| 6.4 | 0.001 | 0.001 | 0.000 | 0.000 | 0.216 | 0.000 | 0.014 | 0.019 | 0.180 | 0.009 | 0.006 | 0.001 | 0.001 | 73.4 | 0.966 |
| 6.6 | 0.000 | 0.001 | 0.000 | 0.000 | 0.218 | 0.000 | 0.015 | 0.020 | 0.182 | 0.009 | 0.009 | 0.000 | 0.001 | 61.3 | 0.903 |
| 6.8 | 0.000 | 0.000 | 0.000 | 0.000 | 0.063 | 0.000 | 0.004 | 0.005 | 0.053 | 0.003 | 0.003 | 0.000 | 0.000 | 34.6 | 0.531 |
| 7.0 | 0.000 | 0.000 | 0.000 | 0.000 | 0.004 | 0.000 | 0.000 | 0.000 | 0.004 | 0.000 | 0.000 | 0.000 | 0.000 | 11.7 | 0.182 |
| 18.2 | 0.000 | 0.000 | 0.000 | 0.018 | 0.000 | 0.000 | 0.000 | 0.002 | 0.003 | 0.000 | 0.000 | 0.000 | 0.000 | 152 | 2.91 |
| 18.4 | 0.000 | 0.001 | 0.002 | 0.252 | 0.002 | 0.001 | 0.001 | 0.027 | 0.036 | 0.005 | 0.000 | 0.000 | 0.000 | 466 | 8.91 |
| 18.6 | 0.001 | 0.006 | 0.004 | 0.895 | 0.006 | 0.003 | 0.007 | 0.096 | 0.125 | 0.020 | 0.000 | 0.000 | 0.001 | 873 | 16.8 |
| 18.8 | 0.003 | 0.008 | 0.004 | 1.103 | 0.007 | 0.003 | 0.019 | 0.111 | 0.144 | 0.028 | 0.000 | 0.001 | 0.001 | 1070 | 20.7 |
| 19.0 | 0.003 | 0.005 | 0.002 | 0.795 | 0.005 | 0.002 | 0.038 | 0.064 | 0.084 | 0.027 | 0.000 | 0.002 | 0.002 | 944 | 18.7 |
| 19.2 | 0.003 | 0.003 | 0.001 | 0.547 | 0.004 | 0.001 | 0.043 | 0.033 | 0.044 | 0.023 | 0.001 | 0.002 | 0.002 | 687 | 13.9 |
| 19.4 | 0.001 | 0.001 | 0.000 | 0.308 | 0.002 | 0.000 | 0.027 | 0.016 | 0.022 | 0.013 | 0.002 | 0.001 | 0.001 | 475 | 9.84 |
| 19.6 | 0.001 | 0.000 | 0.000 | 0.264 | 0.001 | 0.000 | 0.028 | 0.012 | 0.014 | 0.013 | 0.001 | 0.000 | 0.000 | 372 | 7.87 |
| 19.8 | 0.000 | 0.000 | 0.000 | 0.342 | 0.002 | 0.000 | 0.044 | 0.013 | 0.014 | 0.019 | 0.001 | 0.000 | 0.000 | 305 | 6.54 |
| 20.0 | 0.000 | 0.000 | 0.000 | 0.124 | 0.001 | 0.000 | 0.017 | 0.004 | 0.004 | 0.007 | 0.000 | 0.000 | 0.000 | 185 | 4 |
| 20.2 | 0.000 | 0.000 | 0.000 | 0.009 | 0.000 | 0.000 | 0.001 | 0.000 | 0.000 | 0.001 | 0.000 | 0.000 | 0.000 | 68.2 | 1.48 |
| 22.2 | 0.000 | 0.000 | 0.000 | 0.000 | 0.000 | 0.019 | 0.000 | 0.000 | 0.000 | 0.000 | 0.000 | 0.000 | 0.000 | 32.9 | 0.222 |
| 22.4 | 0.000 | 0.000 | 0.000 | 0.002 | 0.000 | 0.197 | 0.000 | 0.000 | 0.000 | 0.000 | 0.000 | 0.000 | 0.000 | 73.7 | 0.499 |
| 22.6 | 0.000 | 0.000 | 0.000 | 0.003 | 0.000 | 0.342 | 0.000 | 0.000 | 0.000 | 0.000 | 0.000 | 0.000 | 0.000 | 89.3 | 0.605 |
| 22.8 | 0.000 | 0.000 | 0.000 | 0.001 | 0.000 | 0.101 | 0.000 | 0.000 | 0.000 | 0.000 | 0.000 | 0.000 | 0.000 | 58.5 | 0.397 |
| 23.0 | 0.000 | 0.000 | 0.000 | 0.000 | 0.000 | 0.005 | 0.000 | 0.000 | 0.000 | 0.000 | 0.000 | 0.000 | 0.000 | 20.7 | 0.141 |

The peaks at 1.5 keV are below. A peak's place in LAK is the energy that has the same share of the electrons above it.

| Phase | Binding energy (eV) | In LAK (eV) | Height (b/eV per atom) | Made of |
| --- | --- | --- | --- | --- |
| S64 | 0.9 ± 0.1 | 1.0 | 125 | Cu d 95% |
| S64 | 3.6 ± 0.1 | 3.7 | 104 | O p 33%, Cr p 32%, Cr s 13% |
| S64 | 5.4 ± 0.1 | 5.5 | 143 | Cr d 49%, O p 27% |
| S64 | 18.8 ± 0.7 | 19.5 | 1070 | O s 91% |
| S64 | 22.6 ± 0.3 | 22.9 | 89.3 | Na p 98% |

### Li2Cr2O7, a competing phase

In r²SCAN, on a 4×4×3 mesh, the highest filled level is at 0.7730 eV. The settings and the last cycles are below, and then, as a sample of VASP's projections, those of the highest filled band at the first k-point. The atoms are 8 Li, 28 O, 8 Cr, in that order.

```
ENCUT = 500
ISMEAR = 0
SIGMA = 0.03
METAGGA = R2SCAN
LORBIT = 1
RWIGS = 1.28 0.85 1.39

       N       E                     dE             d eps       ncg     rms          rms(c)
DAV:   9    -0.423258124975E+03   -0.25810E-03   -0.10534E-03 12920   0.430E-01    0.689E-02
DAV:  10    -0.423258133635E+03   -0.86601E-05   -0.12443E-04  7600   0.239E-01
   1 F= -.42325813E+03 E0= -.42325813E+03  d E =-.278224E-59

band   152 # energy    0.75722248 # occ.  2.00000000
ion      s     py     pz     px    dxy    dyz    dz2    dxz  x2-y2  fy3x2   fxyz   fyz2    fz3   fxz2   fzx2    fx3    tot
    1  0.000  0.001  0.000  0.000  0.000  0.000  0.001  0.000  0.000  0.000  0.000  0.000  0.000  0.000  0.000  0.000  0.003
    2  0.000  0.001  0.000  0.000  0.000  0.000  0.001  0.000  0.000  0.000  0.000  0.000  0.000  0.000  0.000  0.000  0.003
    3  0.000  0.000  0.001  0.000  0.000  0.000  0.000  0.000  0.000  0.000  0.000  0.000  0.000  0.000  0.000  0.000  0.001
    4  0.000  0.000  0.001  0.000  0.000  0.000  0.000  0.000  0.000  0.000  0.000  0.000  0.000  0.000  0.000  0.000  0.001
    5  0.000  0.000  0.001  0.000  0.000  0.000  0.000  0.000  0.000  0.000  0.000  0.000  0.000  0.000  0.000  0.000  0.001
    6  0.000  0.000  0.001  0.000  0.000  0.000  0.000  0.000  0.000  0.000  0.000  0.000  0.000  0.000  0.000  0.000  0.001
    7  0.000  0.001  0.000  0.000  0.000  0.000  0.001  0.000  0.000  0.000  0.000  0.000  0.000  0.000  0.000  0.000  0.003
    8  0.000  0.001  0.000  0.000  0.000  0.000  0.001  0.000  0.000  0.000  0.000  0.000  0.000  0.000  0.000  0.000  0.003
    9  0.000  0.008  0.001  0.005  0.000  0.000  0.000  0.000  0.000  0.000  0.000  0.000  0.000  0.000  0.000  0.000  0.014
   10  0.000  0.028  0.000  0.009  0.000  0.000  0.000  0.000  0.000  0.000  0.000  0.000  0.000  0.000  0.000  0.000  0.037
   11  0.000  0.001  0.001  0.008  0.000  0.000  0.000  0.000  0.000  0.000  0.000  0.000  0.000  0.000  0.000  0.000  0.010
   12  0.000  0.008  0.001  0.005  0.000  0.000  0.000  0.000  0.000  0.000  0.000  0.000  0.000  0.000  0.000  0.000  0.014
   13  0.000  0.028  0.000  0.009  0.000  0.000  0.000  0.000  0.000  0.000  0.000  0.000  0.000  0.000  0.000  0.000  0.037
   14  0.000  0.001  0.001  0.008  0.000  0.000  0.000  0.000  0.000  0.000  0.000  0.000  0.000  0.000  0.000  0.000  0.010
   15  0.000  0.000  0.008  0.002  0.000  0.000  0.000  0.000  0.000  0.000  0.000  0.000  0.000  0.000  0.000  0.000  0.010
   16  0.000  0.001  0.011  0.014  0.000  0.000  0.000  0.000  0.000  0.000  0.000  0.000  0.000  0.000  0.000  0.000  0.027
   17  0.000  0.004  0.001  0.002  0.000  0.000  0.000  0.000  0.000  0.000  0.000  0.000  0.000  0.000  0.000  0.000  0.007
   18  0.000  0.053  0.015  0.007  0.000  0.000  0.000  0.000  0.000  0.000  0.000  0.000  0.000  0.000  0.000  0.000  0.076
   19  0.000  0.000  0.008  0.002  0.000  0.000  0.000  0.000  0.000  0.000  0.000  0.000  0.000  0.000  0.000  0.000  0.010
   20  0.000  0.001  0.011  0.014  0.000  0.000  0.000  0.000  0.000  0.000  0.000  0.000  0.000  0.000  0.000  0.000  0.027
   21  0.000  0.004  0.001  0.002  0.000  0.000  0.000  0.000  0.000  0.000  0.000  0.000  0.000  0.000  0.000  0.000  0.007
   22  0.000  0.053  0.015  0.007  0.000  0.000  0.000  0.000  0.000  0.000  0.000  0.000  0.000  0.000  0.000  0.000  0.076
   23  0.000  0.053  0.015  0.007  0.000  0.000  0.000  0.000  0.000  0.000  0.000  0.000  0.000  0.000  0.000  0.000  0.076
   24  0.000  0.004  0.001  0.002  0.000  0.000  0.000  0.000  0.000  0.000  0.000  0.000  0.000  0.000  0.000  0.000  0.007
   25  0.000  0.001  0.011  0.014  0.000  0.000  0.000  0.000  0.000  0.000  0.000  0.000  0.000  0.000  0.000  0.000  0.027
   26  0.000  0.000  0.008  0.002  0.000  0.000  0.000  0.000  0.000  0.000  0.000  0.000  0.000  0.000  0.000  0.000  0.010
   27  0.000  0.053  0.015  0.007  0.000  0.000  0.000  0.000  0.000  0.000  0.000  0.000  0.000  0.000  0.000  0.000  0.076
   28  0.000  0.004  0.001  0.002  0.000  0.000  0.000  0.000  0.000  0.000  0.000  0.000  0.000  0.000  0.000  0.000  0.007
   29  0.000  0.001  0.011  0.014  0.000  0.000  0.000  0.000  0.000  0.000  0.000  0.000  0.000  0.000  0.000  0.000  0.027
   30  0.000  0.000  0.008  0.002  0.000  0.000  0.000  0.000  0.000  0.000  0.000  0.000  0.000  0.000  0.000  0.000  0.010
   31  0.000  0.001  0.001  0.008  0.000  0.000  0.000  0.000  0.000  0.000  0.000  0.000  0.000  0.000  0.000  0.000  0.010
   32  0.000  0.028  0.000  0.009  0.000  0.000  0.000  0.000  0.000  0.000  0.000  0.000  0.000  0.000  0.000  0.000  0.037
   33  0.000  0.008  0.001  0.005  0.000  0.000  0.000  0.000  0.000  0.000  0.000  0.000  0.000  0.000  0.000  0.000  0.014
   34  0.000  0.001  0.001  0.008  0.000  0.000  0.000  0.000  0.000  0.000  0.000  0.000  0.000  0.000  0.000  0.000  0.010
   35  0.000  0.028  0.000  0.009  0.000  0.000  0.000  0.000  0.000  0.000  0.000  0.000  0.000  0.000  0.000  0.000  0.037
   36  0.000  0.008  0.001  0.005  0.000  0.000  0.000  0.000  0.000  0.000  0.000  0.000  0.000  0.000  0.000  0.000  0.014
   37  0.000  0.001  0.000  0.000  0.000  0.000  0.001  0.000  0.001  0.000  0.000  0.000  0.000  0.000  0.001  0.001  0.006
   38  0.000  0.001  0.000  0.000  0.000  0.000  0.001  0.000  0.001  0.000  0.000  0.000  0.000  0.000  0.001  0.001  0.006
   39  0.000  0.000  0.000  0.000  0.000  0.000  0.000  0.000  0.001  0.000  0.000  0.000  0.001  0.000  0.002  0.006  0.012
   40  0.000  0.000  0.000  0.000  0.000  0.000  0.000  0.000  0.001  0.000  0.000  0.000  0.001  0.000  0.002  0.006  0.012
   41  0.000  0.000  0.000  0.000  0.000  0.000  0.000  0.000  0.001  0.000  0.000  0.000  0.001  0.000  0.002  0.006  0.012
   42  0.000  0.000  0.000  0.000  0.000  0.000  0.000  0.000  0.001  0.000  0.000  0.000  0.001  0.000  0.002  0.006  0.012
   43  0.000  0.001  0.000  0.000  0.000  0.000  0.001  0.000  0.001  0.000  0.000  0.000  0.000  0.000  0.001  0.001  0.006
   44  0.000  0.001  0.000  0.000  0.000  0.000  0.001  0.000  0.001  0.000  0.000  0.000  0.000  0.000  0.001  0.001  0.006
tot    0.003  0.393  0.155  0.191  0.002  0.001  0.008  0.000  0.008  0.002  0.001  0.002  0.006  0.001  0.011  0.027  0.811
```

In LAK, on a 4×4×3 mesh, the highest filled level is at 0.8509 eV. The settings and the last cycles are below, and then, as a sample of VASP's projections, those of the highest filled band at the first k-point. The atoms are 8 Li, 28 O, 8 Cr, in that order.

```
ENCUT = 500
ISMEAR = 0
SIGMA = 0.03
METAGGA = LAK
LORBIT = 1
RWIGS = 1.28 0.85 1.39

       N       E                     dE             d eps       ncg     rms          rms(c)
DAV:   9    -0.272950393710E+03   -0.47983E-03   -0.26791E-03 14224   0.409E-01    0.147E-01
DAV:  10    -0.272950363668E+03    0.30042E-04   -0.10144E-04  7096   0.218E-01
   1 F= -.27295036E+03 E0= -.27295036E+03  d E =-.240147E-13

band   152 # energy    0.83699811 # occ.  2.00000000
ion      s     py     pz     px    dxy    dyz    dz2    dxz  x2-y2  fy3x2   fxyz   fyz2    fz3   fxz2   fzx2    fx3    tot
    1  0.000  0.001  0.000  0.000  0.000  0.000  0.001  0.000  0.000  0.000  0.000  0.000  0.000  0.000  0.000  0.000  0.002
    2  0.000  0.001  0.000  0.000  0.000  0.000  0.001  0.000  0.000  0.000  0.000  0.000  0.000  0.000  0.000  0.000  0.002
    3  0.000  0.000  0.001  0.000  0.000  0.000  0.000  0.000  0.000  0.000  0.000  0.000  0.000  0.000  0.000  0.000  0.001
    4  0.000  0.000  0.001  0.000  0.000  0.000  0.000  0.000  0.000  0.000  0.000  0.000  0.000  0.000  0.000  0.000  0.001
    5  0.000  0.000  0.001  0.000  0.000  0.000  0.000  0.000  0.000  0.000  0.000  0.000  0.000  0.000  0.000  0.000  0.001
    6  0.000  0.000  0.001  0.000  0.000  0.000  0.000  0.000  0.000  0.000  0.000  0.000  0.000  0.000  0.000  0.000  0.001
    7  0.000  0.001  0.000  0.000  0.000  0.000  0.001  0.000  0.000  0.000  0.000  0.000  0.000  0.000  0.000  0.000  0.002
    8  0.000  0.001  0.000  0.000  0.000  0.000  0.001  0.000  0.000  0.000  0.000  0.000  0.000  0.000  0.000  0.000  0.002
    9  0.000  0.008  0.001  0.005  0.000  0.000  0.000  0.000  0.000  0.000  0.000  0.000  0.000  0.000  0.000  0.000  0.014
   10  0.000  0.028  0.000  0.009  0.000  0.000  0.000  0.000  0.000  0.000  0.000  0.000  0.000  0.000  0.000  0.000  0.037
   11  0.000  0.001  0.001  0.009  0.000  0.000  0.000  0.000  0.000  0.000  0.000  0.000  0.000  0.000  0.000  0.000  0.010
   12  0.000  0.008  0.001  0.005  0.000  0.000  0.000  0.000  0.000  0.000  0.000  0.000  0.000  0.000  0.000  0.000  0.014
   13  0.000  0.028  0.000  0.009  0.000  0.000  0.000  0.000  0.000  0.000  0.000  0.000  0.000  0.000  0.000  0.000  0.037
   14  0.000  0.001  0.001  0.009  0.000  0.000  0.000  0.000  0.000  0.000  0.000  0.000  0.000  0.000  0.000  0.000  0.010
   15  0.000  0.000  0.008  0.002  0.000  0.000  0.000  0.000  0.000  0.000  0.000  0.000  0.000  0.000  0.000  0.000  0.010
   16  0.000  0.001  0.011  0.014  0.000  0.000  0.000  0.000  0.000  0.000  0.000  0.000  0.000  0.000  0.000  0.000  0.026
   17  0.000  0.004  0.001  0.002  0.000  0.000  0.000  0.000  0.000  0.000  0.000  0.000  0.000  0.000  0.000  0.000  0.007
   18  0.000  0.054  0.015  0.007  0.000  0.000  0.000  0.000  0.000  0.000  0.000  0.000  0.000  0.000  0.000  0.000  0.076
   19  0.000  0.000  0.008  0.002  0.000  0.000  0.000  0.000  0.000  0.000  0.000  0.000  0.000  0.000  0.000  0.000  0.010
   20  0.000  0.001  0.011  0.014  0.000  0.000  0.000  0.000  0.000  0.000  0.000  0.000  0.000  0.000  0.000  0.000  0.026
   21  0.000  0.004  0.001  0.002  0.000  0.000  0.000  0.000  0.000  0.000  0.000  0.000  0.000  0.000  0.000  0.000  0.007
   22  0.000  0.054  0.015  0.007  0.000  0.000  0.000  0.000  0.000  0.000  0.000  0.000  0.000  0.000  0.000  0.000  0.076
   23  0.000  0.054  0.015  0.007  0.000  0.000  0.000  0.000  0.000  0.000  0.000  0.000  0.000  0.000  0.000  0.000  0.076
   24  0.000  0.004  0.001  0.002  0.000  0.000  0.000  0.000  0.000  0.000  0.000  0.000  0.000  0.000  0.000  0.000  0.007
   25  0.000  0.001  0.011  0.014  0.000  0.000  0.000  0.000  0.000  0.000  0.000  0.000  0.000  0.000  0.000  0.000  0.026
   26  0.000  0.000  0.008  0.002  0.000  0.000  0.000  0.000  0.000  0.000  0.000  0.000  0.000  0.000  0.000  0.000  0.010
   27  0.000  0.054  0.015  0.007  0.000  0.000  0.000  0.000  0.000  0.000  0.000  0.000  0.000  0.000  0.000  0.000  0.076
   28  0.000  0.004  0.001  0.002  0.000  0.000  0.000  0.000  0.000  0.000  0.000  0.000  0.000  0.000  0.000  0.000  0.007
   29  0.000  0.001  0.011  0.014  0.000  0.000  0.000  0.000  0.000  0.000  0.000  0.000  0.000  0.000  0.000  0.000  0.026
   30  0.000  0.000  0.008  0.002  0.000  0.000  0.000  0.000  0.000  0.000  0.000  0.000  0.000  0.000  0.000  0.000  0.010
   31  0.000  0.001  0.001  0.009  0.000  0.000  0.000  0.000  0.000  0.000  0.000  0.000  0.000  0.000  0.000  0.000  0.010
   32  0.000  0.028  0.000  0.009  0.000  0.000  0.000  0.000  0.000  0.000  0.000  0.000  0.000  0.000  0.000  0.000  0.037
   33  0.000  0.008  0.001  0.005  0.000  0.000  0.000  0.000  0.000  0.000  0.000  0.000  0.000  0.000  0.000  0.000  0.014
   34  0.000  0.001  0.001  0.009  0.000  0.000  0.000  0.000  0.000  0.000  0.000  0.000  0.000  0.000  0.000  0.000  0.010
   35  0.000  0.028  0.000  0.009  0.000  0.000  0.000  0.000  0.000  0.000  0.000  0.000  0.000  0.000  0.000  0.000  0.037
   36  0.000  0.008  0.001  0.005  0.000  0.000  0.000  0.000  0.000  0.000  0.000  0.000  0.000  0.000  0.000  0.000  0.014
   37  0.000  0.001  0.000  0.000  0.000  0.000  0.001  0.000  0.001  0.000  0.000  0.000  0.000  0.000  0.001  0.001  0.006
   38  0.000  0.001  0.000  0.000  0.000  0.000  0.001  0.000  0.001  0.000  0.000  0.000  0.000  0.000  0.001  0.001  0.006
   39  0.000  0.001  0.000  0.000  0.000  0.000  0.000  0.000  0.001  0.000  0.000  0.000  0.001  0.000  0.002  0.006  0.012
   40  0.000  0.001  0.000  0.000  0.000  0.000  0.000  0.000  0.001  0.000  0.000  0.000  0.001  0.000  0.002  0.006  0.012
   41  0.000  0.001  0.000  0.000  0.000  0.000  0.000  0.000  0.001  0.000  0.000  0.000  0.001  0.000  0.002  0.006  0.012
   42  0.000  0.001  0.000  0.000  0.000  0.000  0.000  0.000  0.001  0.000  0.000  0.000  0.001  0.000  0.002  0.006  0.012
   43  0.000  0.001  0.000  0.000  0.000  0.000  0.001  0.000  0.001  0.000  0.000  0.000  0.000  0.000  0.001  0.001  0.006
   44  0.000  0.001  0.000  0.000  0.000  0.000  0.001  0.000  0.001  0.000  0.000  0.000  0.000  0.000  0.001  0.001  0.006
tot    0.003  0.394  0.153  0.190  0.002  0.001  0.008  0.000  0.008  0.002  0.001  0.002  0.006  0.001  0.011  0.027  0.809
```

The filled states of r²SCAN, per eV and atom, summed from VASP's projections with a Gaussian of standard deviation 0.15 eV, and the two spectra in barns per eV and atom, are below. Rows with next to no filled states are left out.

| Binding energy (eV) | Li s | Li p | Li d | O s | O p | Cr s | Cr p | Cr d | Cr f | At 1.5 keV | At 6 keV |
| --- | --- | --- | --- | --- | --- | --- | --- | --- | --- | --- | --- |
| -0.4 | 0.000 | 0.000 | 0.000 | 0.000 | 0.002 | 0.000 | 0.000 | 0.000 | 0.000 | 3.03 | 0.0192 |
| -0.2 | 0.000 | 0.000 | 0.001 | 0.000 | 0.049 | 0.000 | 0.001 | 0.001 | 0.003 | 11.6 | 0.0752 |
| 0.0 | 0.001 | 0.003 | 0.003 | 0.000 | 0.278 | 0.000 | 0.004 | 0.004 | 0.018 | 28.1 | 0.19 |
| 0.2 | 0.001 | 0.005 | 0.004 | 0.000 | 0.500 | 0.001 | 0.011 | 0.009 | 0.032 | 48.3 | 0.348 |
| 0.4 | 0.002 | 0.008 | 0.005 | 0.001 | 0.652 | 0.001 | 0.022 | 0.013 | 0.038 | 65.4 | 0.507 |
| 0.6 | 0.003 | 0.010 | 0.005 | 0.001 | 0.679 | 0.002 | 0.029 | 0.017 | 0.037 | 74.9 | 0.628 |
| 0.8 | 0.003 | 0.010 | 0.004 | 0.002 | 0.609 | 0.002 | 0.035 | 0.021 | 0.029 | 77.1 | 0.703 |
| 1.0 | 0.004 | 0.009 | 0.004 | 0.002 | 0.528 | 0.003 | 0.037 | 0.025 | 0.023 | 75.1 | 0.752 |
| 1.2 | 0.004 | 0.008 | 0.003 | 0.002 | 0.455 | 0.005 | 0.037 | 0.028 | 0.018 | 72.1 | 0.81 |
| 1.4 | 0.003 | 0.006 | 0.002 | 0.003 | 0.374 | 0.008 | 0.037 | 0.028 | 0.011 | 70.8 | 0.918 |
| 1.6 | 0.002 | 0.005 | 0.003 | 0.004 | 0.341 | 0.013 | 0.039 | 0.028 | 0.008 | 73.4 | 1.08 |
| 1.8 | 0.002 | 0.005 | 0.003 | 0.005 | 0.348 | 0.016 | 0.043 | 0.034 | 0.007 | 79.2 | 1.28 |
| 2.0 | 0.002 | 0.006 | 0.004 | 0.006 | 0.352 | 0.022 | 0.043 | 0.040 | 0.007 | 86 | 1.5 |
| 2.2 | 0.003 | 0.007 | 0.004 | 0.007 | 0.344 | 0.029 | 0.037 | 0.053 | 0.008 | 93.9 | 1.73 |
| 2.4 | 0.003 | 0.008 | 0.004 | 0.007 | 0.364 | 0.036 | 0.032 | 0.095 | 0.009 | 104 | 1.92 |
| 2.6 | 0.003 | 0.008 | 0.004 | 0.007 | 0.416 | 0.039 | 0.029 | 0.168 | 0.010 | 115 | 1.99 |
| 2.8 | 0.003 | 0.008 | 0.004 | 0.007 | 0.411 | 0.035 | 0.024 | 0.205 | 0.010 | 118 | 1.89 |
| 3.0 | 0.003 | 0.008 | 0.004 | 0.008 | 0.384 | 0.029 | 0.018 | 0.222 | 0.009 | 117 | 1.71 |
| 3.2 | 0.003 | 0.008 | 0.004 | 0.008 | 0.392 | 0.025 | 0.015 | 0.256 | 0.009 | 117 | 1.5 |
| 3.4 | 0.003 | 0.008 | 0.005 | 0.009 | 0.390 | 0.017 | 0.012 | 0.290 | 0.008 | 118 | 1.3 |
| 3.6 | 0.003 | 0.010 | 0.004 | 0.009 | 0.418 | 0.012 | 0.011 | 0.336 | 0.008 | 119 | 1.11 |
| 3.8 | 0.004 | 0.012 | 0.003 | 0.007 | 0.416 | 0.009 | 0.010 | 0.336 | 0.008 | 117 | 0.978 |
| 4.0 | 0.006 | 0.013 | 0.002 | 0.005 | 0.405 | 0.007 | 0.010 | 0.326 | 0.008 | 115 | 0.893 |
| 4.2 | 0.008 | 0.013 | 0.001 | 0.004 | 0.415 | 0.007 | 0.010 | 0.337 | 0.009 | 116 | 0.878 |
| 4.4 | 0.010 | 0.012 | 0.001 | 0.003 | 0.460 | 0.009 | 0.015 | 0.384 | 0.011 | 114 | 0.875 |
| 4.6 | 0.008 | 0.007 | 0.000 | 0.001 | 0.388 | 0.010 | 0.016 | 0.335 | 0.011 | 91.6 | 0.725 |
| 4.8 | 0.003 | 0.002 | 0.000 | 0.000 | 0.121 | 0.003 | 0.006 | 0.106 | 0.004 | 50.6 | 0.411 |
| 5.0 | 0.000 | 0.000 | 0.000 | 0.000 | 0.009 | 0.000 | 0.000 | 0.008 | 0.000 | 17.3 | 0.142 |
| 16.4 | 0.000 | 0.000 | 0.000 | 0.001 | 0.000 | 0.000 | 0.000 | 0.000 | 0.000 | 57.8 | 1.1 |
| 16.6 | 0.000 | 0.000 | 0.000 | 0.053 | 0.000 | 0.000 | 0.006 | 0.008 | 0.001 | 250 | 4.78 |
| 16.8 | 0.001 | 0.003 | 0.003 | 0.486 | 0.004 | 0.002 | 0.053 | 0.070 | 0.011 | 638 | 12.2 |
| 17.0 | 0.002 | 0.007 | 0.005 | 1.098 | 0.008 | 0.011 | 0.117 | 0.154 | 0.026 | 1010 | 19.4 |
| 17.2 | 0.003 | 0.008 | 0.003 | 1.026 | 0.008 | 0.029 | 0.099 | 0.128 | 0.030 | 1060 | 20.9 |
| 17.4 | 0.003 | 0.005 | 0.002 | 0.674 | 0.005 | 0.046 | 0.049 | 0.064 | 0.027 | 848 | 17 |
| 17.6 | 0.003 | 0.003 | 0.001 | 0.452 | 0.004 | 0.042 | 0.026 | 0.035 | 0.021 | 572 | 11.7 |
| 17.8 | 0.002 | 0.001 | 0.000 | 0.215 | 0.002 | 0.020 | 0.012 | 0.015 | 0.010 | 371 | 7.73 |
| 18.0 | 0.001 | 0.000 | 0.000 | 0.199 | 0.001 | 0.022 | 0.008 | 0.010 | 0.009 | 292 | 6.18 |
| 18.2 | 0.001 | 0.001 | 0.000 | 0.296 | 0.002 | 0.036 | 0.011 | 0.011 | 0.015 | 260 | 5.56 |
| 18.4 | 0.001 | 0.000 | 0.000 | 0.140 | 0.001 | 0.019 | 0.004 | 0.004 | 0.007 | 175 | 3.76 |
| 18.6 | 0.000 | 0.000 | 0.000 | 0.017 | 0.000 | 0.002 | 0.000 | 0.000 | 0.001 | 72.4 | 1.56 |
| 18.8 | 0.000 | 0.000 | 0.000 | 0.000 | 0.000 | 0.000 | 0.000 | 0.000 | 0.000 | 17.5 | 0.379 |

The peaks at 1.5 keV are below. A peak's place in LAK is the energy that has the same share of the electrons above it.

| Phase | Binding energy (eV) | In LAK (eV) | Height (b/eV per atom) | Made of |
| --- | --- | --- | --- | --- |
| Li2Cr2O7 | 3.6 ± <0.1 | 3.6 | 119 | Cr d 50%, O p 28% |
| Li2Cr2O7 | 17.1 ± 0.5 | 17.6 | 1080 | O s 91% |

### CrCuO4, a competing phase

In r²SCAN, on a 6×6×5 mesh, the highest filled level is at 2.9952 eV. The settings and the last cycles are below, and then, as a sample of VASP's projections, those of the highest filled band of spin up at the first k-point. The atoms are 8 O, 2 Cr, 2 Cu, in that order.

```
ENCUT = 500
ISMEAR = 0
SIGMA = 0.03
ISPIN = 2
METAGGA = R2SCAN
LORBIT = 1
RWIGS = 0.85 1.39 1.32

       N       E                     dE             d eps       ncg     rms          rms(c)
DAV:  21    -0.120746794156E+03    0.16407E-04   -0.78906E-06  5940   0.901E-02    0.182E-02
DAV:  22    -0.120746794127E+03    0.28618E-07   -0.16887E-05  6673   0.523E-02
   1 F= -.12074679E+03 E0= -.12074679E+03  d E =-.287213E-11  mag=     2.0000

band    50 # energy    2.17923946 # occ.  1.00000000
ion      s     py     pz     px    dxy    dyz    dz2    dxz  x2-y2  fy3x2   fxyz   fyz2    fz3   fxz2   fzx2    fx3    tot
    1  0.000  0.000  0.081  0.000  0.000  0.000  0.000  0.001  0.000  0.000  0.000  0.000  0.000  0.000  0.000  0.000  0.082
    2  0.000  0.000  0.081  0.000  0.000  0.000  0.000  0.001  0.000  0.000  0.000  0.000  0.000  0.000  0.000  0.000  0.082
    3  0.000  0.000  0.081  0.000  0.000  0.000  0.000  0.001  0.000  0.000  0.000  0.000  0.000  0.000  0.000  0.000  0.082
    4  0.000  0.000  0.081  0.000  0.000  0.000  0.000  0.001  0.000  0.000  0.000  0.000  0.000  0.000  0.000  0.000  0.082
    5  0.000  0.000  0.000  0.031  0.000  0.000  0.000  0.000  0.000  0.000  0.000  0.000  0.000  0.000  0.000  0.000  0.031
    6  0.000  0.000  0.000  0.031  0.000  0.000  0.000  0.000  0.000  0.000  0.000  0.000  0.000  0.000  0.000  0.000  0.031
    7  0.000  0.000  0.000  0.031  0.000  0.000  0.000  0.000  0.000  0.000  0.000  0.000  0.000  0.000  0.000  0.000  0.031
    8  0.000  0.000  0.000  0.031  0.000  0.000  0.000  0.000  0.000  0.000  0.000  0.000  0.000  0.000  0.000  0.000  0.031
    9  0.000  0.000  0.000  0.000  0.000  0.000  0.000  0.051  0.000  0.000  0.013  0.000  0.000  0.000  0.000  0.000  0.063
   10  0.000  0.000  0.000  0.000  0.000  0.000  0.000  0.051  0.000  0.000  0.013  0.000  0.000  0.000  0.000  0.000  0.063
   11  0.000  0.000  0.000  0.000  0.000  0.000  0.000  0.152  0.000  0.000  0.000  0.000  0.000  0.000  0.000  0.000  0.152
   12  0.000  0.000  0.000  0.000  0.000  0.000  0.000  0.152  0.000  0.000  0.000  0.000  0.000  0.000  0.000  0.000  0.152
tot    0.000  0.000  0.323  0.123  0.001  0.000  0.000  0.407  0.000  0.000  0.026  0.000  0.000  0.000  0.000  0.000  0.880
```

In LAK, on a 6×6×5 mesh, the highest filled level is at 3.1887 eV. The settings and the last cycles are below, and then, as a sample of VASP's projections, those of the highest filled band of spin up at the first k-point. The atoms are 8 O, 2 Cr, 2 Cu, in that order.

```
ENCUT = 500
ISMEAR = 0
SIGMA = 0.03
ISPIN = 2
METAGGA = LAK
LORBIT = 1
RWIGS = 0.85 1.39 1.32

       N       E                     dE             d eps       ncg     rms          rms(c)
DAV:  21    -0.382624043184E+02    0.12965E-04   -0.10448E-05  5894   0.625E-02    0.114E-02
DAV:  22    -0.382624007124E+02    0.36060E-05   -0.11369E-05  5873   0.590E-02
   1 F= -.38262401E+02 E0= -.38262401E+02  d E =-.128400E-48  mag=     2.0000

band    50 # energy    2.33086584 # occ.  1.00000000
ion      s     py     pz     px    dxy    dyz    dz2    dxz  x2-y2  fy3x2   fxyz   fyz2    fz3   fxz2   fzx2    fx3    tot
    1  0.000  0.000  0.083  0.000  0.000  0.000  0.000  0.001  0.000  0.000  0.000  0.000  0.000  0.000  0.000  0.000  0.084
    2  0.000  0.000  0.083  0.000  0.000  0.000  0.000  0.001  0.000  0.000  0.000  0.000  0.000  0.000  0.000  0.000  0.084
    3  0.000  0.000  0.083  0.000  0.000  0.000  0.000  0.001  0.000  0.000  0.000  0.000  0.000  0.000  0.000  0.000  0.084
    4  0.000  0.000  0.083  0.000  0.000  0.000  0.000  0.001  0.000  0.000  0.000  0.000  0.000  0.000  0.000  0.000  0.084
    5  0.000  0.000  0.000  0.029  0.000  0.000  0.000  0.000  0.000  0.000  0.000  0.000  0.000  0.000  0.000  0.000  0.029
    6  0.000  0.000  0.000  0.029  0.000  0.000  0.000  0.000  0.000  0.000  0.000  0.000  0.000  0.000  0.000  0.000  0.029
    7  0.000  0.000  0.000  0.029  0.000  0.000  0.000  0.000  0.000  0.000  0.000  0.000  0.000  0.000  0.000  0.000  0.029
    8  0.000  0.000  0.000  0.029  0.000  0.000  0.000  0.000  0.000  0.000  0.000  0.000  0.000  0.000  0.000  0.000  0.029
    9  0.000  0.000  0.000  0.000  0.000  0.000  0.000  0.049  0.000  0.000  0.013  0.000  0.000  0.000  0.000  0.000  0.062
   10  0.000  0.000  0.000  0.000  0.000  0.000  0.000  0.049  0.000  0.000  0.013  0.000  0.000  0.000  0.000  0.000  0.062
   11  0.000  0.000  0.000  0.000  0.000  0.000  0.000  0.150  0.000  0.000  0.000  0.000  0.000  0.000  0.000  0.000  0.150
   12  0.000  0.000  0.000  0.000  0.000  0.000  0.000  0.150  0.000  0.000  0.000  0.000  0.000  0.000  0.000  0.000  0.150
tot    0.000  0.000  0.334  0.117  0.000  0.000  0.000  0.401  0.000  0.000  0.026  0.000  0.000  0.000  0.000  0.000  0.879
```

The filled states of r²SCAN, per eV and atom, summed from VASP's projections with a Gaussian of standard deviation 0.15 eV, and the two spectra in barns per eV and atom, are below. Rows with next to no filled states are left out.

| Binding energy (eV) | O s | O p | Cr s | Cr p | Cr d | Cr f | Cu s | Cu p | Cu d | Cu f | At 1.5 keV | At 6 keV |
| --- | --- | --- | --- | --- | --- | --- | --- | --- | --- | --- | --- | --- |
| -0.2 | 0.000 | 0.002 | 0.000 | 0.000 | 0.000 | 0.000 | 0.000 | 0.000 | 0.003 | 0.000 | 12.9 | 0.0709 |
| 0.0 | 0.000 | 0.016 | 0.000 | 0.001 | 0.001 | 0.001 | 0.000 | 0.000 | 0.031 | 0.000 | 36.7 | 0.205 |
| 0.2 | 0.001 | 0.042 | 0.000 | 0.002 | 0.005 | 0.002 | 0.001 | 0.000 | 0.086 | 0.000 | 71 | 0.401 |
| 0.4 | 0.001 | 0.056 | 0.000 | 0.003 | 0.008 | 0.003 | 0.002 | 0.000 | 0.114 | 0.000 | 108 | 0.621 |
| 0.6 | 0.002 | 0.096 | 0.001 | 0.003 | 0.014 | 0.005 | 0.003 | 0.001 | 0.156 | 0.000 | 153 | 0.882 |
| 0.8 | 0.003 | 0.151 | 0.001 | 0.005 | 0.021 | 0.008 | 0.004 | 0.001 | 0.230 | 0.000 | 204 | 1.18 |
| 1.0 | 0.004 | 0.195 | 0.002 | 0.007 | 0.022 | 0.009 | 0.003 | 0.001 | 0.278 | 0.000 | 249 | 1.42 |
| 1.2 | 0.005 | 0.234 | 0.003 | 0.008 | 0.021 | 0.010 | 0.002 | 0.002 | 0.318 | 0.001 | 273 | 1.55 |
| 1.4 | 0.004 | 0.201 | 0.003 | 0.007 | 0.019 | 0.008 | 0.002 | 0.002 | 0.295 | 0.001 | 286 | 1.61 |
| 1.6 | 0.003 | 0.167 | 0.003 | 0.007 | 0.022 | 0.006 | 0.002 | 0.002 | 0.305 | 0.001 | 320 | 1.77 |
| 1.8 | 0.004 | 0.210 | 0.004 | 0.010 | 0.031 | 0.007 | 0.001 | 0.003 | 0.469 | 0.002 | 379 | 2.09 |
| 2.0 | 0.003 | 0.254 | 0.004 | 0.014 | 0.029 | 0.010 | 0.001 | 0.007 | 0.477 | 0.002 | 428 | 2.4 |
| 2.2 | 0.002 | 0.396 | 0.005 | 0.022 | 0.031 | 0.016 | 0.003 | 0.013 | 0.476 | 0.003 | 464 | 2.71 |
| 2.4 | 0.003 | 0.507 | 0.006 | 0.027 | 0.041 | 0.020 | 0.005 | 0.018 | 0.534 | 0.004 | 495 | 3.01 |
| 2.6 | 0.004 | 0.522 | 0.006 | 0.028 | 0.053 | 0.020 | 0.007 | 0.016 | 0.538 | 0.004 | 499 | 3.15 |
| 2.8 | 0.005 | 0.543 | 0.008 | 0.030 | 0.066 | 0.020 | 0.008 | 0.013 | 0.456 | 0.004 | 467 | 3.1 |
| 3.0 | 0.006 | 0.527 | 0.011 | 0.032 | 0.076 | 0.019 | 0.008 | 0.009 | 0.394 | 0.004 | 419 | 2.91 |
| 3.2 | 0.006 | 0.460 | 0.011 | 0.029 | 0.085 | 0.015 | 0.006 | 0.007 | 0.340 | 0.003 | 362 | 2.61 |
| 3.4 | 0.006 | 0.405 | 0.012 | 0.026 | 0.089 | 0.012 | 0.004 | 0.006 | 0.265 | 0.003 | 297 | 2.24 |
| 3.6 | 0.005 | 0.333 | 0.012 | 0.023 | 0.072 | 0.009 | 0.003 | 0.005 | 0.176 | 0.003 | 232 | 1.91 |
| 3.8 | 0.005 | 0.292 | 0.014 | 0.021 | 0.062 | 0.007 | 0.002 | 0.006 | 0.124 | 0.003 | 185 | 1.71 |
| 4.0 | 0.005 | 0.295 | 0.018 | 0.020 | 0.074 | 0.007 | 0.003 | 0.008 | 0.095 | 0.003 | 160 | 1.68 |
| 4.2 | 0.005 | 0.309 | 0.019 | 0.019 | 0.105 | 0.006 | 0.003 | 0.009 | 0.072 | 0.003 | 155 | 1.74 |
| 4.4 | 0.006 | 0.369 | 0.020 | 0.021 | 0.154 | 0.007 | 0.004 | 0.011 | 0.074 | 0.004 | 164 | 1.84 |
| 4.6 | 0.007 | 0.399 | 0.019 | 0.023 | 0.176 | 0.007 | 0.004 | 0.012 | 0.089 | 0.004 | 176 | 1.89 |
| 4.8 | 0.005 | 0.367 | 0.018 | 0.020 | 0.160 | 0.007 | 0.004 | 0.011 | 0.097 | 0.003 | 184 | 1.9 |
| 5.0 | 0.005 | 0.377 | 0.019 | 0.018 | 0.179 | 0.007 | 0.004 | 0.010 | 0.108 | 0.002 | 195 | 1.92 |
| 5.2 | 0.005 | 0.437 | 0.019 | 0.019 | 0.230 | 0.008 | 0.004 | 0.011 | 0.118 | 0.002 | 205 | 1.94 |
| 5.4 | 0.004 | 0.449 | 0.018 | 0.016 | 0.253 | 0.009 | 0.004 | 0.013 | 0.111 | 0.002 | 205 | 1.88 |
| 5.6 | 0.003 | 0.431 | 0.012 | 0.010 | 0.268 | 0.009 | 0.004 | 0.016 | 0.093 | 0.002 | 195 | 1.73 |
| 5.8 | 0.003 | 0.434 | 0.008 | 0.008 | 0.275 | 0.009 | 0.004 | 0.025 | 0.078 | 0.002 | 186 | 1.61 |
| 6.0 | 0.002 | 0.361 | 0.008 | 0.007 | 0.211 | 0.007 | 0.004 | 0.028 | 0.086 | 0.001 | 186 | 1.63 |
| 6.2 | 0.001 | 0.300 | 0.008 | 0.009 | 0.149 | 0.006 | 0.008 | 0.020 | 0.156 | 0.001 | 191 | 1.82 |
| 6.4 | 0.001 | 0.271 | 0.007 | 0.009 | 0.124 | 0.006 | 0.024 | 0.010 | 0.148 | 0.001 | 178 | 2.08 |
| 6.6 | 0.001 | 0.235 | 0.006 | 0.009 | 0.110 | 0.005 | 0.039 | 0.007 | 0.060 | 0.001 | 144 | 2.18 |
| 6.8 | 0.001 | 0.192 | 0.008 | 0.010 | 0.090 | 0.005 | 0.035 | 0.005 | 0.037 | 0.000 | 106 | 1.95 |
| 7.0 | 0.001 | 0.132 | 0.006 | 0.008 | 0.063 | 0.004 | 0.024 | 0.002 | 0.031 | 0.000 | 71.9 | 1.41 |
| 7.2 | 0.000 | 0.049 | 0.002 | 0.003 | 0.024 | 0.001 | 0.009 | 0.000 | 0.013 | 0.000 | 38.1 | 0.747 |
| 7.4 | 0.000 | 0.006 | 0.000 | 0.000 | 0.003 | 0.000 | 0.001 | 0.000 | 0.002 | 0.000 | 13.8 | 0.266 |
| 18.0 | 0.003 | 0.000 | 0.000 | 0.000 | 0.000 | 0.000 | 0.000 | 0.000 | 0.000 | 0.000 | 47.8 | 0.914 |
| 18.2 | 0.057 | 0.001 | 0.000 | 0.006 | 0.009 | 0.001 | 0.000 | 0.000 | 0.000 | 0.000 | 190 | 3.65 |
| 18.4 | 0.343 | 0.003 | 0.004 | 0.038 | 0.052 | 0.009 | 0.000 | 0.001 | 0.001 | 0.000 | 479 | 9.22 |
| 18.6 | 0.783 | 0.007 | 0.014 | 0.081 | 0.109 | 0.021 | 0.001 | 0.003 | 0.004 | 0.001 | 802 | 15.5 |
| 18.8 | 0.934 | 0.007 | 0.022 | 0.087 | 0.113 | 0.025 | 0.001 | 0.006 | 0.010 | 0.002 | 953 | 18.5 |
| 19.0 | 0.730 | 0.004 | 0.024 | 0.055 | 0.069 | 0.019 | 0.001 | 0.009 | 0.012 | 0.003 | 886 | 17.4 |
| 19.2 | 0.589 | 0.003 | 0.029 | 0.029 | 0.035 | 0.016 | 0.002 | 0.013 | 0.012 | 0.003 | 742 | 14.8 |
| 19.4 | 0.509 | 0.002 | 0.034 | 0.017 | 0.020 | 0.016 | 0.005 | 0.014 | 0.008 | 0.003 | 608 | 12.4 |
| 19.6 | 0.390 | 0.001 | 0.029 | 0.011 | 0.013 | 0.013 | 0.009 | 0.010 | 0.004 | 0.002 | 477 | 9.97 |
| 19.8 | 0.279 | 0.001 | 0.021 | 0.008 | 0.009 | 0.009 | 0.011 | 0.005 | 0.003 | 0.001 | 344 | 7.32 |
| 20.0 | 0.169 | 0.001 | 0.014 | 0.004 | 0.004 | 0.006 | 0.009 | 0.002 | 0.002 | 0.000 | 216 | 4.65 |
| 20.2 | 0.064 | 0.000 | 0.006 | 0.001 | 0.001 | 0.002 | 0.004 | 0.000 | 0.001 | 0.000 | 108 | 2.35 |
| 20.4 | 0.011 | 0.000 | 0.001 | 0.000 | 0.000 | 0.000 | 0.001 | 0.000 | 0.000 | 0.000 | 39 | 0.86 |
| 20.6 | 0.001 | 0.000 | 0.000 | 0.000 | 0.000 | 0.000 | 0.000 | 0.000 | 0.000 | 0.000 | 9.57 | 0.213 |

The peaks at 1.5 keV are below. A peak's place in LAK is the energy that has the same share of the electrons above it.

| Phase | Binding energy (eV) | In LAK (eV) | Height (b/eV per atom) | Made of |
| --- | --- | --- | --- | --- |
| CrCuO4 | 2.5 ± 0.1 | 2.6 | 502 | Cu d 82% |
| CrCuO4 | 5.3 ± 0.1 | 5.4 | 207 | Cu d 43%, Cr d 21%, O p 17% |
| CrCuO4 | 18.8 ± 0.6 | 19.4 | 953 | O s 91% |

### Na2Cr2O7, a competing phase

In r²SCAN, on a 4×3×3 mesh, the highest filled level is at -0.1043 eV. The settings and the last cycles are below, and then, as a sample of VASP's projections, those of the highest filled band at the first k-point. The atoms are 28 O, 8 Na, 8 Cr, in that order.

```
ENCUT = 500
ISMEAR = 0
SIGMA = 0.03
METAGGA = R2SCAN
LORBIT = 1
RWIGS = 0.85 1.45 1.39

       N       E                     dE             d eps       ncg     rms          rms(c)
DAV:   9    -0.417827351601E+03    0.19839E-03   -0.98481E-05  6928   0.930E-02    0.870E-03
DAV:  10    -0.417827329841E+03    0.21760E-04   -0.41794E-05  6160   0.910E-02
   1 F= -.41782733E+03 E0= -.41782733E+03  d E =-.207964E-68

band   168 # energy   -0.21839665 # occ.  2.00000000
ion      s     py     pz     px    dxy    dyz    dz2    dxz  x2-y2  fy3x2   fxyz   fyz2    fz3   fxz2   fzx2    fx3    tot
    1  0.000  0.001  0.000  0.005  0.000  0.000  0.000  0.000  0.000  0.000  0.000  0.000  0.000  0.000  0.000  0.000  0.006
    2  0.000  0.001  0.001  0.001  0.000  0.000  0.000  0.000  0.000  0.000  0.000  0.000  0.000  0.000  0.000  0.000  0.003
    3  0.000  0.000  0.001  0.000  0.000  0.000  0.000  0.000  0.000  0.000  0.000  0.000  0.000  0.000  0.000  0.000  0.002
    4  0.000  0.001  0.000  0.001  0.000  0.000  0.000  0.000  0.000  0.000  0.000  0.000  0.000  0.000  0.000  0.000  0.003
    5  0.000  0.001  0.002  0.001  0.000  0.000  0.000  0.000  0.000  0.000  0.000  0.000  0.000  0.000  0.000  0.000  0.003
    6  0.000  0.000  0.003  0.004  0.000  0.000  0.000  0.000  0.000  0.000  0.000  0.000  0.000  0.000  0.000  0.000  0.008
    7  0.000  0.001  0.004  0.000  0.000  0.000  0.000  0.000  0.000  0.000  0.000  0.000  0.000  0.000  0.000  0.000  0.005
    8  0.000  0.000  0.001  0.000  0.000  0.000  0.000  0.000  0.000  0.000  0.000  0.000  0.000  0.000  0.000  0.000  0.002
    9  0.000  0.001  0.002  0.001  0.000  0.000  0.000  0.000  0.000  0.000  0.000  0.000  0.000  0.000  0.000  0.000  0.003
   10  0.000  0.004  0.043  0.057  0.000  0.000  0.000  0.000  0.000  0.000  0.000  0.000  0.000  0.000  0.000  0.000  0.104
   11  0.000  0.001  0.002  0.000  0.000  0.000  0.000  0.000  0.000  0.000  0.000  0.000  0.000  0.000  0.000  0.000  0.004
   12  0.000  0.001  0.002  0.000  0.000  0.000  0.000  0.000  0.000  0.000  0.000  0.000  0.000  0.000  0.000  0.000  0.004
   13  0.000  0.036  0.071  0.001  0.000  0.000  0.000  0.000  0.000  0.000  0.000  0.000  0.000  0.000  0.000  0.000  0.107
   14  0.000  0.000  0.003  0.004  0.000  0.000  0.000  0.000  0.000  0.000  0.000  0.000  0.000  0.000  0.000  0.000  0.008
   15  0.000  0.001  0.000  0.008  0.000  0.000  0.000  0.000  0.000  0.000  0.000  0.000  0.000  0.000  0.000  0.000  0.010
   16  0.000  0.001  0.000  0.005  0.000  0.000  0.000  0.000  0.000  0.000  0.000  0.000  0.000  0.000  0.000  0.000  0.006
   17  0.000  0.000  0.001  0.000  0.000  0.000  0.000  0.000  0.000  0.000  0.000  0.000  0.000  0.000  0.000  0.000  0.001
   18  0.000  0.048  0.005  0.049  0.000  0.000  0.000  0.000  0.000  0.000  0.000  0.000  0.000  0.000  0.000  0.000  0.102
   19  0.000  0.001  0.000  0.008  0.000  0.000  0.000  0.000  0.000  0.000  0.000  0.000  0.000  0.000  0.000  0.000  0.010
   20  0.000  0.001  0.004  0.000  0.000  0.000  0.000  0.000  0.000  0.000  0.000  0.000  0.000  0.000  0.000  0.000  0.005
   21  0.000  0.000  0.000  0.001  0.000  0.000  0.000  0.000  0.000  0.000  0.000  0.000  0.000  0.000  0.000  0.000  0.001
   22  0.000  0.001  0.001  0.001  0.000  0.000  0.000  0.000  0.000  0.000  0.000  0.000  0.000  0.000  0.000  0.000  0.003
   23  0.000  0.048  0.005  0.049  0.000  0.000  0.000  0.000  0.000  0.000  0.000  0.000  0.000  0.000  0.000  0.000  0.102
   24  0.000  0.000  0.001  0.000  0.000  0.000  0.000  0.000  0.000  0.000  0.000  0.000  0.000  0.000  0.000  0.000  0.001
   25  0.000  0.036  0.071  0.001  0.000  0.000  0.000  0.000  0.000  0.000  0.000  0.000  0.000  0.000  0.000  0.000  0.107
   26  0.000  0.000  0.000  0.001  0.000  0.000  0.000  0.000  0.000  0.000  0.000  0.000  0.000  0.000  0.000  0.000  0.001
   27  0.000  0.001  0.000  0.001  0.000  0.000  0.000  0.000  0.000  0.000  0.000  0.000  0.000  0.000  0.000  0.000  0.003
   28  0.000  0.004  0.043  0.057  0.000  0.000  0.000  0.000  0.000  0.000  0.000  0.000  0.000  0.000  0.000  0.000  0.104
   29  0.000  0.000  0.000  0.000  0.000  0.000  0.000  0.000  0.000  0.000  0.000  0.000  0.000  0.000  0.000  0.000  0.002
   30  0.001  0.001  0.000  0.000  0.000  0.000  0.000  0.000  0.000  0.000  0.000  0.000  0.000  0.000  0.000  0.000  0.003
   31  0.000  0.000  0.000  0.000  0.000  0.000  0.000  0.000  0.000  0.000  0.000  0.000  0.000  0.000  0.000  0.000  0.001
   32  0.000  0.000  0.000  0.000  0.000  0.000  0.000  0.000  0.000  0.000  0.000  0.000  0.000  0.000  0.000  0.000  0.001
   33  0.000  0.000  0.000  0.000  0.000  0.000  0.000  0.000  0.000  0.000  0.000  0.000  0.000  0.000  0.000  0.000  0.001
   34  0.000  0.000  0.000  0.000  0.000  0.000  0.000  0.000  0.000  0.000  0.000  0.000  0.000  0.000  0.000  0.000  0.002
   35  0.001  0.001  0.000  0.000  0.000  0.000  0.000  0.000  0.000  0.000  0.000  0.000  0.000  0.000  0.000  0.000  0.003
   36  0.000  0.000  0.000  0.000  0.000  0.000  0.000  0.000  0.000  0.000  0.000  0.000  0.000  0.000  0.000  0.000  0.001
   37  0.000  0.000  0.000  0.000  0.000  0.000  0.000  0.000  0.000  0.000  0.000  0.000  0.000  0.000  0.000  0.000  0.002
   38  0.000  0.000  0.000  0.000  0.000  0.000  0.000  0.001  0.000  0.002  0.002  0.008  0.001  0.004  0.005  0.003  0.026
   39  0.000  0.000  0.000  0.000  0.000  0.000  0.000  0.001  0.000  0.002  0.002  0.008  0.001  0.004  0.005  0.003  0.026
   40  0.000  0.001  0.000  0.000  0.001  0.000  0.000  0.000  0.000  0.000  0.000  0.000  0.000  0.000  0.000  0.001  0.004
   41  0.000  0.000  0.000  0.000  0.000  0.000  0.000  0.000  0.000  0.000  0.000  0.000  0.000  0.000  0.000  0.000  0.002
   42  0.000  0.001  0.000  0.000  0.001  0.000  0.000  0.000  0.000  0.000  0.000  0.000  0.000  0.000  0.000  0.001  0.004
   43  0.000  0.000  0.000  0.000  0.000  0.000  0.000  0.000  0.000  0.000  0.000  0.000  0.000  0.000  0.000  0.000  0.001
   44  0.000  0.000  0.000  0.000  0.000  0.000  0.000  0.000  0.000  0.000  0.000  0.000  0.000  0.000  0.000  0.000  0.001
tot    0.003  0.195  0.268  0.261  0.003  0.003  0.001  0.003  0.001  0.004  0.004  0.018  0.004  0.009  0.010  0.007  0.794
```

In LAK, on a 4×3×3 mesh, the highest filled level is at -0.0728 eV. The settings and the last cycles are below, and then, as a sample of VASP's projections, those of the highest filled band at the first k-point. The atoms are 28 O, 8 Na, 8 Cr, in that order.

```
ENCUT = 500
ISMEAR = 0
SIGMA = 0.03
METAGGA = LAK
LORBIT = 1
RWIGS = 0.85 1.45 1.39

       N       E                     dE             d eps       ncg     rms          rms(c)
DAV:  11    -0.245625748148E+03    0.44777E-04   -0.42934E-05  6208   0.105E-01    0.114E-02
DAV:  12    -0.245625758385E+03   -0.10237E-04   -0.42586E-05  6016   0.775E-02
   1 F= -.24562576E+03 E0= -.24562576E+03  d E =-.257860E-11

band   168 # energy   -0.18977258 # occ.  2.00000000
ion      s     py     pz     px    dxy    dyz    dz2    dxz  x2-y2  fy3x2   fxyz   fyz2    fz3   fxz2   fzx2    fx3    tot
    1  0.000  0.001  0.000  0.006  0.000  0.000  0.000  0.000  0.000  0.000  0.000  0.000  0.000  0.000  0.000  0.000  0.006
    2  0.000  0.001  0.001  0.001  0.000  0.000  0.000  0.000  0.000  0.000  0.000  0.000  0.000  0.000  0.000  0.000  0.003
    3  0.000  0.001  0.002  0.000  0.000  0.000  0.000  0.000  0.000  0.000  0.000  0.000  0.000  0.000  0.000  0.000  0.003
    4  0.000  0.001  0.000  0.002  0.000  0.000  0.000  0.000  0.000  0.000  0.000  0.000  0.000  0.000  0.000  0.000  0.003
    5  0.000  0.001  0.002  0.001  0.000  0.000  0.000  0.000  0.000  0.000  0.000  0.000  0.000  0.000  0.000  0.000  0.003
    6  0.000  0.000  0.003  0.005  0.000  0.000  0.000  0.000  0.000  0.000  0.000  0.000  0.000  0.000  0.000  0.000  0.008
    7  0.000  0.001  0.005  0.000  0.000  0.000  0.000  0.000  0.000  0.000  0.000  0.000  0.000  0.000  0.000  0.000  0.006
    8  0.000  0.001  0.002  0.000  0.000  0.000  0.000  0.000  0.000  0.000  0.000  0.000  0.000  0.000  0.000  0.000  0.003
    9  0.000  0.001  0.002  0.001  0.000  0.000  0.000  0.000  0.000  0.000  0.000  0.000  0.000  0.000  0.000  0.000  0.003
   10  0.000  0.004  0.042  0.056  0.000  0.000  0.000  0.000  0.000  0.000  0.000  0.000  0.000  0.000  0.000  0.000  0.102
   11  0.000  0.001  0.003  0.000  0.000  0.000  0.000  0.000  0.000  0.000  0.000  0.000  0.000  0.000  0.000  0.000  0.004
   12  0.000  0.001  0.003  0.000  0.000  0.000  0.000  0.000  0.000  0.000  0.000  0.000  0.000  0.000  0.000  0.000  0.004
   13  0.000  0.035  0.069  0.001  0.000  0.000  0.000  0.000  0.000  0.000  0.000  0.000  0.000  0.000  0.000  0.000  0.105
   14  0.000  0.000  0.003  0.005  0.000  0.000  0.000  0.000  0.000  0.000  0.000  0.000  0.000  0.000  0.000  0.000  0.008
   15  0.000  0.001  0.000  0.008  0.000  0.000  0.000  0.000  0.000  0.000  0.000  0.000  0.000  0.000  0.000  0.000  0.010
   16  0.000  0.001  0.000  0.006  0.000  0.000  0.000  0.000  0.000  0.000  0.000  0.000  0.000  0.000  0.000  0.000  0.006
   17  0.000  0.000  0.001  0.000  0.000  0.000  0.000  0.000  0.000  0.000  0.000  0.000  0.000  0.000  0.000  0.000  0.001
   18  0.000  0.047  0.004  0.049  0.000  0.000  0.000  0.000  0.000  0.000  0.000  0.000  0.000  0.000  0.000  0.000  0.100
   19  0.000  0.001  0.000  0.008  0.000  0.000  0.000  0.000  0.000  0.000  0.000  0.000  0.000  0.000  0.000  0.000  0.010
   20  0.000  0.001  0.005  0.000  0.000  0.000  0.000  0.000  0.000  0.000  0.000  0.000  0.000  0.000  0.000  0.000  0.006
   21  0.000  0.000  0.000  0.002  0.000  0.000  0.000  0.000  0.000  0.000  0.000  0.000  0.000  0.000  0.000  0.000  0.002
   22  0.000  0.001  0.001  0.001  0.000  0.000  0.000  0.000  0.000  0.000  0.000  0.000  0.000  0.000  0.000  0.000  0.003
   23  0.000  0.047  0.004  0.049  0.000  0.000  0.000  0.000  0.000  0.000  0.000  0.000  0.000  0.000  0.000  0.000  0.100
   24  0.000  0.000  0.001  0.000  0.000  0.000  0.000  0.000  0.000  0.000  0.000  0.000  0.000  0.000  0.000  0.000  0.001
   25  0.000  0.035  0.069  0.001  0.000  0.000  0.000  0.000  0.000  0.000  0.000  0.000  0.000  0.000  0.000  0.000  0.105
   26  0.000  0.000  0.000  0.002  0.000  0.000  0.000  0.000  0.000  0.000  0.000  0.000  0.000  0.000  0.000  0.000  0.002
   27  0.000  0.001  0.000  0.002  0.000  0.000  0.000  0.000  0.000  0.000  0.000  0.000  0.000  0.000  0.000  0.000  0.003
   28  0.000  0.004  0.042  0.056  0.000  0.000  0.000  0.000  0.000  0.000  0.000  0.000  0.000  0.000  0.000  0.000  0.102
   29  0.000  0.000  0.000  0.000  0.000  0.000  0.000  0.000  0.000  0.000  0.000  0.000  0.000  0.000  0.000  0.000  0.002
   30  0.001  0.001  0.000  0.000  0.000  0.000  0.000  0.000  0.000  0.000  0.000  0.000  0.000  0.000  0.000  0.000  0.003
   31  0.000  0.000  0.000  0.000  0.000  0.000  0.000  0.000  0.000  0.000  0.000  0.000  0.000  0.000  0.000  0.000  0.001
   32  0.000  0.000  0.000  0.000  0.000  0.000  0.000  0.000  0.000  0.000  0.000  0.000  0.000  0.000  0.000  0.000  0.001
   33  0.000  0.000  0.000  0.000  0.000  0.000  0.000  0.000  0.000  0.000  0.000  0.000  0.000  0.000  0.000  0.000  0.001
   34  0.000  0.000  0.000  0.000  0.000  0.000  0.000  0.000  0.000  0.000  0.000  0.000  0.000  0.000  0.000  0.000  0.002
   35  0.001  0.001  0.000  0.000  0.000  0.000  0.000  0.000  0.000  0.000  0.000  0.000  0.000  0.000  0.000  0.000  0.003
   36  0.000  0.000  0.000  0.000  0.000  0.000  0.000  0.000  0.000  0.000  0.000  0.000  0.000  0.000  0.000  0.000  0.001
   37  0.000  0.000  0.000  0.000  0.000  0.000  0.000  0.000  0.000  0.000  0.000  0.000  0.000  0.000  0.000  0.000  0.002
   38  0.000  0.000  0.000  0.000  0.000  0.000  0.000  0.001  0.000  0.002  0.002  0.008  0.001  0.004  0.004  0.003  0.026
   39  0.000  0.000  0.000  0.000  0.000  0.000  0.000  0.001  0.000  0.002  0.002  0.008  0.001  0.004  0.004  0.003  0.026
   40  0.000  0.001  0.000  0.000  0.001  0.000  0.000  0.000  0.000  0.000  0.000  0.000  0.000  0.000  0.000  0.001  0.004
   41  0.000  0.000  0.000  0.000  0.000  0.000  0.000  0.000  0.000  0.000  0.000  0.000  0.000  0.000  0.000  0.000  0.002
   42  0.000  0.001  0.000  0.000  0.001  0.000  0.000  0.000  0.000  0.000  0.000  0.000  0.000  0.000  0.000  0.001  0.004
   43  0.000  0.000  0.000  0.000  0.000  0.000  0.000  0.000  0.000  0.000  0.000  0.000  0.000  0.000  0.000  0.000  0.001
   44  0.000  0.000  0.000  0.000  0.000  0.000  0.000  0.000  0.000  0.000  0.000  0.000  0.000  0.000  0.000  0.000  0.001
tot    0.003  0.193  0.268  0.262  0.003  0.003  0.001  0.003  0.001  0.004  0.004  0.018  0.004  0.009  0.010  0.007  0.793
```

The filled states of r²SCAN, per eV and atom, summed from VASP's projections with a Gaussian of standard deviation 0.15 eV, and the two spectra in barns per eV and atom, are below. Rows with next to no filled states are left out.

| Binding energy (eV) | O s | O p | O d | Na s | Na p | Na d | Cr s | Cr p | Cr d | Cr f | At 1.5 keV | At 6 keV |
| --- | --- | --- | --- | --- | --- | --- | --- | --- | --- | --- | --- | --- |
| -0.4 | 0.000 | 0.002 | 0.000 | 0.000 | 0.000 | 0.000 | 0.000 | 0.000 | 0.000 | 0.000 | 2.57 | 0.0149 |
| -0.2 | 0.000 | 0.040 | 0.000 | 0.000 | 0.000 | 0.000 | 0.000 | 0.000 | 0.000 | 0.003 | 10.4 | 0.0621 |
| 0.0 | 0.000 | 0.259 | 0.000 | 0.000 | 0.002 | 0.001 | 0.000 | 0.002 | 0.002 | 0.019 | 26.9 | 0.167 |
| 0.2 | 0.000 | 0.564 | 0.000 | 0.001 | 0.004 | 0.003 | 0.000 | 0.006 | 0.005 | 0.040 | 47.7 | 0.318 |
| 0.4 | 0.001 | 0.695 | 0.000 | 0.002 | 0.005 | 0.004 | 0.001 | 0.013 | 0.007 | 0.046 | 65.3 | 0.486 |
| 0.6 | 0.002 | 0.702 | 0.000 | 0.003 | 0.005 | 0.004 | 0.002 | 0.026 | 0.011 | 0.041 | 75.8 | 0.637 |
| 0.8 | 0.002 | 0.636 | 0.000 | 0.003 | 0.005 | 0.004 | 0.002 | 0.040 | 0.014 | 0.031 | 77.5 | 0.723 |
| 1.0 | 0.002 | 0.494 | 0.000 | 0.003 | 0.005 | 0.004 | 0.002 | 0.039 | 0.015 | 0.021 | 71.5 | 0.738 |
| 1.2 | 0.002 | 0.330 | 0.000 | 0.002 | 0.004 | 0.002 | 0.003 | 0.033 | 0.013 | 0.011 | 67.9 | 0.823 |
| 1.4 | 0.003 | 0.342 | 0.000 | 0.002 | 0.003 | 0.002 | 0.009 | 0.043 | 0.016 | 0.007 | 79.3 | 1.15 |
| 1.6 | 0.006 | 0.481 | 0.000 | 0.002 | 0.004 | 0.004 | 0.022 | 0.065 | 0.026 | 0.007 | 101 | 1.64 |
| 1.8 | 0.008 | 0.558 | 0.000 | 0.003 | 0.006 | 0.004 | 0.030 | 0.076 | 0.035 | 0.009 | 115 | 1.97 |
| 2.0 | 0.007 | 0.459 | 0.000 | 0.003 | 0.005 | 0.004 | 0.029 | 0.061 | 0.036 | 0.008 | 109 | 1.99 |
| 2.2 | 0.005 | 0.323 | 0.000 | 0.003 | 0.004 | 0.003 | 0.030 | 0.037 | 0.038 | 0.007 | 96 | 1.91 |
| 2.4 | 0.005 | 0.283 | 0.000 | 0.002 | 0.003 | 0.002 | 0.043 | 0.020 | 0.061 | 0.010 | 91.3 | 1.89 |
| 2.6 | 0.006 | 0.298 | 0.001 | 0.002 | 0.003 | 0.002 | 0.041 | 0.014 | 0.118 | 0.010 | 97.7 | 1.8 |
| 2.8 | 0.007 | 0.368 | 0.002 | 0.002 | 0.004 | 0.003 | 0.025 | 0.014 | 0.243 | 0.009 | 109 | 1.63 |
| 3.0 | 0.008 | 0.431 | 0.002 | 0.002 | 0.005 | 0.004 | 0.024 | 0.014 | 0.303 | 0.010 | 117 | 1.46 |
| 3.2 | 0.007 | 0.366 | 0.002 | 0.002 | 0.005 | 0.003 | 0.019 | 0.010 | 0.265 | 0.009 | 119 | 1.28 |
| 3.4 | 0.009 | 0.400 | 0.003 | 0.002 | 0.005 | 0.003 | 0.009 | 0.008 | 0.344 | 0.007 | 128 | 1.11 |
| 3.6 | 0.010 | 0.530 | 0.004 | 0.003 | 0.007 | 0.004 | 0.005 | 0.008 | 0.476 | 0.008 | 143 | 1.03 |
| 3.8 | 0.008 | 0.568 | 0.004 | 0.005 | 0.008 | 0.003 | 0.005 | 0.007 | 0.501 | 0.009 | 145 | 0.96 |
| 4.0 | 0.006 | 0.483 | 0.003 | 0.007 | 0.007 | 0.002 | 0.004 | 0.005 | 0.422 | 0.008 | 124 | 0.796 |
| 4.2 | 0.003 | 0.309 | 0.002 | 0.007 | 0.004 | 0.001 | 0.002 | 0.003 | 0.272 | 0.007 | 87.9 | 0.583 |
| 4.4 | 0.001 | 0.122 | 0.001 | 0.003 | 0.001 | 0.000 | 0.002 | 0.002 | 0.107 | 0.003 | 60.2 | 0.493 |
| 4.6 | 0.000 | 0.145 | 0.000 | 0.001 | 0.000 | 0.000 | 0.010 | 0.013 | 0.123 | 0.006 | 54.2 | 0.595 |
| 4.8 | 0.000 | 0.220 | 0.001 | 0.001 | 0.000 | 0.000 | 0.016 | 0.021 | 0.186 | 0.009 | 50.6 | 0.621 |
| 5.0 | 0.000 | 0.064 | 0.000 | 0.000 | 0.000 | 0.000 | 0.005 | 0.006 | 0.055 | 0.003 | 31.2 | 0.392 |
| 5.2 | 0.000 | 0.003 | 0.000 | 0.000 | 0.000 | 0.000 | 0.000 | 0.000 | 0.003 | 0.000 | 10.9 | 0.137 |
| 16.4 | 0.007 | 0.000 | 0.000 | 0.000 | 0.000 | 0.000 | 0.000 | 0.001 | 0.001 | 0.000 | 122 | 2.32 |
| 16.6 | 0.167 | 0.001 | 0.000 | 0.000 | 0.001 | 0.000 | 0.000 | 0.019 | 0.025 | 0.004 | 427 | 8.12 |
| 16.8 | 0.874 | 0.008 | 0.000 | 0.001 | 0.008 | 0.002 | 0.002 | 0.100 | 0.129 | 0.019 | 879 | 16.8 |
| 17.0 | 1.229 | 0.011 | 0.000 | 0.002 | 0.013 | 0.003 | 0.011 | 0.135 | 0.176 | 0.029 | 1130 | 21.8 |
| 17.2 | 0.812 | 0.008 | 0.000 | 0.001 | 0.009 | 0.002 | 0.047 | 0.065 | 0.089 | 0.031 | 1010 | 20 |
| 17.4 | 0.617 | 0.006 | 0.000 | 0.001 | 0.008 | 0.001 | 0.069 | 0.030 | 0.044 | 0.033 | 706 | 14.5 |
| 17.6 | 0.244 | 0.002 | 0.000 | 0.001 | 0.003 | 0.000 | 0.029 | 0.011 | 0.015 | 0.013 | 397 | 8.32 |
| 17.8 | 0.047 | 0.000 | 0.000 | 0.000 | 0.000 | 0.000 | 0.005 | 0.002 | 0.003 | 0.002 | 223 | 4.72 |
| 18.0 | 0.178 | 0.001 | 0.000 | 0.000 | 0.001 | 0.000 | 0.019 | 0.008 | 0.009 | 0.008 | 228 | 4.81 |
| 18.2 | 0.332 | 0.002 | 0.000 | 0.000 | 0.002 | 0.000 | 0.036 | 0.015 | 0.017 | 0.016 | 251 | 5.31 |
| 18.4 | 0.120 | 0.001 | 0.000 | 0.000 | 0.001 | 0.000 | 0.013 | 0.005 | 0.006 | 0.006 | 171 | 3.62 |
| 18.6 | 0.008 | 0.000 | 0.000 | 0.000 | 0.000 | 0.000 | 0.001 | 0.000 | 0.000 | 0.000 | 64.7 | 1.37 |
| 20.4 | 0.000 | 0.000 | 0.000 | 0.000 | 0.003 | 0.000 | 0.000 | 0.000 | 0.000 | 0.000 | 46.1 | 0.305 |
| 20.6 | 0.001 | 0.000 | 0.000 | 0.000 | 0.129 | 0.000 | 0.000 | 0.000 | 0.000 | 0.000 | 191 | 1.27 |
| 20.8 | 0.004 | 0.000 | 0.000 | 0.000 | 1.059 | 0.000 | 0.000 | 0.000 | 0.000 | 0.000 | 460 | 3.04 |
| 21.0 | 0.009 | 0.000 | 0.000 | 0.000 | 2.229 | 0.000 | 0.000 | 0.000 | 0.000 | 0.000 | 651 | 4.31 |
| 21.2 | 0.006 | 0.000 | 0.000 | 0.000 | 1.530 | 0.000 | 0.000 | 0.000 | 0.000 | 0.000 | 552 | 3.65 |
| 21.4 | 0.002 | 0.000 | 0.000 | 0.000 | 0.381 | 0.000 | 0.000 | 0.000 | 0.000 | 0.000 | 283 | 1.88 |
| 21.6 | 0.000 | 0.000 | 0.000 | 0.000 | 0.025 | 0.000 | 0.000 | 0.000 | 0.000 | 0.000 | 87.6 | 0.581 |

The peaks at 1.5 keV are below. A peak's place in LAK is the energy that has the same share of the electrons above it.

| Phase | Binding energy (eV) | In LAK (eV) | Height (b/eV per atom) | Made of |
| --- | --- | --- | --- | --- |
| Na2Cr2O7 | 0.7 ± <0.1 | 0.7 | 77.8 | O p 67%, Cr p 24% |
| Na2Cr2O7 | 1.8 ± <0.1 | 1.8 | 115 | Cr p 35%, O p 35%, Cr s 18% |
| Na2Cr2O7 | 3.7 ± <0.1 | 3.7 | 147 | Cr d 58%, O p 28% |
| Na2Cr2O7 | 17.0 ± 0.5 | 17.5 | 1130 | O s 91% |
| Na2Cr2O7 | 18.2 ± 0.5 | 18.7 | 251 | O s 90% |
| Na2Cr2O7 | 21.0 ± 0.1 | 21.1 | 651 | Na p 99% |

### Li2CrO4, a competing phase

In r²SCAN, on a 4×4×4 mesh, the highest filled level is at -0.5686 eV. The settings and the last cycles are below, and then, as a sample of VASP's projections, those of the highest filled band at the first k-point. The atoms are 12 Li, 24 O, 6 Cr, in that order.

```
ENCUT = 500
ISMEAR = 0
SIGMA = 0.03
METAGGA = R2SCAN
LORBIT = 1
RWIGS = 1.28 0.85 1.39

       N       E                     dE             d eps       ncg     rms          rms(c)
DAV:   6    -0.385246680893E+03   -0.93945E-05   -0.70722E-04  7832   0.202E-01    0.829E-02
DAV:   7    -0.385246720768E+03   -0.39875E-04   -0.90372E-05  4408   0.836E-02
   1 F= -.38524672E+03 E0= -.38524672E+03  d E =-.473368E-39

band   132 # energy   -0.56856595 # occ.  2.00000000
ion      s     py     pz     px    dxy    dyz    dz2    dxz  x2-y2  fy3x2   fxyz   fyz2    fz3   fxz2   fzx2    fx3    tot
    1  0.000  0.000  0.000  0.000  0.000  0.000  0.000  0.001  0.001  0.000  0.000  0.000  0.000  0.000  0.000  0.000  0.002
    2  0.000  0.000  0.000  0.000  0.000  0.000  0.000  0.000  0.000  0.000  0.000  0.000  0.000  0.000  0.000  0.000  0.002
    3  0.000  0.000  0.000  0.000  0.001  0.001  0.000  0.000  0.000  0.000  0.000  0.000  0.000  0.000  0.000  0.000  0.002
    4  0.000  0.000  0.000  0.000  0.000  0.000  0.000  0.001  0.001  0.000  0.000  0.000  0.000  0.000  0.000  0.000  0.002
    5  0.000  0.000  0.000  0.000  0.000  0.000  0.000  0.000  0.000  0.000  0.000  0.000  0.000  0.000  0.000  0.000  0.002
    6  0.000  0.000  0.000  0.000  0.001  0.001  0.000  0.000  0.000  0.000  0.000  0.000  0.000  0.000  0.000  0.000  0.002
    7  0.000  0.000  0.000  0.000  0.000  0.000  0.000  0.000  0.001  0.000  0.000  0.000  0.000  0.000  0.000  0.000  0.002
    8  0.000  0.000  0.000  0.000  0.000  0.000  0.000  0.000  0.000  0.000  0.000  0.000  0.000  0.000  0.000  0.000  0.002
    9  0.000  0.000  0.000  0.000  0.001  0.000  0.000  0.000  0.000  0.000  0.000  0.000  0.000  0.000  0.000  0.000  0.002
   10  0.000  0.000  0.000  0.000  0.000  0.000  0.000  0.000  0.001  0.000  0.000  0.000  0.000  0.000  0.000  0.000  0.002
   11  0.000  0.000  0.000  0.000  0.000  0.000  0.000  0.000  0.000  0.000  0.000  0.000  0.000  0.000  0.000  0.000  0.002
   12  0.000  0.000  0.000  0.000  0.001  0.000  0.000  0.000  0.000  0.000  0.000  0.000  0.000  0.000  0.000  0.000  0.002
   13  0.000  0.001  0.010  0.004  0.000  0.000  0.000  0.000  0.000  0.000  0.000  0.000  0.000  0.000  0.000  0.000  0.014
   14  0.000  0.001  0.010  0.003  0.000  0.000  0.000  0.000  0.000  0.000  0.000  0.000  0.000  0.000  0.000  0.000  0.014
   15  0.000  0.004  0.010  0.000  0.000  0.000  0.000  0.000  0.000  0.000  0.000  0.000  0.000  0.000  0.000  0.000  0.014
   16  0.000  0.001  0.010  0.004  0.000  0.000  0.000  0.000  0.000  0.000  0.000  0.000  0.000  0.000  0.000  0.000  0.014
   17  0.000  0.001  0.010  0.003  0.000  0.000  0.000  0.000  0.000  0.000  0.000  0.000  0.000  0.000  0.000  0.000  0.014
   18  0.000  0.004  0.010  0.000  0.000  0.000  0.000  0.000  0.000  0.000  0.000  0.000  0.000  0.000  0.000  0.000  0.014
   19  0.000  0.010  0.048  0.000  0.000  0.000  0.000  0.000  0.000  0.000  0.000  0.000  0.000  0.000  0.000  0.000  0.059
   20  0.000  0.003  0.048  0.007  0.000  0.000  0.000  0.000  0.000  0.000  0.000  0.000  0.000  0.000  0.000  0.000  0.059
   21  0.000  0.002  0.048  0.008  0.000  0.000  0.000  0.000  0.000  0.000  0.000  0.000  0.000  0.000  0.000  0.000  0.059
   22  0.000  0.010  0.048  0.000  0.000  0.000  0.000  0.000  0.000  0.000  0.000  0.000  0.000  0.000  0.000  0.000  0.059
   23  0.000  0.003  0.048  0.007  0.000  0.000  0.000  0.000  0.000  0.000  0.000  0.000  0.000  0.000  0.000  0.000  0.059
   24  0.000  0.002  0.048  0.008  0.000  0.000  0.000  0.000  0.000  0.000  0.000  0.000  0.000  0.000  0.000  0.000  0.059
   25  0.000  0.012  0.002  0.018  0.000  0.000  0.000  0.000  0.000  0.000  0.000  0.000  0.000  0.000  0.000  0.000  0.032
   26  0.000  0.030  0.002  0.001  0.000  0.000  0.000  0.000  0.000  0.000  0.000  0.000  0.000  0.000  0.000  0.000  0.032
   27  0.000  0.004  0.002  0.027  0.000  0.000  0.000  0.000  0.000  0.000  0.000  0.000  0.000  0.000  0.000  0.000  0.032
   28  0.000  0.012  0.002  0.018  0.000  0.000  0.000  0.000  0.000  0.000  0.000  0.000  0.000  0.000  0.000  0.000  0.032
   29  0.000  0.030  0.002  0.001  0.000  0.000  0.000  0.000  0.000  0.000  0.000  0.000  0.000  0.000  0.000  0.000  0.032
   30  0.000  0.004  0.002  0.027  0.000  0.000  0.000  0.000  0.000  0.000  0.000  0.000  0.000  0.000  0.000  0.000  0.032
   31  0.000  0.008  0.000  0.006  0.000  0.000  0.000  0.000  0.000  0.000  0.000  0.000  0.000  0.000  0.000  0.000  0.014
   32  0.000  0.012  0.000  0.001  0.000  0.000  0.000  0.000  0.000  0.000  0.000  0.000  0.000  0.000  0.000  0.000  0.014
   33  0.000  0.001  0.000  0.013  0.000  0.000  0.000  0.000  0.000  0.000  0.000  0.000  0.000  0.000  0.000  0.000  0.014
   34  0.000  0.008  0.000  0.006  0.000  0.000  0.000  0.000  0.000  0.000  0.000  0.000  0.000  0.000  0.000  0.000  0.014
   35  0.000  0.012  0.000  0.001  0.000  0.000  0.000  0.000  0.000  0.000  0.000  0.000  0.000  0.000  0.000  0.000  0.014
   36  0.000  0.001  0.000  0.013  0.000  0.000  0.000  0.000  0.000  0.000  0.000  0.000  0.000  0.000  0.000  0.000  0.014
   37  0.000  0.000  0.001  0.000  0.000  0.000  0.000  0.001  0.000  0.001  0.001  0.000  0.000  0.000  0.005  0.000  0.009
   38  0.000  0.000  0.001  0.000  0.000  0.001  0.000  0.000  0.000  0.001  0.006  0.000  0.000  0.000  0.000  0.000  0.009
   39  0.000  0.000  0.001  0.000  0.000  0.000  0.000  0.000  0.000  0.001  0.002  0.000  0.000  0.000  0.004  0.000  0.009
   40  0.000  0.000  0.001  0.000  0.000  0.000  0.000  0.001  0.000  0.001  0.001  0.000  0.000  0.000  0.005  0.000  0.009
   41  0.000  0.000  0.001  0.000  0.000  0.001  0.000  0.000  0.000  0.001  0.006  0.000  0.000  0.000  0.000  0.000  0.009
   42  0.000  0.000  0.001  0.000  0.000  0.000  0.000  0.000  0.000  0.001  0.002  0.000  0.000  0.000  0.004  0.000  0.009
tot    0.001  0.179  0.366  0.179  0.005  0.006  0.001  0.006  0.005  0.006  0.018  0.001  0.001  0.001  0.018  0.000  0.790
```

In LAK, on a 4×4×4 mesh, the highest filled level is at -0.5323 eV. The settings and the last cycles are below, and then, as a sample of VASP's projections, those of the highest filled band at the first k-point. The atoms are 12 Li, 24 O, 6 Cr, in that order.

```
ENCUT = 500
ISMEAR = 0
SIGMA = 0.03
METAGGA = LAK
LORBIT = 1
RWIGS = 1.28 0.85 1.39

       N       E                     dE             d eps       ncg     rms          rms(c)
DAV:  10    -0.268735937813E+03   -0.23934E-03   -0.21346E-04  5168   0.865E-02    0.215E-02
DAV:  11    -0.268735923067E+03    0.14746E-04   -0.26057E-05  2848   0.868E-02
   1 F= -.26873592E+03 E0= -.26873592E+03  d E =-.463509E-28

band   132 # energy   -0.53230226 # occ.  2.00000000
ion      s     py     pz     px    dxy    dyz    dz2    dxz  x2-y2  fy3x2   fxyz   fyz2    fz3   fxz2   fzx2    fx3    tot
    1  0.000  0.000  0.000  0.000  0.000  0.000  0.000  0.001  0.001  0.000  0.000  0.000  0.000  0.000  0.000  0.000  0.002
    2  0.000  0.000  0.000  0.000  0.000  0.000  0.000  0.000  0.000  0.000  0.000  0.000  0.000  0.000  0.000  0.000  0.002
    3  0.000  0.000  0.000  0.000  0.001  0.001  0.000  0.000  0.000  0.000  0.000  0.000  0.000  0.000  0.000  0.000  0.002
    4  0.000  0.000  0.000  0.000  0.000  0.000  0.000  0.001  0.001  0.000  0.000  0.000  0.000  0.000  0.000  0.000  0.002
    5  0.000  0.000  0.000  0.000  0.000  0.000  0.000  0.000  0.000  0.000  0.000  0.000  0.000  0.000  0.000  0.000  0.002
    6  0.000  0.000  0.000  0.000  0.001  0.001  0.000  0.000  0.000  0.000  0.000  0.000  0.000  0.000  0.000  0.000  0.002
    7  0.000  0.000  0.000  0.000  0.000  0.000  0.000  0.000  0.001  0.000  0.000  0.000  0.000  0.000  0.000  0.000  0.002
    8  0.000  0.000  0.000  0.000  0.000  0.000  0.000  0.000  0.000  0.000  0.000  0.000  0.000  0.000  0.000  0.000  0.002
    9  0.000  0.000  0.000  0.000  0.001  0.000  0.000  0.000  0.000  0.000  0.000  0.000  0.000  0.000  0.000  0.000  0.002
   10  0.000  0.000  0.000  0.000  0.000  0.000  0.000  0.000  0.001  0.000  0.000  0.000  0.000  0.000  0.000  0.000  0.002
   11  0.000  0.000  0.000  0.000  0.000  0.000  0.000  0.000  0.000  0.000  0.000  0.000  0.000  0.000  0.000  0.000  0.002
   12  0.000  0.000  0.000  0.000  0.001  0.000  0.000  0.000  0.000  0.000  0.000  0.000  0.000  0.000  0.000  0.000  0.002
   13  0.000  0.001  0.009  0.003  0.000  0.000  0.000  0.000  0.000  0.000  0.000  0.000  0.000  0.000  0.000  0.000  0.014
   14  0.000  0.001  0.009  0.003  0.000  0.000  0.000  0.000  0.000  0.000  0.000  0.000  0.000  0.000  0.000  0.000  0.014
   15  0.000  0.004  0.009  0.000  0.000  0.000  0.000  0.000  0.000  0.000  0.000  0.000  0.000  0.000  0.000  0.000  0.014
   16  0.000  0.001  0.009  0.003  0.000  0.000  0.000  0.000  0.000  0.000  0.000  0.000  0.000  0.000  0.000  0.000  0.014
   17  0.000  0.001  0.009  0.003  0.000  0.000  0.000  0.000  0.000  0.000  0.000  0.000  0.000  0.000  0.000  0.000  0.014
   18  0.000  0.004  0.009  0.000  0.000  0.000  0.000  0.000  0.000  0.000  0.000  0.000  0.000  0.000  0.000  0.000  0.014
   19  0.000  0.010  0.049  0.000  0.000  0.000  0.000  0.000  0.000  0.000  0.000  0.000  0.000  0.000  0.000  0.000  0.059
   20  0.000  0.003  0.049  0.007  0.000  0.000  0.000  0.000  0.000  0.000  0.000  0.000  0.000  0.000  0.000  0.000  0.059
   21  0.000  0.002  0.049  0.008  0.000  0.000  0.000  0.000  0.000  0.000  0.000  0.000  0.000  0.000  0.000  0.000  0.059
   22  0.000  0.010  0.049  0.000  0.000  0.000  0.000  0.000  0.000  0.000  0.000  0.000  0.000  0.000  0.000  0.000  0.059
   23  0.000  0.003  0.049  0.007  0.000  0.000  0.000  0.000  0.000  0.000  0.000  0.000  0.000  0.000  0.000  0.000  0.059
   24  0.000  0.002  0.049  0.008  0.000  0.000  0.000  0.000  0.000  0.000  0.000  0.000  0.000  0.000  0.000  0.000  0.059
   25  0.000  0.012  0.002  0.018  0.000  0.000  0.000  0.000  0.000  0.000  0.000  0.000  0.000  0.000  0.000  0.000  0.031
   26  0.000  0.029  0.002  0.001  0.000  0.000  0.000  0.000  0.000  0.000  0.000  0.000  0.000  0.000  0.000  0.000  0.031
   27  0.000  0.004  0.002  0.026  0.000  0.000  0.000  0.000  0.000  0.000  0.000  0.000  0.000  0.000  0.000  0.000  0.031
   28  0.000  0.012  0.002  0.018  0.000  0.000  0.000  0.000  0.000  0.000  0.000  0.000  0.000  0.000  0.000  0.000  0.031
   29  0.000  0.029  0.002  0.001  0.000  0.000  0.000  0.000  0.000  0.000  0.000  0.000  0.000  0.000  0.000  0.000  0.031
   30  0.000  0.004  0.002  0.026  0.000  0.000  0.000  0.000  0.000  0.000  0.000  0.000  0.000  0.000  0.000  0.000  0.031
   31  0.000  0.008  0.000  0.006  0.000  0.000  0.000  0.000  0.000  0.000  0.000  0.000  0.000  0.000  0.000  0.000  0.014
   32  0.000  0.012  0.000  0.001  0.000  0.000  0.000  0.000  0.000  0.000  0.000  0.000  0.000  0.000  0.000  0.000  0.014
   33  0.000  0.001  0.000  0.013  0.000  0.000  0.000  0.000  0.000  0.000  0.000  0.000  0.000  0.000  0.000  0.000  0.014
   34  0.000  0.008  0.000  0.006  0.000  0.000  0.000  0.000  0.000  0.000  0.000  0.000  0.000  0.000  0.000  0.000  0.014
   35  0.000  0.012  0.000  0.001  0.000  0.000  0.000  0.000  0.000  0.000  0.000  0.000  0.000  0.000  0.000  0.000  0.014
   36  0.000  0.001  0.000  0.013  0.000  0.000  0.000  0.000  0.000  0.000  0.000  0.000  0.000  0.000  0.000  0.000  0.014
   37  0.000  0.000  0.001  0.000  0.000  0.000  0.000  0.001  0.000  0.001  0.001  0.000  0.000  0.000  0.005  0.000  0.009
   38  0.000  0.000  0.001  0.000  0.000  0.001  0.000  0.000  0.000  0.001  0.006  0.000  0.000  0.000  0.000  0.000  0.009
   39  0.000  0.000  0.001  0.000  0.000  0.000  0.000  0.001  0.000  0.001  0.002  0.000  0.000  0.000  0.004  0.000  0.009
   40  0.000  0.000  0.001  0.000  0.000  0.000  0.000  0.001  0.000  0.001  0.001  0.000  0.000  0.000  0.005  0.000  0.009
   41  0.000  0.000  0.001  0.000  0.000  0.001  0.000  0.000  0.000  0.001  0.006  0.000  0.000  0.000  0.000  0.000  0.009
   42  0.000  0.000  0.001  0.000  0.000  0.000  0.000  0.001  0.000  0.001  0.002  0.000  0.000  0.000  0.004  0.000  0.009
tot    0.001  0.175  0.370  0.175  0.005  0.006  0.001  0.006  0.005  0.006  0.018  0.001  0.001  0.001  0.018  0.000  0.788
```

The filled states of r²SCAN, per eV and atom, summed from VASP's projections with a Gaussian of standard deviation 0.15 eV, and the two spectra in barns per eV and atom, are below. Rows with next to no filled states are left out.

| Binding energy (eV) | Li s | Li p | Li d | Li f | O s | O p | Cr s | Cr p | Cr d | Cr f | At 1.5 keV | At 6 keV |
| --- | --- | --- | --- | --- | --- | --- | --- | --- | --- | --- | --- | --- |
| -0.4 | 0.000 | 0.000 | 0.000 | 0.000 | 0.000 | 0.003 | 0.000 | 0.000 | 0.000 | 0.000 | 4.37 | 0.0245 |
| -0.2 | 0.000 | 0.001 | 0.001 | 0.000 | 0.000 | 0.070 | 0.000 | 0.001 | 0.001 | 0.004 | 16.9 | 0.0948 |
| 0.0 | 0.002 | 0.009 | 0.007 | 0.003 | 0.000 | 0.452 | 0.000 | 0.003 | 0.004 | 0.027 | 39.3 | 0.221 |
| 0.2 | 0.006 | 0.020 | 0.014 | 0.005 | 0.000 | 0.860 | 0.001 | 0.005 | 0.007 | 0.052 | 58 | 0.33 |
| 0.4 | 0.008 | 0.026 | 0.013 | 0.005 | 0.000 | 0.720 | 0.001 | 0.005 | 0.006 | 0.043 | 60.1 | 0.348 |
| 0.6 | 0.013 | 0.031 | 0.012 | 0.004 | 0.000 | 0.582 | 0.000 | 0.005 | 0.005 | 0.035 | 49.6 | 0.307 |
| 0.8 | 0.008 | 0.015 | 0.006 | 0.002 | 0.000 | 0.275 | 0.000 | 0.005 | 0.003 | 0.016 | 40.8 | 0.316 |
| 1.0 | 0.003 | 0.007 | 0.004 | 0.002 | 0.001 | 0.207 | 0.001 | 0.025 | 0.003 | 0.003 | 48.1 | 0.493 |
| 1.2 | 0.005 | 0.015 | 0.008 | 0.003 | 0.002 | 0.415 | 0.002 | 0.060 | 0.008 | 0.003 | 70.2 | 0.809 |
| 1.4 | 0.008 | 0.020 | 0.011 | 0.004 | 0.003 | 0.501 | 0.004 | 0.074 | 0.015 | 0.003 | 91.6 | 1.11 |
| 1.6 | 0.011 | 0.025 | 0.013 | 0.004 | 0.004 | 0.552 | 0.007 | 0.083 | 0.021 | 0.003 | 102 | 1.32 |
| 1.8 | 0.011 | 0.025 | 0.012 | 0.003 | 0.004 | 0.497 | 0.010 | 0.076 | 0.021 | 0.003 | 99.7 | 1.47 |
| 2.0 | 0.008 | 0.020 | 0.008 | 0.002 | 0.004 | 0.361 | 0.017 | 0.051 | 0.018 | 0.003 | 94.7 | 1.85 |
| 2.2 | 0.007 | 0.017 | 0.007 | 0.002 | 0.005 | 0.314 | 0.062 | 0.019 | 0.018 | 0.012 | 97.9 | 2.55 |
| 2.4 | 0.009 | 0.020 | 0.008 | 0.003 | 0.007 | 0.387 | 0.102 | 0.009 | 0.023 | 0.019 | 95.6 | 2.84 |
| 2.6 | 0.005 | 0.011 | 0.004 | 0.001 | 0.004 | 0.202 | 0.053 | 0.005 | 0.014 | 0.010 | 74.1 | 2.09 |
| 2.8 | 0.001 | 0.003 | 0.002 | 0.000 | 0.001 | 0.084 | 0.008 | 0.002 | 0.051 | 0.002 | 62.6 | 1.09 |
| 3.0 | 0.003 | 0.010 | 0.006 | 0.001 | 0.003 | 0.291 | 0.002 | 0.004 | 0.258 | 0.002 | 88.1 | 0.699 |
| 3.2 | 0.007 | 0.022 | 0.011 | 0.003 | 0.006 | 0.544 | 0.004 | 0.007 | 0.477 | 0.005 | 130 | 0.789 |
| 3.4 | 0.009 | 0.031 | 0.012 | 0.003 | 0.009 | 0.613 | 0.003 | 0.010 | 0.537 | 0.009 | 157 | 0.916 |
| 3.6 | 0.014 | 0.036 | 0.009 | 0.002 | 0.009 | 0.615 | 0.002 | 0.010 | 0.538 | 0.012 | 158 | 0.908 |
| 3.8 | 0.022 | 0.031 | 0.005 | 0.003 | 0.006 | 0.553 | 0.002 | 0.008 | 0.481 | 0.012 | 134 | 0.753 |
| 4.0 | 0.020 | 0.017 | 0.002 | 0.002 | 0.003 | 0.349 | 0.001 | 0.004 | 0.306 | 0.008 | 89 | 0.487 |
| 4.2 | 0.006 | 0.004 | 0.000 | 0.001 | 0.001 | 0.085 | 0.000 | 0.001 | 0.075 | 0.002 | 41.6 | 0.222 |
| 4.4 | 0.000 | 0.000 | 0.000 | 0.000 | 0.000 | 0.005 | 0.000 | 0.000 | 0.005 | 0.000 | 12.4 | 0.0651 |
| 16.4 | 0.000 | 0.000 | 0.000 | 0.000 | 0.013 | 0.000 | 0.000 | 0.001 | 0.002 | 0.000 | 187 | 3.57 |
| 16.6 | 0.001 | 0.006 | 0.003 | 0.001 | 0.286 | 0.002 | 0.001 | 0.028 | 0.036 | 0.005 | 599 | 11.4 |
| 16.8 | 0.009 | 0.024 | 0.013 | 0.004 | 1.291 | 0.007 | 0.002 | 0.125 | 0.162 | 0.024 | 1080 | 20.7 |
| 17.0 | 0.012 | 0.022 | 0.012 | 0.005 | 1.296 | 0.007 | 0.005 | 0.124 | 0.160 | 0.024 | 1160 | 22.4 |
| 17.2 | 0.005 | 0.008 | 0.004 | 0.002 | 0.465 | 0.003 | 0.034 | 0.027 | 0.035 | 0.018 | 851 | 17.1 |
| 17.4 | 0.005 | 0.008 | 0.004 | 0.002 | 0.500 | 0.004 | 0.085 | 0.002 | 0.003 | 0.032 | 562 | 12 |
| 17.6 | 0.004 | 0.004 | 0.002 | 0.001 | 0.288 | 0.003 | 0.050 | 0.001 | 0.001 | 0.019 | 342 | 7.56 |
| 17.8 | 0.001 | 0.000 | 0.000 | 0.000 | 0.042 | 0.000 | 0.007 | 0.000 | 0.000 | 0.003 | 146 | 3.28 |
| 18.0 | 0.000 | 0.000 | 0.000 | 0.000 | 0.002 | 0.000 | 0.000 | 0.000 | 0.000 | 0.000 | 37.9 | 0.849 |

The peaks at 1.5 keV are below. A peak's place in LAK is the energy that has the same share of the electrons above it.

| Phase | Binding energy (eV) | In LAK (eV) | Height (b/eV per atom) | Made of |
| --- | --- | --- | --- | --- |
| Li2CrO4 | 0.3 ± <0.1 | 0.3 | 61.3 | O p 92% |
| Li2CrO4 | 1.7 ± <0.1 | 1.7 | 102 | Cr p 45%, O p 39% |
| Li2CrO4 | 3.5 ± <0.1 | 3.5 | 160 | Cr d 60%, O p 30% |
| Li2CrO4 | 16.9 ± 0.5 | 17.4 | 1190 | O s 93% |

### LiCr3O8, a competing phase

In r²SCAN, on a 5×5×4 mesh, the highest filled level is at 2.8006 eV. The settings and the last cycles are below, and then, as a sample of VASP's projections, those of the highest filled band of spin up at the first k-point. The atoms are 2 Li, 16 O, 6 Cr, in that order.

```
ENCUT = 500
ISMEAR = 0
SIGMA = 0.03
ISPIN = 2
METAGGA = R2SCAN
LORBIT = 1
RWIGS = 1.28 0.85 1.39

       N       E                     dE             d eps       ncg     rms          rms(c)
DAV:  19    -0.254229287568E+03   -0.41336E-04   -0.98031E-05 12256   0.143E-01    0.472E-02
DAV:  20    -0.254229302794E+03   -0.15227E-04   -0.57687E-05 11680   0.226E-01
   1 F= -.25422930E+03 E0= -.25422930E+03  d E =-.211197E-17  mag=     6.0006

band    96 # energy    2.79086558 # occ.  1.00000000
ion      s     py     pz     px    dxy    dyz    dz2    dxz  x2-y2  fy3x2   fxyz   fyz2    fz3   fxz2   fzx2    fx3    tot
    1  0.000  0.000  0.000  0.000  0.000  0.000  0.000  0.001  0.000  0.000  0.000  0.000  0.000  0.000  0.000  0.000  0.001
    2  0.000  0.000  0.000  0.000  0.000  0.000  0.000  0.001  0.000  0.000  0.000  0.000  0.000  0.000  0.000  0.000  0.001
    3  0.000  0.000  0.017  0.000  0.000  0.000  0.000  0.000  0.000  0.000  0.000  0.000  0.000  0.000  0.000  0.000  0.018
    4  0.000  0.000  0.017  0.000  0.000  0.000  0.000  0.000  0.000  0.000  0.000  0.000  0.000  0.000  0.000  0.000  0.018
    5  0.000  0.000  0.017  0.000  0.000  0.000  0.000  0.000  0.000  0.000  0.000  0.000  0.000  0.000  0.000  0.000  0.018
    6  0.000  0.000  0.017  0.000  0.000  0.000  0.000  0.000  0.000  0.000  0.000  0.000  0.000  0.000  0.000  0.000  0.018
    7  0.000  0.000  0.001  0.000  0.000  0.000  0.000  0.000  0.000  0.000  0.000  0.000  0.000  0.000  0.000  0.000  0.001
    8  0.000  0.000  0.001  0.000  0.000  0.000  0.000  0.000  0.000  0.000  0.000  0.000  0.000  0.000  0.000  0.000  0.001
    9  0.000  0.000  0.001  0.000  0.000  0.000  0.000  0.000  0.000  0.000  0.000  0.000  0.000  0.000  0.000  0.000  0.001
   10  0.000  0.000  0.001  0.000  0.000  0.000  0.000  0.000  0.000  0.000  0.000  0.000  0.000  0.000  0.000  0.000  0.001
   11  0.000  0.016  0.009  0.003  0.000  0.000  0.000  0.000  0.000  0.000  0.000  0.000  0.000  0.000  0.000  0.000  0.028
   12  0.000  0.016  0.009  0.003  0.000  0.000  0.000  0.000  0.000  0.000  0.000  0.000  0.000  0.000  0.000  0.000  0.028
   13  0.000  0.016  0.009  0.003  0.000  0.000  0.000  0.000  0.000  0.000  0.000  0.000  0.000  0.000  0.000  0.000  0.028
   14  0.000  0.016  0.009  0.003  0.000  0.000  0.000  0.000  0.000  0.000  0.000  0.000  0.000  0.000  0.000  0.000  0.028
   15  0.000  0.016  0.009  0.003  0.000  0.000  0.000  0.000  0.000  0.000  0.000  0.000  0.000  0.000  0.000  0.000  0.028
   16  0.000  0.016  0.009  0.003  0.000  0.000  0.000  0.000  0.000  0.000  0.000  0.000  0.000  0.000  0.000  0.000  0.028
   17  0.000  0.016  0.009  0.003  0.000  0.000  0.000  0.000  0.000  0.000  0.000  0.000  0.000  0.000  0.000  0.000  0.028
   18  0.000  0.016  0.009  0.003  0.000  0.000  0.000  0.000  0.000  0.000  0.000  0.000  0.000  0.000  0.000  0.000  0.028
   19  0.000  0.000  0.000  0.000  0.000  0.003  0.000  0.005  0.000  0.000  0.001  0.000  0.004  0.000  0.000  0.000  0.013
   20  0.000  0.000  0.000  0.000  0.000  0.003  0.000  0.005  0.000  0.000  0.001  0.000  0.004  0.000  0.000  0.000  0.013
   21  0.000  0.000  0.000  0.000  0.000  0.268  0.000  0.011  0.000  0.000  0.000  0.000  0.000  0.000  0.000  0.000  0.278
   22  0.000  0.000  0.000  0.000  0.000  0.268  0.000  0.011  0.000  0.000  0.000  0.000  0.000  0.000  0.000  0.000  0.278
   23  0.000  0.000  0.000  0.000  0.000  0.003  0.000  0.005  0.000  0.000  0.001  0.000  0.004  0.000  0.000  0.000  0.013
   24  0.000  0.000  0.000  0.000  0.000  0.003  0.000  0.005  0.000  0.000  0.001  0.000  0.004  0.000  0.000  0.000  0.013
tot    0.000  0.131  0.144  0.024  0.000  0.551  0.000  0.042  0.000  0.000  0.003  0.000  0.014  0.000  0.001  0.000  0.911
```

In LAK, on a 5×5×4 mesh, the highest filled level is at 2.7863 eV. The settings and the last cycles are below, and then, as a sample of VASP's projections, those of the highest filled band of spin up at the first k-point. The atoms are 2 Li, 16 O, 6 Cr, in that order.

```
ENCUT = 500
ISMEAR = 0
SIGMA = 0.03
ISPIN = 2
METAGGA = LAK
LORBIT = 1
RWIGS = 1.28 0.85 1.39

       N       E                     dE             d eps       ncg     rms          rms(c)
DAV:  19    -0.148267289858E+03    0.15945E-03   -0.53546E-04 18016   0.335E-01    0.740E-02
DAV:  20    -0.148267307915E+03   -0.18057E-04   -0.17586E-04 14600   0.172E-01
   1 F= -.14826731E+03 E0= -.14826731E+03  d E =-.168323E-18  mag=     6.0000

band    96 # energy    2.78632676 # occ.  1.00000000
ion      s     py     pz     px    dxy    dyz    dz2    dxz  x2-y2  fy3x2   fxyz   fyz2    fz3   fxz2   fzx2    fx3    tot
    1  0.000  0.000  0.000  0.000  0.000  0.000  0.000  0.001  0.000  0.000  0.000  0.000  0.000  0.000  0.000  0.000  0.001
    2  0.000  0.000  0.000  0.000  0.000  0.000  0.000  0.001  0.000  0.000  0.000  0.000  0.000  0.000  0.000  0.000  0.001
    3  0.000  0.000  0.020  0.000  0.000  0.000  0.000  0.000  0.000  0.000  0.000  0.000  0.000  0.000  0.000  0.000  0.020
    4  0.000  0.000  0.020  0.000  0.000  0.000  0.000  0.000  0.000  0.000  0.000  0.000  0.000  0.000  0.000  0.000  0.020
    5  0.000  0.000  0.020  0.000  0.000  0.000  0.000  0.000  0.000  0.000  0.000  0.000  0.000  0.000  0.000  0.000  0.020
    6  0.000  0.000  0.020  0.000  0.000  0.000  0.000  0.000  0.000  0.000  0.000  0.000  0.000  0.000  0.000  0.000  0.020
    7  0.000  0.000  0.002  0.000  0.000  0.000  0.000  0.000  0.000  0.000  0.000  0.000  0.000  0.000  0.000  0.000  0.002
    8  0.000  0.000  0.002  0.000  0.000  0.000  0.000  0.000  0.000  0.000  0.000  0.000  0.000  0.000  0.000  0.000  0.002
    9  0.000  0.000  0.002  0.000  0.000  0.000  0.000  0.000  0.000  0.000  0.000  0.000  0.000  0.000  0.000  0.000  0.002
   10  0.000  0.000  0.002  0.000  0.000  0.000  0.000  0.000  0.000  0.000  0.000  0.000  0.000  0.000  0.000  0.000  0.002
   11  0.000  0.017  0.009  0.003  0.000  0.000  0.000  0.000  0.000  0.000  0.000  0.000  0.000  0.000  0.000  0.000  0.029
   12  0.000  0.017  0.009  0.003  0.000  0.000  0.000  0.000  0.000  0.000  0.000  0.000  0.000  0.000  0.000  0.000  0.029
   13  0.000  0.017  0.009  0.003  0.000  0.000  0.000  0.000  0.000  0.000  0.000  0.000  0.000  0.000  0.000  0.000  0.029
   14  0.000  0.017  0.009  0.003  0.000  0.000  0.000  0.000  0.000  0.000  0.000  0.000  0.000  0.000  0.000  0.000  0.029
   15  0.000  0.017  0.009  0.003  0.000  0.000  0.000  0.000  0.000  0.000  0.000  0.000  0.000  0.000  0.000  0.000  0.029
   16  0.000  0.017  0.009  0.003  0.000  0.000  0.000  0.000  0.000  0.000  0.000  0.000  0.000  0.000  0.000  0.000  0.029
   17  0.000  0.017  0.009  0.003  0.000  0.000  0.000  0.000  0.000  0.000  0.000  0.000  0.000  0.000  0.000  0.000  0.029
   18  0.000  0.017  0.009  0.003  0.000  0.000  0.000  0.000  0.000  0.000  0.000  0.000  0.000  0.000  0.000  0.000  0.029
   19  0.000  0.000  0.000  0.000  0.000  0.003  0.000  0.003  0.000  0.000  0.001  0.000  0.004  0.000  0.000  0.000  0.011
   20  0.000  0.000  0.000  0.000  0.000  0.003  0.000  0.003  0.000  0.000  0.001  0.000  0.004  0.000  0.000  0.000  0.011
   21  0.000  0.000  0.000  0.000  0.000  0.258  0.000  0.011  0.000  0.000  0.000  0.000  0.000  0.000  0.000  0.000  0.269
   22  0.000  0.000  0.000  0.000  0.000  0.258  0.000  0.011  0.000  0.000  0.000  0.000  0.000  0.000  0.000  0.000  0.269
   23  0.000  0.000  0.000  0.000  0.000  0.003  0.000  0.003  0.000  0.000  0.001  0.000  0.004  0.000  0.000  0.000  0.011
   24  0.000  0.000  0.000  0.000  0.000  0.003  0.000  0.003  0.000  0.000  0.001  0.000  0.004  0.000  0.000  0.000  0.011
tot    0.000  0.136  0.158  0.024  0.000  0.531  0.000  0.037  0.000  0.000  0.003  0.000  0.015  0.000  0.001  0.000  0.906
```

The filled states of r²SCAN, per eV and atom, summed from VASP's projections with a Gaussian of standard deviation 0.15 eV, and the two spectra in barns per eV and atom, are below. Rows with next to no filled states are left out.

| Binding energy (eV) | Li s | Li p | O s | O p | Cr s | Cr p | Cr d | Cr f | At 1.5 keV | At 6 keV |
| --- | --- | --- | --- | --- | --- | --- | --- | --- | --- | --- |
| -0.4 | 0.000 | 0.000 | 0.000 | 0.000 | 0.000 | 0.000 | 0.001 | 0.000 | 2.81 | 0.0122 |
| -0.2 | 0.000 | 0.000 | 0.000 | 0.008 | 0.000 | 0.000 | 0.020 | 0.000 | 10.4 | 0.0464 |
| 0.0 | 0.000 | 0.000 | 0.000 | 0.038 | 0.000 | 0.001 | 0.103 | 0.002 | 24.3 | 0.114 |
| 0.2 | 0.000 | 0.001 | 0.000 | 0.061 | 0.001 | 0.003 | 0.197 | 0.003 | 38.8 | 0.192 |
| 0.4 | 0.000 | 0.001 | 0.001 | 0.059 | 0.001 | 0.004 | 0.236 | 0.002 | 44.7 | 0.236 |
| 0.6 | 0.000 | 0.000 | 0.001 | 0.042 | 0.002 | 0.003 | 0.195 | 0.002 | 38.4 | 0.212 |
| 0.8 | 0.000 | 0.000 | 0.000 | 0.018 | 0.001 | 0.001 | 0.103 | 0.001 | 24.9 | 0.141 |
| 1.0 | 0.000 | 0.000 | 0.000 | 0.014 | 0.000 | 0.000 | 0.031 | 0.001 | 14.1 | 0.0816 |
| 1.2 | 0.000 | 0.000 | 0.000 | 0.060 | 0.000 | 0.001 | 0.005 | 0.003 | 13.2 | 0.0887 |
| 1.4 | 0.000 | 0.001 | 0.000 | 0.173 | 0.000 | 0.003 | 0.006 | 0.009 | 24.5 | 0.194 |
| 1.6 | 0.000 | 0.002 | 0.001 | 0.378 | 0.002 | 0.010 | 0.016 | 0.021 | 45.9 | 0.395 |
| 1.8 | 0.001 | 0.003 | 0.003 | 0.624 | 0.004 | 0.022 | 0.035 | 0.035 | 68.8 | 0.622 |
| 2.0 | 0.001 | 0.004 | 0.003 | 0.670 | 0.004 | 0.030 | 0.048 | 0.038 | 83.1 | 0.783 |
| 2.2 | 0.002 | 0.005 | 0.003 | 0.587 | 0.005 | 0.030 | 0.056 | 0.032 | 90.8 | 0.905 |
| 2.4 | 0.002 | 0.006 | 0.004 | 0.618 | 0.009 | 0.039 | 0.079 | 0.030 | 99.3 | 1.06 |
| 2.6 | 0.002 | 0.005 | 0.005 | 0.636 | 0.010 | 0.051 | 0.100 | 0.026 | 104 | 1.18 |
| 2.8 | 0.001 | 0.004 | 0.004 | 0.511 | 0.011 | 0.046 | 0.088 | 0.019 | 98.7 | 1.2 |
| 3.0 | 0.001 | 0.003 | 0.004 | 0.395 | 0.013 | 0.040 | 0.066 | 0.013 | 88.4 | 1.18 |
| 3.2 | 0.002 | 0.003 | 0.005 | 0.358 | 0.014 | 0.039 | 0.061 | 0.010 | 80.2 | 1.15 |
| 3.4 | 0.001 | 0.003 | 0.005 | 0.294 | 0.014 | 0.032 | 0.059 | 0.008 | 75.3 | 1.15 |
| 3.6 | 0.001 | 0.003 | 0.005 | 0.275 | 0.017 | 0.030 | 0.064 | 0.007 | 75.9 | 1.21 |
| 3.8 | 0.001 | 0.003 | 0.005 | 0.280 | 0.021 | 0.028 | 0.089 | 0.008 | 85 | 1.37 |
| 4.0 | 0.001 | 0.003 | 0.006 | 0.347 | 0.027 | 0.031 | 0.149 | 0.011 | 101 | 1.56 |
| 4.2 | 0.001 | 0.003 | 0.006 | 0.404 | 0.029 | 0.032 | 0.210 | 0.012 | 115 | 1.69 |
| 4.4 | 0.001 | 0.003 | 0.007 | 0.411 | 0.024 | 0.031 | 0.242 | 0.011 | 125 | 1.76 |
| 4.6 | 0.001 | 0.003 | 0.008 | 0.435 | 0.031 | 0.033 | 0.248 | 0.012 | 129 | 1.85 |
| 4.8 | 0.002 | 0.003 | 0.007 | 0.424 | 0.035 | 0.030 | 0.243 | 0.011 | 127 | 1.86 |
| 5.0 | 0.002 | 0.003 | 0.005 | 0.367 | 0.030 | 0.023 | 0.225 | 0.010 | 123 | 1.72 |
| 5.2 | 0.002 | 0.005 | 0.004 | 0.382 | 0.025 | 0.021 | 0.259 | 0.009 | 129 | 1.56 |
| 5.4 | 0.003 | 0.007 | 0.004 | 0.507 | 0.018 | 0.026 | 0.392 | 0.012 | 148 | 1.45 |
| 5.6 | 0.005 | 0.008 | 0.004 | 0.649 | 0.012 | 0.034 | 0.540 | 0.015 | 158 | 1.36 |
| 5.8 | 0.006 | 0.006 | 0.003 | 0.513 | 0.010 | 0.028 | 0.435 | 0.013 | 137 | 1.22 |
| 6.0 | 0.003 | 0.003 | 0.001 | 0.251 | 0.017 | 0.013 | 0.205 | 0.007 | 98.1 | 1.1 |
| 6.2 | 0.001 | 0.002 | 0.000 | 0.183 | 0.028 | 0.007 | 0.137 | 0.005 | 64.1 | 0.967 |
| 6.4 | 0.001 | 0.001 | 0.000 | 0.093 | 0.016 | 0.003 | 0.070 | 0.003 | 36.6 | 0.652 |
| 6.6 | 0.000 | 0.000 | 0.000 | 0.013 | 0.002 | 0.000 | 0.010 | 0.000 | 14.8 | 0.281 |
| 6.8 | 0.000 | 0.000 | 0.000 | 0.000 | 0.000 | 0.000 | 0.000 | 0.000 | 3.69 | 0.0716 |
| 18.0 | 0.000 | 0.000 | 0.005 | 0.000 | 0.000 | 0.000 | 0.001 | 0.000 | 117 | 2.24 |
| 18.2 | 0.000 | 0.000 | 0.141 | 0.001 | 0.000 | 0.015 | 0.018 | 0.003 | 441 | 8.43 |
| 18.4 | 0.000 | 0.002 | 0.916 | 0.005 | 0.004 | 0.094 | 0.119 | 0.022 | 964 | 18.5 |
| 18.6 | 0.001 | 0.004 | 1.485 | 0.009 | 0.015 | 0.148 | 0.191 | 0.036 | 1280 | 24.7 |
| 18.8 | 0.002 | 0.003 | 0.945 | 0.006 | 0.034 | 0.084 | 0.109 | 0.028 | 1130 | 22.2 |
| 19.0 | 0.001 | 0.002 | 0.545 | 0.004 | 0.055 | 0.031 | 0.037 | 0.026 | 778 | 15.9 |
| 19.2 | 0.001 | 0.001 | 0.380 | 0.003 | 0.053 | 0.015 | 0.015 | 0.021 | 510 | 10.8 |
| 19.4 | 0.001 | 0.001 | 0.261 | 0.002 | 0.040 | 0.008 | 0.008 | 0.013 | 334 | 7.27 |
| 19.6 | 0.001 | 0.000 | 0.150 | 0.001 | 0.026 | 0.003 | 0.003 | 0.008 | 196 | 4.33 |
| 19.8 | 0.000 | 0.000 | 0.045 | 0.000 | 0.008 | 0.001 | 0.001 | 0.002 | 90.2 | 2.01 |
| 20.0 | 0.000 | 0.000 | 0.005 | 0.000 | 0.001 | 0.000 | 0.000 | 0.000 | 28.7 | 0.643 |

The peaks at 1.5 keV are below. A peak's place in LAK is the energy that has the same share of the electrons above it.

| Phase | Binding energy (eV) | In LAK (eV) | Height (b/eV per atom) | Made of |
| --- | --- | --- | --- | --- |
| LiCr3O8 | 0.4 ± <0.1 | 0.4 | 44.7 | Cr d 83% |
| LiCr3O8 | 2.6 ± 0.1 | 2.5 | 104 | O p 46%, Cr p 27%, Cr d 16% |
| LiCr3O8 | 5.6 ± 0.1 | 5.5 | 158 | Cr d 52%, O p 28%, Cr p 11% |
| LiCr3O8 | 18.6 ± 0.4 | 19.0 | 1280 | O s 92% |

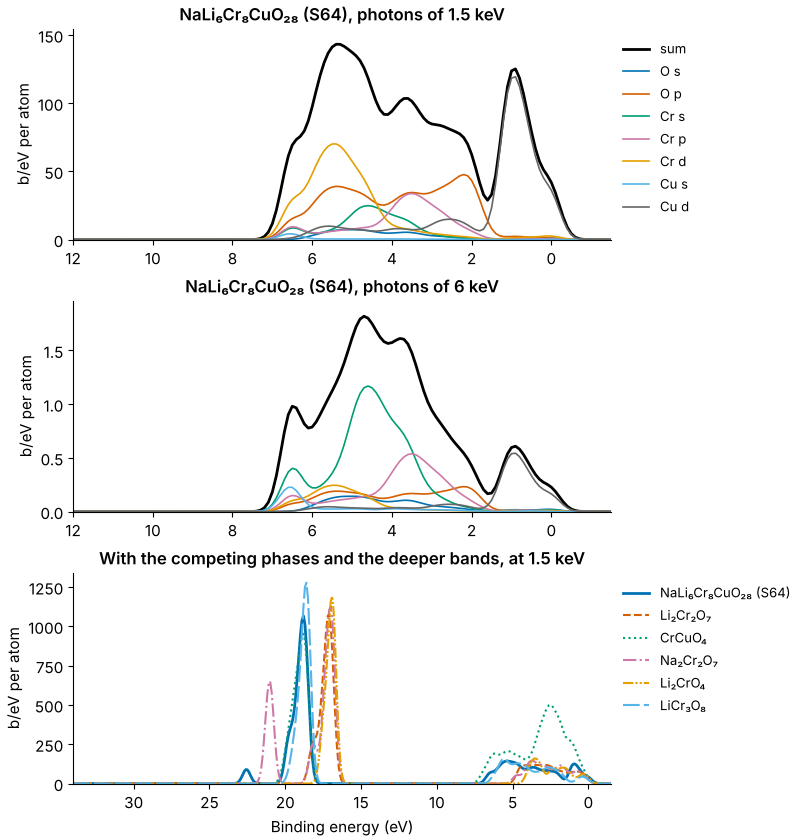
The valence photoemission of NaLi6Cr8CuO28 (S64) in r²SCAN without spin–orbit coupling, by orbital at two photon energies, and beside its competing phases. Each crystal's energies are counted from its own valence top, or Fermi level if it has no gap, and lines are drawn 0.6 eV wide. The first two panels are scaled to the upper band, so a deeper peak may run off them.

### Wall times

Each is the whole time from the start to the converged result. Like runs can differ several times over from one machine to another.

```
VASP, r²SCAN, valence states, NaLi6Cr8CuO28 (S64), 44 atoms, 500 eV, 4×4×3 k-points: 61.2 min on 16 virtual CPU cores (Intel(R) Xeon(R) Processor @ 2.80GHz)
VASP, LAK, valence states, NaLi6Cr8CuO28 (S64), 44 atoms, 500 eV, 4×4×3 k-points: 36.2 min on 16 virtual CPU cores (AMD EPYC)
VASP, r²SCAN, valence states, Li2Cr2O7, 44 atoms, 500 eV, 4×4×3 k-points: 12.0 min on 16 virtual CPU cores (AMD EPYC)
VASP, LAK, valence states, Li2Cr2O7, 44 atoms, 500 eV, 4×4×3 k-points: 12.6 min on 16 virtual CPU cores (AMD EPYC)
VASP, r²SCAN, valence states, CrCuO4, 12 atoms, 500 eV, 6×6×5 k-points: 2.7 min on 16 virtual CPU cores (AMD EPYC)
VASP, LAK, valence states, CrCuO4, 12 atoms, 500 eV, 6×6×5 k-points: 2.0 min on 16 virtual CPU cores (AMD EPYC)
VASP, r²SCAN, valence states, Na2Cr2O7, 44 atoms, 500 eV, 4×3×3 k-points: 20.4 min on 16 virtual CPU cores (AMD EPYC)
VASP, LAK, valence states, Na2Cr2O7, 44 atoms, 500 eV, 4×3×3 k-points: 15.1 min on 16 virtual CPU cores (AMD EPYC)
VASP, r²SCAN, valence states, Li2CrO4, 42 atoms, 500 eV, 4×4×4 k-points: 8.5 min on 16 virtual CPU cores (AMD EPYC)
VASP, LAK, valence states, Li2CrO4, 42 atoms, 500 eV, 4×4×4 k-points: 10.8 min on 16 virtual CPU cores (AMD EPYC)
VASP, r²SCAN, valence states, LiCr3O8, 24 atoms, 500 eV, 5×5×4 k-points: 12.0 min on 16 virtual CPU cores (Intel(R) Xeon(R) Processor @ 2.80GHz)
VASP, LAK, valence states, LiCr3O8, 24 atoms, 500 eV, 5×5×4 k-points: 11.0 min on 16 virtual CPU cores (AMD EPYC)
```

## Surface energies, cleavage and equilibrium shape of NaLi₆Cr₈CuO₂₈, polymorph S64

### Set-up

The slabs are cut from polymorph S64, as DFT relaxed it. Miller indices refer to the conventional P1 cell with a = 7.359, b = 8.282 and c = 10.098 Å, α = 113.7°, β = 91.2° and γ = 90.5°.

A face's energy γ is what it costs to make a unit of its area, found from a slab with two faces: γ = (E_slab − N e_crystal)/2A, where the slab has N atoms and A is the area of one side. It sets which faces a crystal shows, where it cleaves, and how much small particles or thin films pay for their surface.

The many faces and cuts are ranked first in PET-MAD, an open machine-learned potential trained on r²SCAN, with the D3 dispersion correction added. D3 alone treats Cr as Cu. The faces tried are the lattice's densest planes and those whose planes of atoms lie furthest apart. Each is cut between every two planes of atoms, through a plane whose atoms can be shared between the two sides, and along the path that breaks the weakest bonds, which needn't be flat. Every slab has the crystal's own composition. The lowest cuts are relaxed with their middle held, first in their own symmetry and then after a random shake of 0.1 Å.

### The ranking in PET-MAD

| Face | Spacing of lattice planes (Å) | Widest empty space between planes of atoms (Å) | Faces of its kind, with their opposites |
| --- | --- | --- | --- |
| (001) | 9.24 | 0.85 | 2 |
| (010) | 7.58 | 0.64 | 2 |
| (0 1 −1) | 7.53 | 0.72 | 2 |
| (100) | 7.36 | 0.77 | 2 |
| (1 0 −1) | 5.83 | 0.54 | 2 |
| (101) | 5.68 | 0.48 | 2 |
| (1 −1 0) | 5.33 | 0.87 | 2 |
| (1 1 −1) | 5.27 | 1.00 | 2 |
| (1 −1 1) | 5.25 | 0.50 | 2 |
| (110) | 5.23 | 0.69 | 2 |
| (0 2 −1) | 4.14 | 1.07 | 2 |

For the cuts that were relaxed the program returned the following, with energies in J/m². Each relaxation has at most 90 steps, and a shake is kept only if it gains over 0.02 J/m² and 4%. A result is rejected if an atom moves over 3 Å, atoms come too close, the slab swells by 2.4 Å or its surface energy falls below −0.03 J/m², which may also drop a real reconstruction. Broken bonds are counted for one surface cell, whose area is given. A bond's cutoff is put in the widest gap among that pair's distances in the crystal, between 1.15 and 1.4 times the shortest, which gives 2.48 Å for Cu–O, 2.50 Å for Li–O, 2.79 Å for Na–O and 2.03 Å for Cr–O.

| Face | Atoms | Area (Å²) | Like sides | Broken bonds | Largest move (Å) | As cut | Relaxed | Shaken |
| --- | --- | --- | --- | --- | --- | --- | --- | --- |
| (1 −1 0) | 88 | 105.7 | no | 9 Li–O, 2 Na–O, 1 Cu–O | 0.82 | 0.441 | 0.361 | 0.360 |
| (010) | 88 | 74.3 | no | 8 Li–O, 2 Cu–O | 1.77 | 0.613 | 0.377 | 0.377 |
| (1 1 −1) | 88 | 106.8 | no | 9 Li–O, 2 Cu–O, 1 Na–O | 0.65 | 0.479 | 0.391 | 0.391 |
| (0 1 −1) | 88 | 74.8 | no | 5 Li–O, 1 Cu–O, 2 Na–O | 1.22 | 0.535 | 0.393 | 0.393 |
| (010) | 88 | 74.3 | no | 7 Li–O, 1 Na–O | 0.66 | 0.509 | 0.403 | 0.403 |
| (0 2 −1) | 132 | 136.0 | no | 2 Na–O, 2 Cu–O, 12 Li–O | 0.85 | 0.556 | 0.416 | 0.416 |
| (0 1 −1) | 88 | 74.8 | no | 7 Li–O, 1 Cu–O | 0.46 | 0.558 | 0.420 | 0.419 |
| (001) | 44 | 60.9 | no | 6 Li–O, 2 Na–O | 0.54 | 0.578 | 0.446 | 0.446 |
| (001) | 44 | 60.9 | no | 2 Cu–O, 6 Li–O | 0.75 | 0.678 | 0.459 | 0.459 |
| (1 −1 0) | 88 | 105.7 | no | 10 Li–O, 2 Na–O, 1 Cu–O | 2.09 | 0.659 | 0.462 | 0.462 |
| (0 2 −1) | 132 | 136.0 | no | 14 Li–O, 1 Na–O, 1 Cu–O | 0.93 | 0.600 | 0.470 | 0.469 |
| (110) | 88 | 107.6 | no | 9 Li–O, 2 Cu–O, 1 Na–O | 0.78 | 0.594 | 0.477 | 0.477 |
| (1 1 −1) | 88 | 106.8 | no | 11 Li–O, 2 Cu–O, 1 Na–O | 1.91 | 0.662 | 0.478 (cut to 40 steps, as more were rejected) | rejected |
| (1 −1 1) | 88 | 107.2 | no | 9 Li–O, 2 Na–O, 1 Cu–O | 0.45 | 0.579 | 0.480 | 0.480 |
| (100) | 88 | 76.6 | no | 9 Li–O, 2 Cu–O, 1 Na–O | 2.61 | 0.830 | 0.487 | 0.485 |
| (101) | 88 | 99.1 | no | 13 Li–O, 2 Cu–O, 1 Na–O | 2.18 | 0.754 | 0.487 | 0.487 |
| (1 −1 0) | 176 | 211.4 | no | 18 Li–O, 1 Cr–O, 4 Na–O, 2 Cu–O | 1.76 | 0.744 | 0.493 | 0.493 |
| (100) | 88 | 76.6 | no | 2 Cr–O, 2 Na–O, 4 Li–O | 2.42 | 1.242 | 0.503 | 0.503 |
| (001) | 88 | 121.9 | no | 5 Na–O, 12 Li–O | 1.22 | 0.739 | 0.508 | 0.508 |
| (1 1 −1) | 88 | 106.8 | no | 10 Li–O, 2 Cu–O, 1 Na–O | 1.12 | 0.666 | 0.517 | 0.517 |
| (100) | 88 | 76.6 | no | 9 Li–O, 1 Cu–O, 2 Na–O | 2.19 | 0.782 | 0.527 | 0.509 |
| (100) | 88 | 76.6 | no | 5 Li–O, 2 Cr–O, 1 Na–O | 1.36 | 1.195 | 0.603 | 0.573 |
| (001) | 88 | 121.9 | no | 5 Cu–O, 12 Li–O | 1.00 | 0.864 | 0.582 | 0.582 |
| (1 0 −1) | 88 | 96.6 | no | 10 Li–O, 2 Cu–O, 2 Na–O | 0.71 | 0.714 | 0.584 | 0.584 |
| (1 0 −1) | 88 | 96.6 | no | 11 Li–O, 2 Cu–O, 1 Na–O | 0.66 | 0.730 | 0.586 | 0.586 |
| (101) | 88 | 99.1 | no | 12 Li–O, 2 Na–O, 1 Cu–O | 2.40 | 0.819 | 0.599 | 0.595 |
| (100) | 88 | 76.6 | no | 5 Li–O, 2 Cr–O, 1 Cu–O | 1.59 | 1.280 | 0.605 | 0.602 |
| (1 1 −1) | 88 | 106.8 | no | 1 Cr–O, 9 Li–O, 2 Cu–O, 1 Na–O | 1.80 | 1.082 | 0.613 | 0.613 |
| (1 0 −1) | 88 | 96.6 | no | 1 Cr–O, 1 Na–O, 10 Li–O, 1 Cu–O | 1.89 | 0.991 | 0.669 | 0.618 |
| (1 0 −1) | 88 | 96.6 | no | 9 Li–O, 1 Cu–O, 1 Cr–O, 2 Na–O | 1.59 | 0.936 | 0.649 | 0.649 |
| (1 −1 0) | 88 | 105.7 | no | 11 Li–O, 2 Na–O, 1 Cu–O | 2.07 | 0.958 | 0.669 | 0.662 |
| (110) | 176 | 215.3 | no | 14 Li–O, 5 Cr–O, 2 Cu–O, 6 Na–O | 2.79 | 1.441 | 0.741 | 0.673 |
| (101) | 88 | 99.1 | no | 2 Cr–O, 5 Li–O, 2 Na–O, 1 Cu–O | 3.00 | 1.162 | 0.678 | 0.675 |
| (100) | 88 | 76.6 | no | 2 Cr–O, 2 Na–O, 4 Li–O | 2.66 | 1.293 | 0.725 | 0.703 |
| (1 −1 1) | 88 | 107.2 | no | 10 Li–O, 2 Cr–O, 2 Na–O | 2.30 | 1.249 | 0.734 | 0.733 |
| (110) | 88 | 107.6 | no | 2 Cr–O, 10 Li–O, 2 Cu–O | 2.60 | 1.343 | 0.737 | 0.735 |
| (110) | 176 | 215.3 | no | 15 Li–O, 5 Cr–O, 1 Cu–O, 6 Na–O | 2.27 | 1.408 | 0.836 | 0.741 |
| (1 −1 1) | 176 | 214.4 | no | 5 Na–O, 19 Li–O, 5 Cr–O | 2.77 | 1.505 | 0.870 | 0.766 |
| (101) | 88 | 99.1 | no | 2 Cr–O, 7 Li–O, 1 Cu–O | 1.63 | 1.130 | 0.824 | 0.770 |
| (1 −1 1) | 176 | 214.4 | no | 5 Na–O, 19 Li–O, 5 Cr–O | 2.74 | 1.462 | 0.793 | 0.776 |

A face's best cut is its lowest, though a tie within 5% goes to one with like sides, and then to the one with fewest atoms. The whole ranking took 35 minutes on a machine with 16 CPU cores.

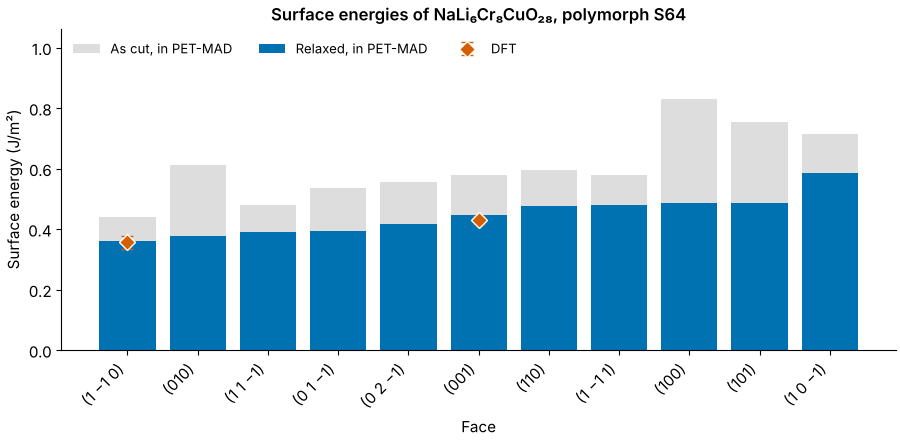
The energy of each face's best cut, before and after relaxing in PET-MAD, and in DFT for the faces that were run there, with their numerical errors where those are larger than the markers.

### The equilibrium shape

By Wulff's construction, the shape of least surface energy for its volume has each face at a distance from the centre in proportion to its γ. A face whose plane lies outside the others' doesn't appear. Where a slab's sides differ, both get their mean energy.

| Face | γ (J/m²) | Share of the area |
| --- | --- | --- |
| (1 −1 0) | 0.361 | 21% |
| (010) | 0.377 | 15% |
| (1 1 −1) | 0.391 | 18% |
| (0 1 −1) | 0.393 | 13% |
| (0 2 −1) | 0.416 | 1% |
| (001) | 0.446 | 16% |
| (110) | 0.477 | 3% |
| (1 −1 1) | 0.480 | 2% |
| (100) | 0.487 | 2% |
| (101) | 0.487 | 9% |
| (1 0 −1) | 0.584 | none |

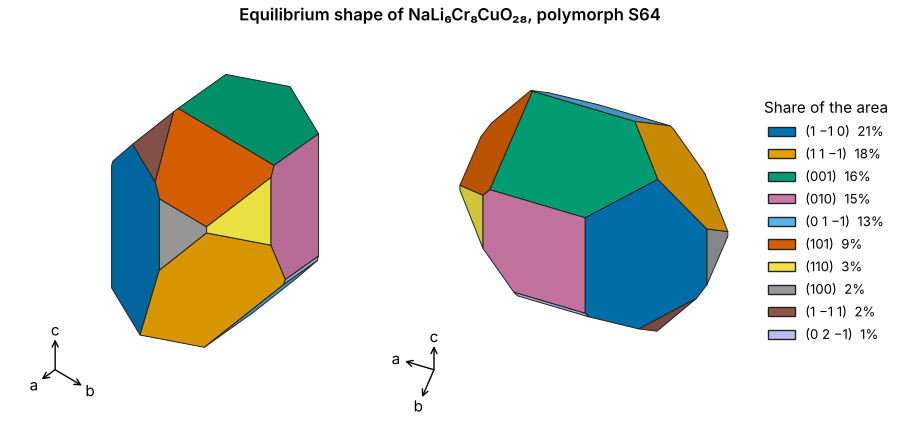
The equilibrium shape by Wulff's construction from PET-MAD's surface energies, seen from two directions. Faces that symmetry makes equal share a colour with their opposites, and the arrows are the cell's edges.

The mean over the area is Σ share × γ = 0.407 J/m², and the faces' spread about it is 11% of that. With the distances in units of γ, the shape has an area of 2.815 and a volume of 0.3816, so its shape factor A/V^(2/3) is 5.35, against (36π)^(1/3) = 4.84 for a sphere. The crystal has 12.80 Å³ an atom, so a particle whose volume is that of a cube of side L has a surface energy per atom of 25.39 meV/Å² × 5.35 × 12.80 Å³/L, which is 35 meV for 5 nm, 9 meV for 20 nm and 2 meV for 100 nm.

### Slabs in DFT

The faces (1 −1 0) and (001) are calculated in r²SCAN+rVV10, in VASP with a 600 eV cutoff. Each run starts from PET-MAD's slab. After each DFT point, the next geometry is the least of PET-MAD's energy with its slope corrected to DFT's forces, within 0.2 Å.

#### The (1 −1 0) face

The slab has 88 atoms in 2 repeats of the crystal, and as cut is 9.8 Å thick between its outermost atoms, with 14.8 Å of vacuum. Its surface cell is 10.098 by 11.035 Å at 71.6°, with an area of 105.71 Å², and its k-mesh is 3×3×1. The cut breaks 9 Li–O bonds, 2 Na–O bonds and 1 Cu–O bond in each surface cell. For speed the projectors are applied in real space, here and in the crystal's run. Its two sides differ, so a dipole correction is applied, and the energy is the mean of the two. The 36 atoms nearest the middle are held.

The crystal itself is calculated first, in a cell with the same surface vectors and a 3×3×5 mesh, so that errors of the mesh cancel. VASP printed:

```
  FREE ENERGIE OF THE ION-ELECTRON SYSTEM (eV)
  ---------------------------------------------------
  free  energy   TOTEN  =      -416.76734733 eV

  energy  without entropy=     -416.76734733  energy(sigma->0) =     -416.76734733

 POSITION                                       TOTAL-FORCE (eV/Angst)
 -----------------------------------------------------------------------------------
      6.66204      0.62438      1.10377        -0.005811      0.019934      0.005266
      1.03943     -3.62800      4.51820        -0.001220      0.002920     -0.000233
      8.43396      4.90767      4.08483        -0.007173     -0.004700     -0.011799
      2.10134      3.97514      0.60012        -0.005055     -0.016234      0.009989
      2.80485      1.49463      4.57537        -0.006070     -0.011843      0.009092
      6.69340     -0.37526      4.02342         0.004918      0.008618      0.005999
     10.14596     -0.95402      2.90773         0.000450     -0.020970     -0.029188
     12.97868      5.54839      4.69847        -0.018889      0.007495     -0.020855
     10.35381      5.17067      4.54640         0.005187     -0.000910     -0.003085
      6.97521      3.55545      4.12128        -0.009861     -0.010109     -0.007192
      9.87036      1.78848      2.98622         0.006399      0.020510      0.002809
      7.76662      6.49578      3.04783         0.002369     -0.008713     -0.009102
      2.70372     -2.37631      4.54744        -0.007932      0.000984      0.003135
     12.15779      7.88111      0.47073        -0.006995      0.001882      0.003653
      7.29407     -0.97260      2.06890         0.002020     -0.014755     -0.005434
      5.11017      3.56107      2.10942         0.001939     -0.000283      0.008512
      8.01560      2.07682      0.98324        -0.006828     -0.007461     -0.005356
      4.76033      0.30898      0.65902        -0.003425      0.001746      0.003023
      2.12055      0.21829      0.43343         0.000074     -0.003538      0.003554
      4.80482      6.25931      2.62400         0.000730     -0.005029     -0.002520
     11.94485      4.42504      2.54885        -0.002590      0.017509      0.018161
     11.18096      0.36080      4.89443         0.009003     -0.001836      0.012429
      8.53365      0.09173      4.71154        -0.007322      0.000010      0.011039
      5.19460     -1.66671      3.98960         0.002814      0.002971     -0.002836
     11.54211      7.09376      3.01682         0.002225     -0.014303      0.000057
      6.21035      1.26254      3.06446        -0.000135      0.003794     -0.002623
      4.55690      2.61892      4.61106         0.008226      0.001384     -0.005832
     10.52010      2.75882      0.50719        -0.000975     -0.001861     -0.003516
      8.99892      4.24173      2.12059        -0.003273      0.019582      0.002526
      3.31239     -1.65168      1.97303         0.006207     -0.006743      0.004131
      9.61799      7.31380      1.06873         0.009714     -0.001966      0.006134
      6.42554      5.49274      0.66859         0.000580      0.003507      0.002227
      3.78177      5.21151      0.43453         0.008827     -0.001420      0.008173
      3.19516      0.97214      2.70392         0.000719      0.001309     -0.000445
      3.98404      9.10907      0.80350         0.010344     -0.011701      0.011732
     11.70665      5.50108      3.71129         0.009917     -0.002764     -0.011072
      3.89477     -2.42419      3.45188         0.004596      0.005792      0.002076
     11.00831      7.96359      1.60332        -0.004141      0.009764     -0.005501
      3.36518      0.01567      1.43451         0.001240      0.003803     -0.008860
      9.93129      0.29050      3.87627        -0.003229      0.002674      0.016540
      5.73831      2.73641      3.51866         0.001211      0.007802      0.007666
      9.33296      2.72987      1.60943         0.003737     -0.003594     -0.013921
      5.02337      5.18052      1.46090        -0.004800      0.006342     -0.003149
      8.26892      5.91511      1.20843         0.002278      0.000399     -0.005406
 -----------------------------------------------------------------------------------
    total drift:                               -0.025951     -0.004859     -0.012463
```

Its 44 atoms have −416.7673 eV, or −9.47199 eV each, and its largest force is 0.036 eV/Å. Those leftover forces are taken off the slab's, and the work that they do is added back to its energy, so that only the face moves the atoms.

The slab's point 1:

```
       N       E                     dE             d eps       ncg     rms          rms(c)
DAV:   1    -0.895910637801E+03   -0.89591E+03   -0.19226E+01  7048   0.797E+01    0.798E+01
DAV:   2    -0.886592515008E+03    0.93181E+01   -0.17725E+02  7796   0.103E+02    0.165E+02
DAV:   3    -0.875631326544E+03    0.10961E+02   -0.10426E+02  7824   0.302E+01    0.114E+02
DAV:   4    -0.902474137365E+03   -0.26843E+02   -0.89423E+01  6352   0.685E+01    0.104E+02
DAV:   5    -0.840402280420E+03    0.62072E+02   -0.41571E+01  7316   0.433E+01    0.226E+01
DAV:   6    -0.834077703675E+03    0.63246E+01   -0.10218E+01  7816   0.167E+01    0.141E+01
DAV:   7    -0.832643516851E+03    0.14342E+01   -0.19028E+00  7904   0.877E+00    0.131E+01
DAV:   8    -0.831381528974E+03    0.12620E+01   -0.50054E-01  8080   0.640E+00    0.108E+01
DAV:   9    -0.829123851424E+03    0.22577E+01   -0.11477E+00  6496   0.161E+01    0.671E+00
DAV:  10    -0.829248803413E+03   -0.12495E+00   -0.22650E+00  7760   0.391E+00    0.569E+00
DAV:  11    -0.829162396576E+03    0.86407E-01   -0.11302E-01  7832   0.176E+00    0.526E+00
DAV:  12    -0.828862382138E+03    0.30001E+00   -0.16071E-01  7312   0.461E+00    0.299E+00
DAV:  13    -0.828817472075E+03    0.44910E-01   -0.35900E-01  8056   0.359E+00    0.205E+00
DAV:  14    -0.828823993033E+03   -0.65210E-02   -0.11152E-01  6816   0.205E+00    0.151E+00
DAV:  15    -0.828887720288E+03   -0.63727E-01   -0.17322E-01  7400   0.300E+00    0.316E+00
DAV:  16    -0.828815365015E+03    0.72355E-01   -0.75194E-02  7184   0.181E+00    0.101E+00
DAV:  17    -0.828815237071E+03    0.12794E-03   -0.26385E-02  7968   0.884E-01    0.759E-01
DAV:  18    -0.828813351404E+03    0.18857E-02   -0.60980E-03  7936   0.466E-01    0.512E-01
DAV:  19    -0.828813695598E+03   -0.34419E-03   -0.14025E-03  6968   0.211E-01    0.383E-01
DAV:  20    -0.828816850462E+03   -0.31549E-02   -0.63981E-03  7304   0.598E-01    0.392E-01
DAV:  21    -0.828816110652E+03    0.73981E-03   -0.49190E-03  6856   0.562E-01    0.214E-01
DAV:  22    -0.828816962684E+03   -0.85203E-03   -0.19992E-03  6960   0.172E-01    0.262E-01
DAV:  23    -0.828816771230E+03    0.19145E-03   -0.23015E-04  5064   0.111E-01    0.205E-01
DAV:  24    -0.828817072052E+03   -0.30082E-03   -0.10353E-04  3640   0.132E-01    0.145E-01
DAV:  25    -0.828817803763E+03   -0.73171E-03   -0.68324E-04  6336   0.139E-01    0.101E-01
DAV:  26    -0.828817819778E+03   -0.16015E-04   -0.28623E-04  4928   0.100E-01    0.546E-02
DAV:  27    -0.828817873311E+03   -0.53533E-04   -0.59619E-05  3600   0.500E-02    0.514E-02
DAV:  28    -0.828818330063E+03   -0.45675E-03   -0.21237E-04  4184   0.105E-01    0.600E-02
DAV:  29    -0.828818606608E+03   -0.27655E-03   -0.44591E-04  6096   0.990E-02    0.369E-02
DAV:  30    -0.828818647476E+03   -0.40868E-04   -0.52884E-05  3712   0.663E-02    0.348E-02
DAV:  31    -0.828818725410E+03   -0.77934E-04   -0.36248E-05  3040   0.522E-02    0.409E-02
DAV:  32    -0.828818828158E+03   -0.10275E-03   -0.69516E-05  3272   0.588E-02    0.696E-02
DAV:  33    -0.828818828851E+03   -0.69225E-06   -0.45364E-05  3400   0.507E-02
   1 F= -.82881883E+03 E0= -.82881883E+03  d E =-.108603E-27

  FREE ENERGIE OF THE ION-ELECTRON SYSTEM (eV)
  ---------------------------------------------------
  free  energy   TOTEN  =      -828.81882885 eV

  energy  without entropy=     -828.81882885  energy(sigma->0) =     -828.81882885

 dipolmoment           0.000000      0.000000      0.093388 electrons x Angstroem

 POSITION                                       TOTAL-FORCE (eV/Angst)
 -----------------------------------------------------------------------------------
      2.12461      3.94885      7.70284         0.047015     -0.007745     -0.024079
      6.56810      0.64603      8.18292         0.008539      0.030248      0.003202
     10.18121     10.09353     10.99999        -0.038081     -0.036411      0.068043
      8.43396      4.90767     11.06140         0.023153     -0.090286      0.067841
      4.52724      6.84079     11.49476         0.002360     -0.012962     -0.065472
      2.80485      1.49463     11.55194        -0.031193     -0.057586     -0.071179
      5.43292      9.37049     12.90455         0.041232      0.038061      0.124018
      9.99362      6.01973     13.40820         0.002793      0.074944      0.028267
     10.10496      4.99635     16.19396        -0.014216     -0.051589      0.001006
     11.85420     10.24805     16.26215        -0.012790     -0.016587     -0.019337
      4.10986      2.30973     16.35646        -0.008288      0.010837      0.051863
      6.11594      7.02564     16.75366         0.017714     -0.013341      0.020216
      2.06718      0.01477      7.38238         0.060469      0.026424      0.013291
      3.82210      4.99657      7.26744         0.063537     -0.032536     -0.045149
     12.24580      7.75504      7.47414        -0.009567     -0.025949      0.003206
     10.61801      2.83764      7.53058         0.051967     -0.059731     -0.126898
      4.68933      0.39327      7.67102        -0.074255     -0.031171     -0.016427
      6.43999      5.52497      7.63287         0.043683     -0.044903     -0.081849
      8.19379      1.79453      7.83709         0.072349     -0.014836     -0.032924
      9.76544      6.87662      7.91220         0.023233     -0.015470     -0.026890
      6.81828      8.75530      8.92254         0.050942     -0.073118      0.150639
     10.54716      9.31661      8.77346         0.002531     -0.014803      0.039435
      5.13975      3.57782      9.09768        -0.009945     -0.013908      0.011715
      8.81737      4.11725      8.97852         0.002931     -0.017120      0.003177
      1.84327      4.43923      9.51141         0.002050     -0.042847      0.001263
      4.65167      6.32427      9.40049        -0.002775     -0.068501     -0.014741
      3.02630      0.95115      9.66195        -0.005414     -0.062762     -0.046813
      3.50922      9.54666      9.83693         0.013158     -0.080507     -0.068599
      9.88936      1.80392      9.98484        -0.014398      0.047271     -0.044878
     11.53146      7.09739     10.01200        -0.004695     -0.030711      0.017398
      7.75693      6.48498     10.10017         0.009510     -0.047193     -0.083602
      6.22438      1.26011     10.03978         0.015917     -0.051279     -0.026965
      8.68241      8.80208     10.96617        -0.049042      0.061527     -0.027060
      6.97521      3.55545     11.09784        -0.159675     -0.087224      0.045146
     10.35381      5.17067     11.52297        -0.011964     -0.071068     -0.083744
      6.19153      8.09248     11.52400        -0.153444      0.121308     -0.017003
      4.55690      2.61892     11.58762         0.019456     -0.013678     -0.107594
      2.88087      5.54839     11.67503        -0.006768     -0.028526     -0.058976
      8.53365      0.09173     11.68811        -0.124833     -0.060509     -0.054113
      1.08314      0.36080     11.87100        -0.048033     -0.185929      0.010735
      5.45213      5.61363     12.73787        -0.026873      0.016487     -0.061763
      3.62555      0.13807     12.73897         0.106570     -0.028118     -0.070698
      1.90375      2.80766     12.77517         0.121415     -0.002337      0.000601
      3.75387      8.15416     12.81162         0.035473      0.076481     -0.078831
      8.09191      5.70433     12.96345         0.032513     -0.015833      0.062943
      6.26932      0.41930     12.97303         0.070098     -0.042282     -0.050892
     11.34718      7.47217     13.28768        -0.059300      0.063962     -0.075343
      9.46177      2.24036     13.37317         0.079463      0.085017     -0.093601
      6.64397      3.74367     14.27747         0.010534      0.177716     -0.089727
     10.62565      4.42274     14.37334        -0.006285      0.451751      0.035515
      8.44176      8.95641     14.41385         0.029996      0.061916      0.193383
     12.33050      9.63708     14.42502         0.025850      0.116064      0.149269
      5.35135      9.83702     14.91501         0.002547      0.034455      0.057147
      4.65055      1.22148     14.89133         0.000937      0.030485      0.043380
      6.53377      6.37024     15.00597        -0.023958      0.072665      0.089831
      3.66508      4.33972     15.40958        -0.032321      0.108240      0.031880
      3.09397      7.10979     15.21835         0.010275     -0.123216      0.086933
      1.24299      2.03407     15.31973         0.048445     -0.050473      0.037014
      7.69908      1.45719     15.37764        -0.007121      0.069139      0.053698
      9.57726      6.74464     15.51889         0.012371      0.036278      0.014664
      8.43047      3.84375     16.37470        -0.013196      0.028100     -0.000876
     10.18779      9.12576     16.51835        -0.049084     -0.005488      0.032205
      0.17140      0.01462     16.84951         0.042287      0.025365      0.055800
      5.96871      2.93537     16.79349        -0.017021      0.023807      0.060213
      7.77918      8.07374     16.92977         0.003998      0.051646      0.093719
      2.75889      0.71043     17.03316        -0.035995      0.001845      0.032587
      1.85483      5.40928     16.96203        -0.095209      0.038584      0.231374
      4.43847      6.05824     17.26163        -0.143575      0.002042      0.060941
      4.36231      8.43963      8.06498        -0.003469     -0.018058     -0.034063
      3.82782      4.03563     13.10793        -0.060246      0.070105      0.338139
      6.79219     10.46425      8.39379        -0.043404      0.082632      0.009114
      5.01175      5.14971      8.33976        -0.016116      0.215482      0.104067
     11.00495      7.79097      8.47851         0.010701      0.013989      0.020395
      9.37217      2.63923      8.52486        -0.100929      0.074895      0.155008
      7.38258      8.04460     10.42844         0.118279     -0.009633      0.150616
      5.73831      2.73641     10.49522         0.267473      0.082325      0.218143
     11.70665      5.50108     10.68785        -0.031122      0.433411      0.179678
      9.93129      0.29050     10.85284         0.159135      0.241097     -0.241371
      6.69676      5.41101     13.73895         0.039197     -0.319706     -0.060067
      4.86715      0.10707     13.76533        -0.137471     -0.163260     -0.178937
     10.85209      2.89015     13.90776        -0.276740     -0.383203     -0.178568
     12.66454      8.12522     13.91387        -0.040139     -0.517350     -0.313362
      7.20800      2.98654     15.77990         0.063642     -0.092183     -0.054543
      9.01366      8.21380     15.90998        -0.000217     -0.020612     -0.186772
      1.50984      0.44894     16.06079        -0.024100      0.004265     -0.176579
      3.25355      5.68228     16.23659         0.272240     -0.047567     -0.240094
      8.22254      5.83826      8.24944        -0.112672      0.012605      0.012882
      8.11270      0.84167     13.51287        -0.002042      0.086637      0.058781
 -----------------------------------------------------------------------------------
    total drift:                                0.025161      0.010535      0.013439
```

The slab's point 2, which is its lowest:

```
       N       E                     dE             d eps       ncg     rms          rms(c)
DAV:   1    -0.828836380272E+03   -0.82884E+03   -0.20099E-04  4920   0.978E-02    0.255E-02
DAV:   2    -0.828836385204E+03   -0.49329E-05   -0.32924E-05  2992   0.714E-02    0.203E-02
DAV:   3    -0.828836392461E+03   -0.72570E-05   -0.24075E-05  2744   0.435E-02    0.151E-02
DAV:   4    -0.828836426444E+03   -0.33983E-04   -0.12111E-05  2360   0.526E-02    0.722E-03
DAV:   5    -0.828836450554E+03   -0.24110E-04   -0.20095E-05  2984   0.309E-02
   1 F= -.82883645E+03 E0= -.82883645E+03  d E =-.989705E-26

  FREE ENERGIE OF THE ION-ELECTRON SYSTEM (eV)
  ---------------------------------------------------
  free  energy   TOTEN  =      -828.83645055 eV

  energy  without entropy=     -828.83645055  energy(sigma->0) =     -828.83645055

 dipolmoment           0.000000      0.000000      0.095263 electrons x Angstroem

 POSITION                                       TOTAL-FORCE (eV/Angst)
 -----------------------------------------------------------------------------------
      2.15079      3.93993      7.69592        -0.023327     -0.016188      0.022793
      6.57598      0.64454      8.17952         0.006428      0.001004      0.006551
     10.18121     10.09353     10.99999        -0.042174     -0.036235      0.058906
      8.43396      4.90767     11.06140         0.020788     -0.074960      0.053960
      4.52724      6.84079     11.49476         0.002666     -0.002612     -0.067163
      2.80485      1.49463     11.55194        -0.035356     -0.058905     -0.075996
      5.43292      9.37049     12.90455         0.042004      0.034960      0.125113
      9.99362      6.01973     13.40820         0.006472      0.076007      0.032448
     10.11444      4.98552     16.20180         0.004134      0.022313      0.026339
     11.85441     10.24478     16.26258        -0.006573     -0.007716     -0.012124
      4.11562      2.29452     16.39305         0.015314      0.001272     -0.011930
      6.13654      7.01608     16.77248         0.015135     -0.009882     -0.040700
      2.06684      0.01484      7.37505        -0.003950     -0.003201      0.013793
      3.84033      4.98988      7.25115        -0.000802     -0.004807      0.017041
     12.24221      7.74108      7.47782        -0.006443     -0.000279      0.016375
     10.63186      2.82498      7.52491        -0.004322      0.000769      0.011916
      4.68210      0.38663      7.66799         0.002259      0.003950      0.012919
      6.44493      5.51541      7.61063         0.002834      0.004955      0.020930
      8.21801      1.78122      7.82929        -0.004667     -0.000223     -0.000416
      9.76442      6.86710      7.91262         0.009424      0.006889      0.010057
      6.81532      8.75885      8.93429        -0.004258     -0.001210     -0.015873
     10.54528      9.30916      8.77983         0.001081      0.000239      0.001950
      5.13921      3.58936      9.10390         0.008541     -0.011029      0.019773
      8.81964      4.11477      8.96777        -0.002906      0.023446     -0.003249
      1.84481      4.43666      9.51131        -0.004126      0.021422      0.014835
      4.65411      6.33554      9.38602        -0.002510      0.008296      0.002464
      3.01556      0.95271      9.65752        -0.004096      0.011990      0.005545
      3.51203      9.54563      9.83542        -0.003908     -0.010780     -0.018172
      9.88952      1.80615      9.98618         0.007985      0.012604      0.007769
     11.52794      7.09716     10.01770         0.008843     -0.015629      0.006000
      7.75384      6.48387     10.08741         0.002688     -0.005767      0.006447
      6.22344      1.26015     10.03233         0.003321     -0.001837     -0.006278
      8.68241      8.80208     10.96617        -0.031071      0.049776     -0.013854
      6.97521      3.55545     11.09784        -0.151583     -0.105889      0.046680
     10.35381      5.17067     11.52297        -0.016053     -0.081348     -0.076512
      6.19153      8.09248     11.52400        -0.152986      0.098432      0.008221
      4.55690      2.61892     11.58762         0.021886     -0.034059     -0.105693
      2.88087      5.54839     11.67503         0.003214     -0.018955     -0.059645
      8.53365      0.09173     11.68811        -0.119376     -0.066661     -0.066495
      1.08314      0.36080     11.87100        -0.053197     -0.186309      0.016956
      5.45213      5.61363     12.73787        -0.016867      0.015661     -0.058906
      3.62555      0.13807     12.73897         0.099550     -0.017328     -0.063668
      1.90375      2.80766     12.77517         0.109492      0.007188     -0.005787
      3.75387      8.15416     12.81162         0.035617      0.073859     -0.066881
      8.09191      5.70433     12.96345         0.029438     -0.010984      0.064029
      6.26932      0.41930     12.97303         0.088724     -0.032293     -0.036464
     11.34718      7.47217     13.28768        -0.057017      0.086288     -0.089344
      9.46177      2.24036     13.37317         0.073825      0.063623     -0.069335
      6.64397      3.74367     14.27747         0.013146      0.154716     -0.060282
     10.62565      4.42274     14.37334        -0.006304      0.455706      0.050208
      8.44176      8.95641     14.41385         0.002240      0.068076      0.133529
     12.33050      9.63708     14.42502         0.018851      0.145553      0.159119
      5.35197      9.83422     14.92214        -0.003308      0.010086      0.013873
      4.65241      1.21893     14.89725         0.000018     -0.007962     -0.002188
      6.53160      6.37089     15.00915         0.000448      0.002087     -0.003408
      3.66567      4.35166     15.43130        -0.000138     -0.019124     -0.014753
      3.08375      7.10098     15.21826         0.007655      0.022076      0.006656
      1.25590      2.03694     15.31752        -0.003597     -0.011295     -0.006352
      7.70851      1.46607     15.39157         0.010397     -0.021453     -0.033808
      9.58538      6.74822     15.52729         0.001280     -0.001198     -0.004057
      8.42872      3.86079     16.37268         0.002587      0.001060     -0.010224
     10.18143      9.13605     16.51760        -0.007485     -0.012563     -0.013293
      0.17282      0.03099     16.85561        -0.000566     -0.000336     -0.009586
      5.97611      2.94402     16.80514        -0.000330      0.000802      0.000760
      7.78766      8.08389     16.94209         0.012705      0.002143     -0.012014
      2.75383      0.71229     17.04247        -0.022529      0.005391     -0.024332
      1.86552      5.43061     17.00780         0.006648      0.000677     -0.004014
      4.43263      6.08438     17.28264         0.012825      0.007939      0.008726
      4.34952      8.43949      8.04427        -0.011704      0.000954      0.008120
      3.82782      4.03563     13.10793        -0.064326      0.077731      0.385131
      6.78525     10.46513      8.39281        -0.002418     -0.007215     -0.012033
      5.01885      5.15791      8.33311         0.006223     -0.001039     -0.020412
     11.00120      7.78324      8.48231        -0.003875      0.002424     -0.017728
      9.38311      2.63873      8.52272         0.011535     -0.005217     -0.017513
      7.38258      8.04460     10.42844         0.134528     -0.087692      0.222958
      5.73831      2.73641     10.49522         0.270639      0.104782      0.153283
     11.70665      5.50108     10.68785        -0.021132      0.313744      0.146232
      9.93129      0.29050     10.85284         0.182238      0.193366     -0.319757
      6.69676      5.41101     13.73895         0.013488     -0.240785      0.056824
      4.86715      0.10707     13.76533        -0.142692     -0.108833     -0.085045
     10.85209      2.89015     13.90776        -0.235257     -0.383162     -0.191711
     12.66454      8.12522     13.91387        -0.044724     -0.598425     -0.261656
      7.21119      2.99210     15.78416        -0.003571      0.023950     -0.010339
      9.01405      8.21639     15.90855        -0.002917      0.016386      0.020961
      1.51061      0.45294     16.06025         0.021565     -0.003796     -0.001675
      3.25722      5.69299     16.25489        -0.023434      0.007326      0.025434
      8.20652      5.84227      8.24558        -0.000900     -0.013465     -0.013462
      8.11270      0.84167     13.51287        -0.001900      0.096732      0.092503
 -----------------------------------------------------------------------------------
    total drift:                                0.012002      0.018206      0.176008
```

The whole job in r²SCAN+rVV10, with the crystal's run, took 177 minutes on a machine with 16 CPU cores. For each point the relaxation's driver returned the following. Its force is the largest on a free atom, after the crystal's are taken off.

| Point | Energy (eV) | Work added back (eV) | Largest force (eV/Å) | Surface energy (J/m²) | Expected further fall (J/m²) | Electronic cycles |
| --- | --- | --- | --- | --- | --- | --- |
| 1 | −828.8188 | 0.0047 | 0.380 | 0.3577 | 0.0015 | 33 |
| 2 | −828.8365 | 0.0048 | 0.053 | 0.3564 | 0.0001 | 5 |

At the lowest point, γ = (E_slab + W − N e_crystal)/2A = (−828.8365 + (0.0048) − 88 × (−9.47199))/(2 × 105.71) = 0.02224 eV/Å², or 0.356 J/m². PET-MAD gave 0.361. The largest force on a held atom is 0.65 eV/Å. The relaxation ends here, since a further step is expected to gain under 0.004 J/m².

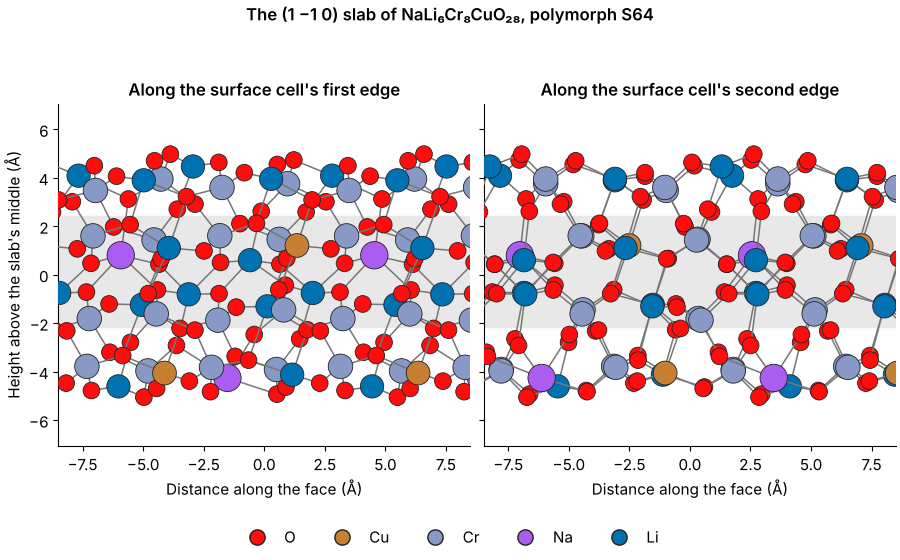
The (1 −1 0) slab at its lowest point in DFT, seen edge on from two directions, with vacuum above and below. The grey band spans the atoms that were held where the crystal has them.

To test the thickness, the same cut is relaxed in PET-MAD with more repeats and a deeper skin of free atoms, in the cut's own symmetry. It returned:

| Atoms | Thickness (Å) | Energy (eV) | Crystal's energy per atom (eV) | γ (J/m²) |
| --- | --- | --- | --- | --- |
| 88 | 9.79 | −684.7732 | −7.835582 | 0.3606 |
| 132 | 15.12 | −1029.8193 | −7.835582 | 0.3393 |

Once relaxed it has O and Li outermost. The atom that moved most is Na 69, by 0.81 Å. The atoms are numbered in the order of VASP's output. In the table x and y lie in the face and z is the height above the slab's middle, all in Å. The move is from the atom's place in the crystal, and a positive outward move is away from the middle. Neighbours are counted out to the bonds' cutoffs.

| Atom | x | y | z | Move | Outward | Neighbours in the crystal, as cut and relaxed |
| --- | --- | --- | --- | --- | --- | --- |
| Li 1 | 2.151 | 3.940 | −4.609 | 0.134 | −0.119 | 5, 3, 3 |
| Li 2 | 6.576 | 0.645 | −4.125 | 0.133 | −0.099 | 5, 4, 4 |
| Li 3 | 10.181 | 10.094 | −1.304 | held |  | 5, 5, 5 |
| Li 4 | 8.434 | 4.908 | −1.243 | held |  | 5, 5, 5 |
| Li 5 | 4.527 | 6.841 | −0.810 | held |  | 5, 5, 5 |
| Li 6 | 2.805 | 1.495 | −0.752 | held |  | 5, 5, 5 |
| Li 7 | 5.433 | 9.370 | 0.600 | held |  | 5, 5, 5 |
| Li 8 | 9.994 | 6.020 | 1.104 | held |  | 5, 5, 5 |
| Li 9 | 10.114 | 4.986 | 3.897 | 0.158 | −0.126 | 5, 4, 4 |
| Li 10 | 11.854 | 10.245 | 3.958 | 0.165 | −0.127 | 5, 4, 4 |
| Li 11 | 4.116 | 2.295 | 4.089 | 0.726 | −0.430 | 5, 3, 4 |
| Li 12 | 6.137 | 7.016 | 4.468 | 0.166 | −0.107 | 5, 3, 3 |
| O 13 | 2.067 | 0.015 | −4.929 | 0.213 | +0.035 | 3, 2, 2 |
| O 14 | 3.840 | 4.990 | −5.053 | 0.280 | +0.160 | 3, 2, 2 |
| O 15 | 12.242 | 7.741 | −4.827 | 0.166 | −0.031 | 3, 2, 2 |
| O 16 | 10.632 | 2.825 | −4.780 | 0.136 | −0.041 | 3, 2, 2 |
| O 17 | 4.682 | 0.387 | −4.636 | 0.115 | −0.032 | 3, 2, 2 |
| O 18 | 6.445 | 5.515 | −4.694 | 0.046 | +0.035 | 3, 2, 2 |
| O 19 | 8.218 | 1.781 | −4.475 | 0.381 | +0.131 | 2, 2, 2 |
| O 20 | 9.764 | 6.867 | −4.392 | 0.488 | +0.133 | 2, 2, 2 |
| O 21 | 6.815 | 8.759 | −3.370 | 0.062 | +0.015 | 2, 2, 3 |
| O 22 | 10.545 | 9.309 | −3.525 | 0.402 | +0.266 | 3, 3, 3 |
| O 23 | 5.139 | 3.589 | −3.201 | 0.044 | −0.018 | 2, 2, 2 |
| O 24 | 8.820 | 4.115 | −3.337 | 0.255 | +0.129 | 3, 3, 3 |
| O 25 | 1.845 | 4.437 | −2.793 | 0.018 | +0.014 | 2, 2, 2 |
| O 26 | 4.654 | 6.336 | −2.918 | 0.273 | +0.215 | 2, 2, 3 |
| O 27 | 3.016 | 0.953 | −2.647 | 0.182 | +0.023 | 2, 2, 2 |
| O 28 | 3.512 | 9.546 | −2.469 | 0.063 | +0.049 | 2, 2, 2 |
| O 29 | 9.890 | 1.806 | −2.318 | 0.035 | −0.023 | 2, 2, 2 |
| O 30 | 11.528 | 7.097 | −2.287 | 0.028 | −0.024 | 2, 2, 2 |
| O 31 | 7.754 | 6.484 | −2.217 | 0.065 | −0.063 | 3, 3, 3 |
| O 32 | 6.223 | 1.260 | −2.272 | 0.016 | +0.009 | 3, 3, 3 |
| O 33 | 8.682 | 8.802 | −1.338 | held |  | 2, 2, 2 |
| O 34 | 6.975 | 3.555 | −1.207 | held |  | 2, 2, 2 |
| O 35 | 10.354 | 5.171 | −0.781 | held |  | 3, 3, 3 |
| O 36 | 6.192 | 8.092 | −0.780 | held |  | 3, 3, 3 |
| O 37 | 4.557 | 2.619 | −0.717 | held |  | 3, 3, 3 |
| O 38 | 2.881 | 5.548 | −0.629 | held |  | 3, 3, 3 |
| O 39 | 8.534 | 0.092 | −0.616 | held |  | 3, 3, 3 |
| O 40 | 1.083 | 0.361 | −0.433 | held |  | 3, 3, 3 |
| O 41 | 5.452 | 5.614 | 0.433 | held |  | 3, 3, 3 |
| O 42 | 3.626 | 0.138 | 0.435 | held |  | 3, 3, 3 |
| O 43 | 1.904 | 2.808 | 0.471 | held |  | 3, 3, 3 |
| O 44 | 3.754 | 8.154 | 0.507 | held |  | 3, 3, 3 |
| O 45 | 8.092 | 5.704 | 0.659 | held |  | 3, 3, 3 |
| O 46 | 6.269 | 0.419 | 0.669 | held |  | 3, 3, 3 |
| O 47 | 11.347 | 7.472 | 0.983 | held |  | 2, 2, 2 |
| O 48 | 9.462 | 2.240 | 1.069 | held |  | 2, 2, 2 |
| O 49 | 6.644 | 3.744 | 1.973 | held |  | 2, 2, 2 |
| O 50 | 10.626 | 4.423 | 2.069 | held |  | 3, 3, 3 |
| O 51 | 8.442 | 8.956 | 2.109 | held |  | 2, 2, 2 |
| O 52 | 12.331 | 9.637 | 2.121 | held |  | 3, 3, 3 |
| O 53 | 5.352 | 9.834 | 2.618 | 0.187 | +0.069 | 2, 2, 2 |
| O 54 | 4.652 | 1.219 | 2.593 | 0.046 | −0.031 | 2, 2, 2 |
| O 55 | 6.532 | 6.371 | 2.705 | 0.006 | +0.001 | 2, 2, 2 |
| O 56 | 3.666 | 4.352 | 3.127 | 0.371 | +0.219 | 2, 2, 3 |
| O 57 | 3.084 | 7.101 | 2.914 | 0.112 | −0.072 | 2, 2, 2 |
| O 58 | 1.256 | 2.037 | 3.013 | 0.036 | −0.004 | 2, 2, 2 |
| O 59 | 7.709 | 1.466 | 3.087 | 0.114 | +0.039 | 3, 3, 3 |
| O 60 | 9.585 | 6.748 | 3.223 | 0.187 | +0.158 | 3, 3, 3 |
| O 61 | 8.429 | 3.861 | 4.068 | 0.182 | +0.079 | 2, 2, 2 |
| O 62 | 10.181 | 9.136 | 4.213 | 0.242 | +0.092 | 2, 2, 2 |
| O 63 | 0.173 | 0.031 | 4.551 | 0.099 | +0.005 | 3, 2, 2 |
| O 64 | 5.976 | 2.944 | 4.501 | 0.106 | −0.047 | 3, 2, 2 |
| O 65 | 7.788 | 8.084 | 4.638 | 0.125 | +0.027 | 3, 2, 2 |
| O 66 | 2.754 | 0.712 | 4.738 | 0.242 | +0.040 | 3, 2, 2 |
| O 67 | 11.963 | 5.431 | 4.703 | 0.113 | −0.008 | 3, 2, 2 |
| O 68 | 4.433 | 6.084 | 4.978 | 0.339 | +0.084 | 3, 2, 2 |
| Na 69 | 4.350 | 8.439 | −4.260 | 0.807 | −0.264 | 5, 3, 5 |
| Na 70 | 3.828 | 4.036 | 0.803 | held |  | 5, 5, 5 |
| Cr 71 | 3.297 | −0.004 | −3.912 | 0.073 | +0.018 | 4, 4, 4 |
| Cr 72 | 5.019 | 5.158 | −3.971 | 0.107 | +0.104 | 4, 4, 4 |
| Cr 73 | 11.001 | 7.783 | −3.822 | 0.205 | +0.098 | 4, 4, 4 |
| Cr 74 | 9.383 | 2.639 | −3.782 | 0.122 | +0.063 | 4, 4, 4 |
| Cr 75 | 7.383 | 8.045 | −1.876 | held |  | 4, 4, 4 |
| Cr 76 | 5.738 | 2.736 | −1.809 | held |  | 4, 4, 4 |
| Cr 77 | 11.707 | 5.501 | −1.617 | held |  | 4, 4, 4 |
| Cr 78 | 9.931 | 0.290 | −1.452 | held |  | 4, 4, 4 |
| Cr 79 | 6.697 | 5.411 | 1.435 | held |  | 4, 4, 4 |
| Cr 80 | 4.867 | 0.107 | 1.461 | held |  | 4, 4, 4 |
| Cr 81 | 10.852 | 2.890 | 1.603 | held |  | 4, 4, 4 |
| Cr 82 | 12.665 | 8.125 | 1.609 | held |  | 4, 4, 4 |
| Cr 83 | 7.211 | 2.992 | 3.480 | 0.038 | +0.028 | 4, 4, 4 |
| Cr 84 | 9.014 | 8.216 | 3.604 | 0.133 | +0.085 | 4, 4, 4 |
| Cr 85 | 1.511 | 0.453 | 3.756 | 0.077 | +0.045 | 4, 4, 4 |
| Cr 86 | 3.257 | 5.693 | 3.950 | 0.119 | +0.074 | 4, 4, 4 |
| Cu 87 | 8.207 | 5.842 | −4.059 | 0.113 | −0.061 | 5, 4, 4 |
| Cu 88 | 8.113 | 0.842 | 1.208 | held |  | 5, 5, 5 |

These are the cut slab's bonds that have an atom within 2 Å of the outermost ones, with the same pairs of atoms after relaxing.

| Bond | Count | Mean and range as cut (Å) | Relaxed (Å) |
| --- | --- | --- | --- |
| Cu–O | 5 | 1.988 (1.95 to 2.04) | 1.958 (1.89 to 2.02) |
| Li–O | 24 | 2.049 (1.96 to 2.15) | 2.037 (1.91 to 2.38) |
| Na–O | 4 | 2.245 (2.19 to 2.31) | 2.366 (2.27 to 2.47) |
| Cr–O | 35 | 1.658 (1.59 to 1.77) | 1.660 (1.60 to 1.79) |

No surface stress is taken from this slab, since a held atom is under more than 0.5 eV/Å or has lost a neighbour.

By Tersoff and Hamann's rule, an STM's current follows the density of the states between the Fermi level and the bias, at the tip. The tip is set to follow the density that those states have on average 2.5 Å above the outermost atom, or 8 times their largest near 5 Å if that is more. From VASP's partial densities the program returned:

| States | Window on the slab's zero (eV) | Levels in it | Density followed (e/Å³) | Lowest and highest tip (Å) | Corrugation (Å) |
| --- | --- | --- | --- | --- | --- |
| empty | −1.86 to −1.35 | 83 | 7.39e−05 | −0.06 and 2.31 | at least 2.37 |

The tip is kept between −2.0 and 5 Å. An image that rests on few levels depends on the k-mesh. A crystal with a gap would have to be doped, or be a thin film on a conductor, to be imaged.

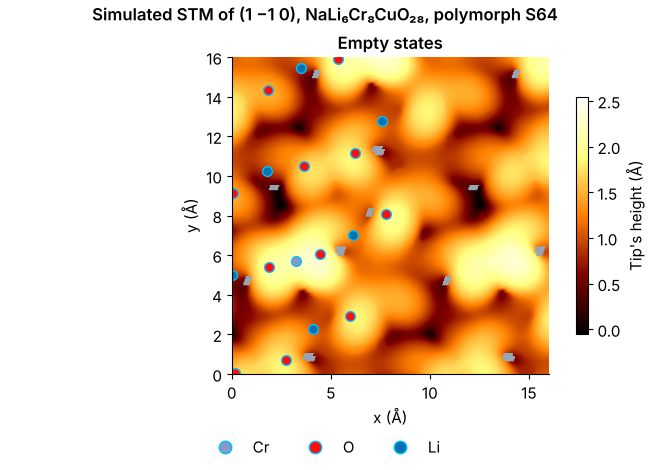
The (1 −1 0) slab's upper side in a simulated constant-current STM, from its empty states within 0.5 eV of the gap. Heights are from the outermost atom, and the atoms within 1.2 Å of that are marked in the left half. In the grey areas the tip came within 1.5 Å of an atom, or within 0.15 Å of its lowest allowed height, before it reached that current, and gaps of under about 1 Å between such areas are grey too.

#### The (001) face

The slab has 44 atoms in 1 repeat of the crystal, and as cut is 9.0 Å thick between its outermost atoms, with 14.8 Å of vacuum. Its surface cell is 7.359 by 8.282 Å at 90.5°, with an area of 60.94 Å², and its k-mesh is 3×3×1. The cut breaks 6 Li–O bonds and 2 Na–O bonds in each surface cell. Its two sides differ, so a dipole correction is applied, and the energy is the mean of the two. The 16 atoms nearest the middle are held.

The crystal itself is calculated first, in a cell with the same surface vectors and a 3×3×3 mesh, so that errors of the mesh cancel. VASP printed:

```
  FREE ENERGIE OF THE ION-ELECTRON SYSTEM (eV)
  ---------------------------------------------------
  free  energy   TOTEN  =      -416.76070059 eV

  energy  without entropy=     -416.76070059  energy(sigma->0) =     -416.76070059

 POSITION                                       TOTAL-FORCE (eV/Angst)
 -----------------------------------------------------------------------------------
      2.16668      2.72054      4.28429         0.019401     -0.008640     -0.016025
      0.11690      1.53692      8.77685        -0.009155     -0.013013     -0.024409
      1.26735      5.57485      3.81439        -0.010822      0.013254      0.005970
      6.73298     -1.38833      8.46290         0.014048      0.001340      0.020583
      3.94771     -2.57573      8.81555         0.012635     -0.008596      0.009906
      4.96911      1.50356      3.84844         0.002078      0.004361      0.007302
      4.48705      1.20558      7.47868        -0.006608      0.036568      0.015586
      1.17341      2.93372      7.61665        -0.019530      0.017759     -0.014423
      1.37945      4.33519      5.36961        -0.000880     -0.000434      0.006749
      2.32395     -1.25483      2.88204         0.001127      0.015916     -0.005884
      2.65892     -0.53546      6.36955        -0.013307     -0.018459     -0.001654
      6.79448      5.46102      2.99267        -0.004629      0.003860      0.000667
      6.81283      4.08988      0.66913        -0.001486      0.000426     -0.002408
      3.88027      4.42642      7.26817         0.000585     -0.000878     -0.007925
      3.95307      2.90022      5.09534         0.005697      0.012245      0.009421
      0.90304      0.77452      1.70360         0.006816     -0.005720     -0.001111
      1.04929      1.29834      5.11197         0.001494      0.014653     -0.003799
      2.10249      3.97660      2.75722         0.003259     -0.000738     -0.005973
      2.05773      5.24235      0.42839         0.006240     -0.000943      0.001358
      6.71353      7.07851      0.46582         0.002606      0.003096     -0.002102
      0.48044     -2.82382      7.57947         0.000575     -0.021519     -0.010682
      4.99700     -1.34127      7.50149         0.013111     -0.013671      0.006213
      5.10629      0.01749      5.20891         0.007728     -0.001568     -0.012721
      5.86683      2.97682      2.87942        -0.002724      0.005004     -0.003039
      6.27960      3.56848      6.27384         0.006644      0.008575      0.006073
      3.15587      1.23317      3.15966        -0.004055     -0.002182     -0.002417
      3.37560      0.02151      0.82530        -0.006731     -0.001785      0.010112
      0.18125      0.14580      7.32159        -0.001780      0.003312     -0.000936
      0.35929     -1.24481      5.05210        -0.010785     -0.013680     -0.008761
      4.43638      5.00990      1.68363         0.002293     -0.002898      0.005156
      4.75828      5.44007      4.95915         0.004304     -0.005889      0.007756
      5.85883     -0.10555      2.69812        -0.002806     -0.003024     -0.000669
      5.93938      1.29239      0.42597         0.006009     -0.007885      0.004353
      3.15906      2.86723      0.58371        -0.003136      0.001106      0.000660
      3.23373      2.63316      8.56697         0.022466      0.003295      0.006195
      0.51829      4.10602      6.72705        -0.006857      0.004515      0.014808
      6.02734      4.34038      2.06248        -0.002880     -0.008693      0.003402
      4.66782      4.11284      5.89257        -0.008681     -0.001741     -0.005645
      2.89581      4.23644      1.36546        -0.010158      0.001936      0.000580
      4.33482     -0.14312      6.64752         0.008887     -0.010453     -0.014372
      2.47859      0.16523      2.15856        -0.000632     -0.010149     -0.004728
      1.02446     -0.06006      5.95349        -0.008101      0.006881      0.008915
      6.67751      0.15882      1.30127        -0.006578      0.001248     -0.005905
      5.91935     -1.46904      4.11414        -0.005683      0.003209      0.003822
 -----------------------------------------------------------------------------------
    total drift:                                0.014490      0.013591     -0.000702
```

Its 44 atoms have −416.7607 eV, or −9.47183 eV each, and its largest force is 0.040 eV/Å. Those leftover forces are taken off the slab's, and the work that they do is added back to its energy, so that only the face moves the atoms.

The slab's point 1:

```
       N       E                     dE             d eps       ncg     rms          rms(c)
DAV:   1    -0.416012554964E+03   -0.41601E+03   -0.90799E+00  3880   0.526E+01    0.133E+01
DAV:   2    -0.414354672742E+03    0.16579E+01   -0.57728E+00  3976   0.428E+01    0.102E+01
DAV:   3    -0.414096907539E+03    0.25777E+00   -0.44433E+00  3880   0.194E+01    0.813E+00
DAV:   4    -0.413854070640E+03    0.24284E+00   -0.30774E-01  3944   0.638E+00    0.539E+00
DAV:   5    -0.413599816440E+03    0.25425E+00   -0.17354E-01  3720   0.662E+00    0.203E+00
DAV:   6    -0.413546517842E+03    0.53299E-01   -0.23661E-01  3960   0.321E+00    0.140E+00
DAV:   7    -0.413492873377E+03    0.53644E-01   -0.76473E-02  3920   0.323E+00    0.836E-01
DAV:   8    -0.413469901068E+03    0.22972E-01   -0.68565E-02  3784   0.268E+00    0.498E-01
DAV:   9    -0.413467715646E+03    0.21854E-02   -0.31206E-02  3960   0.149E+00    0.335E-01
DAV:  10    -0.413466437413E+03    0.12782E-02   -0.72667E-03  3936   0.689E-01    0.189E-01
DAV:  11    -0.413466162083E+03    0.27533E-03   -0.30096E-03  3928   0.446E-01    0.132E-01
DAV:  12    -0.413467108261E+03   -0.94618E-03   -0.21018E-03  3720   0.332E-01    0.999E-02
DAV:  13    -0.413468520580E+03   -0.14123E-02   -0.92947E-04  3432   0.251E-01    0.609E-02
DAV:  14    -0.413469091425E+03   -0.57084E-03   -0.61110E-04  3528   0.182E-01    0.453E-02
DAV:  15    -0.413469913847E+03   -0.82242E-03   -0.57236E-04  3584   0.179E-01    0.517E-02
DAV:  16    -0.413470283658E+03   -0.36981E-03   -0.31399E-04  3520   0.130E-01    0.235E-02
DAV:  17    -0.413470518525E+03   -0.23487E-03   -0.14112E-04  2968   0.818E-02    0.258E-02
DAV:  18    -0.413470778983E+03   -0.26046E-03   -0.23108E-04  3128   0.809E-02    0.273E-02
DAV:  19    -0.413470850035E+03   -0.71052E-04   -0.11960E-04  2912   0.596E-02    0.169E-02
DAV:  20    -0.413470841021E+03    0.90143E-05   -0.31136E-05  2000   0.483E-02
   1 F= -.41347084E+03 E0= -.41347084E+03  d E =-.290956E-53

  FREE ENERGIE OF THE ION-ELECTRON SYSTEM (eV)
  ---------------------------------------------------
  free  energy   TOTEN  =      -413.47084102 eV

  energy  without entropy=     -413.47084102  energy(sigma->0) =     -413.47084102

 dipolmoment           0.000000      0.000000     -0.386973 electrons x Angstroem

 POSITION                                       TOTAL-FORCE (eV/Angst)
 -----------------------------------------------------------------------------------
      0.11601      1.53248      7.88939        -0.033181     -0.047692     -0.014775
      3.86379      5.70810      7.96206         0.009794     -0.065474     -0.016346
      1.05297      1.51107     11.68905         0.008773     -0.004359     -0.001556
      4.68777      5.72174     11.72310         0.014290      0.028024      0.021682
      1.88534      6.93872     12.15896         0.005762     -0.040753     -0.062388
      6.50504      2.78347     15.80260        -0.009853      0.064097     -0.060003
      5.66471      5.51925      8.28896         0.020723      0.025189     -0.026097
      1.87700      1.27949      8.32293         0.010412      0.017517     -0.000163
      6.63424      3.09968      8.33616         0.011334     -0.009807     -0.022099
      2.93313      7.21015      8.43188         0.006204      0.000438     -0.022590
      6.49613      0.07249      8.53537        -0.012160     -0.009160     -0.035618
      2.98755      4.21649      8.66766        -0.002689     -0.027941     -0.022454
      4.20185      1.02105      9.67237        -0.050789      0.004400     -0.017305
      0.60402      5.08319      9.66151         0.060343     -0.018216      0.000019
      5.57750      4.11263     10.57278        -0.011885      0.040065     -0.174442
      1.82116      8.19478     10.63188        -0.046598      0.211761     -0.221700
      5.58550      7.19500     10.75408        -0.103059     -0.221005      0.078335
      2.04262      2.96335     10.75670        -0.202497     -0.099658      0.138129
      6.58010      1.39724     10.86733         0.215019      0.139249      0.101125
      2.87454      5.45135     11.03432         0.191938     -0.063939     -0.179207
      4.54391      1.37629     12.83381         0.120055      0.016698      0.055788
      0.07795      2.97337     12.92676        -0.165399     -0.131789     -0.006071
      3.67174      7.11840     12.97000        -0.150465     -0.090779     -0.042844
      0.76796      5.51652     12.98664         0.098296      0.140712     -0.054675
      4.82495      4.23567     13.08357         0.017854      0.030346      0.320433
      1.16508      0.27141     13.24427         0.005786     -0.101439      0.158216
      6.02304      7.71407     14.09705         0.079226     -0.006756      0.044981
      2.39566      3.59540     14.17044        -0.036437     -0.026592      0.008305
      3.75614      0.34474     15.15158        -0.009847      0.006091      0.061424
     -0.00412      4.33978     15.21186        -0.039813      0.025788      0.123605
      4.06270      5.40879     15.35891        -0.043718      0.071475      0.067928
      4.70945      2.89884     15.40731         0.077800     -0.063684      0.064658
      0.16160      1.29564     15.49473        -0.020175     -0.018812      0.063756
      0.91329      7.10365     15.47310        -0.025148     -0.038824      0.032710
      2.88613      6.94555     16.34385         0.064984      0.049084     -0.028740
      6.41717      4.43523      9.19663        -0.074678      0.011895      0.077643
      2.69088      0.26497      9.26065        -0.057249      0.035273      0.093697
      5.77516      0.29225      9.95653         0.099018      0.004155      0.058603
      2.16848      4.38803     10.04168         0.011109      0.040315      0.031169
      4.48174      0.03527     13.75691        -0.048824      0.023494     -0.088601
      0.77390      4.14987     13.81365         0.012913     -0.014542     -0.108095
      4.03262      4.05135     14.51502         0.034166      0.053637     -0.222534
      0.23805      8.25368     14.58906         0.026534      0.019026     -0.152474
      5.63802      2.74914     11.98880        -0.057870      0.042491     -0.021429
 -----------------------------------------------------------------------------------
    total drift:                                0.056583     -0.011172      0.099758
```

The slab's point 2, which is its lowest:

```
       N       E                     dE             d eps       ncg     rms          rms(c)
DAV:   1    -0.412758036576E+03   -0.41276E+03   -0.62645E+01  3160   0.642E+01    0.167E+00
DAV:   2    -0.413455365208E+03   -0.69733E+00   -0.70437E+00  3888   0.144E+01    0.557E-01
DAV:   3    -0.413475956147E+03   -0.20591E-01   -0.19604E-01  3944   0.348E+00    0.488E-01
DAV:   4    -0.413477436804E+03   -0.14807E-02   -0.26248E-02  4088   0.959E-01    0.399E-01
DAV:   5    -0.413477385805E+03    0.50999E-04   -0.48821E-03  4032   0.535E-01    0.228E-01
DAV:   6    -0.413477792735E+03   -0.40693E-03   -0.17237E-03  3952   0.354E-01    0.149E-01
DAV:   7    -0.413478104582E+03   -0.31185E-03   -0.61213E-04  3920   0.221E-01    0.855E-02
DAV:   8    -0.413478227981E+03   -0.12340E-03   -0.14934E-04  3384   0.135E-01    0.581E-02
DAV:   9    -0.413478345824E+03   -0.11784E-03   -0.65413E-05  2584   0.943E-02    0.224E-02
DAV:  10    -0.413478384443E+03   -0.38619E-04   -0.21503E-05  1776   0.601E-02    0.123E-02
DAV:  11    -0.413478413624E+03   -0.29181E-04   -0.16829E-05  1520   0.493E-02    0.821E-03
DAV:  12    -0.413478444404E+03   -0.30780E-04   -0.27657E-05  1952   0.384E-02    0.591E-03
DAV:  13    -0.413478483307E+03   -0.38903E-04   -0.10674E-05  1472   0.426E-02    0.477E-03
DAV:  14    -0.413478547924E+03   -0.64617E-04   -0.81813E-05  2416   0.341E-02    0.627E-03
DAV:  15    -0.413478559883E+03   -0.11959E-04   -0.59344E-06  1504   0.324E-02
   1 F= -.41347856E+03 E0= -.41347856E+03  d E =-.124009E-63

  FREE ENERGIE OF THE ION-ELECTRON SYSTEM (eV)
  ---------------------------------------------------
  free  energy   TOTEN  =      -413.47855988 eV

  energy  without entropy=     -413.47855988  energy(sigma->0) =     -413.47855988

 dipolmoment           0.000000      0.000000     -0.331106 electrons x Angstroem

 POSITION                                       TOTAL-FORCE (eV/Angst)
 -----------------------------------------------------------------------------------
      0.10373      1.52104      7.87672        -0.031137     -0.017896     -0.006512
      3.86282      5.69730      7.95613         0.025343     -0.024875      0.010182
      1.05297      1.51107     11.68905         0.011794     -0.005657      0.003775
      4.68777      5.72174     11.72310         0.014582      0.030896      0.020365
      1.88534      6.93872     12.15896         0.009012     -0.036765     -0.061209
      6.50663      2.78945     15.75066         0.011033     -0.019845      0.018145
      5.66890      5.52168      8.28610         0.008584     -0.010563      0.010539
      1.86876      1.28268      8.32654         0.004399     -0.000510      0.001070
      6.63183      3.09842      8.33538         0.005161      0.003566     -0.000604
      2.93713      7.21531      8.42921         0.000658      0.003326     -0.000938
      6.48494      0.06993      8.53071        -0.000188      0.000558      0.003508
      2.99069      4.20883      8.66603        -0.004600     -0.000659      0.012905
      4.19868      1.02356      9.67411         0.004420     -0.003771      0.005534
      0.60831      5.07739      9.65715        -0.001202     -0.004262     -0.001872
      5.57750      4.11263     10.57278        -0.025504      0.048487     -0.160609
      1.82116      8.19478     10.63188        -0.075027      0.192575     -0.182864
      5.58550      7.19500     10.75408        -0.099832     -0.207800      0.082766
      2.04262      2.96335     10.75670        -0.195425     -0.100397      0.154882
      6.58010      1.39724     10.86733         0.234652      0.145506      0.094208
      2.87454      5.45135     11.03432         0.209961     -0.054037     -0.180830
      4.54391      1.37629     12.83381         0.155758      0.037603      0.013885
      0.07795      2.97337     12.92676        -0.225014     -0.145506      0.011919
      3.67174      7.11840     12.97000        -0.167073     -0.066654     -0.032381
      0.76796      5.51652     12.98664         0.118366      0.164425     -0.090684
      4.82495      4.23567     13.08357         0.071818      0.094934      0.220866
      1.16508      0.27141     13.24427         0.048113     -0.077381      0.122479
      6.02781      7.70121     14.09045        -0.005258      0.007662     -0.001580
      2.39506      3.57844     14.15434        -0.010793     -0.017249     -0.007106
      3.77424      0.35403     15.15369         0.010893     -0.001329     -0.028095
      0.01372      4.34462     15.21885         0.003682      0.001672     -0.019840
      4.02572      5.41677     15.34880        -0.010991      0.025360      0.000704
      4.70820      2.91549     15.41191         0.001629      0.009386     -0.010934
      0.14879      1.27522     15.50574         0.004011     -0.026065     -0.016066
      0.91828      7.09087     15.46883        -0.024933      0.026084     -0.033632
      2.89814      6.98091     16.34632         0.014273     -0.000575      0.020730
      6.41593      4.43471      9.19650         0.003336      0.005044     -0.008032
      2.68781      0.26832      9.26118        -0.003458     -0.003627      0.005219
      5.77454      0.29289      9.95743        -0.011006     -0.007928     -0.003999
      2.17182      4.38686     10.04069        -0.002563     -0.011582     -0.007155
      4.48717      0.03417     13.75350        -0.012463      0.002768      0.008120
      0.77796      4.14922     13.81080        -0.014771      0.019936      0.011234
      4.02412      4.05670     14.50736         0.010426     -0.025095      0.024393
      0.23996      8.24254     14.58673        -0.003177      0.007550      0.029533
      5.63802      2.74914     11.98880        -0.057489      0.042691     -0.032021
 -----------------------------------------------------------------------------------
    total drift:                                0.033971     -0.062022      0.089145
```

The whole job in r²SCAN+rVV10, with the crystal's run, took 83 minutes on a machine with 16 CPU cores. For each point the relaxation's driver returned the following. Its force is the largest on a free atom, after the crystal's are taken off.

| Point | Energy (eV) | Work added back (eV) | Largest force (eV/Å) | Surface energy (J/m²) | Expected further fall (J/m²) | Electronic cycles |
| --- | --- | --- | --- | --- | --- | --- |
| 1 | −413.4708 | −0.0109 | 0.219 | 0.4310 | 0.0009 | 20 |
| 2 | −413.4786 | −0.0099 | 0.041 | 0.4301 | 0.0001 | 15 |

At the lowest point, γ = (E_slab + W − N e_crystal)/2A = (−413.4786 + (−0.0099) − 44 × (−9.47183))/(2 × 60.94) = 0.02685 eV/Å², or 0.430 J/m². PET-MAD gave 0.446. The largest force on a held atom is 0.29 eV/Å. The relaxation ends here, since a further step is expected to gain under 0.004 J/m².

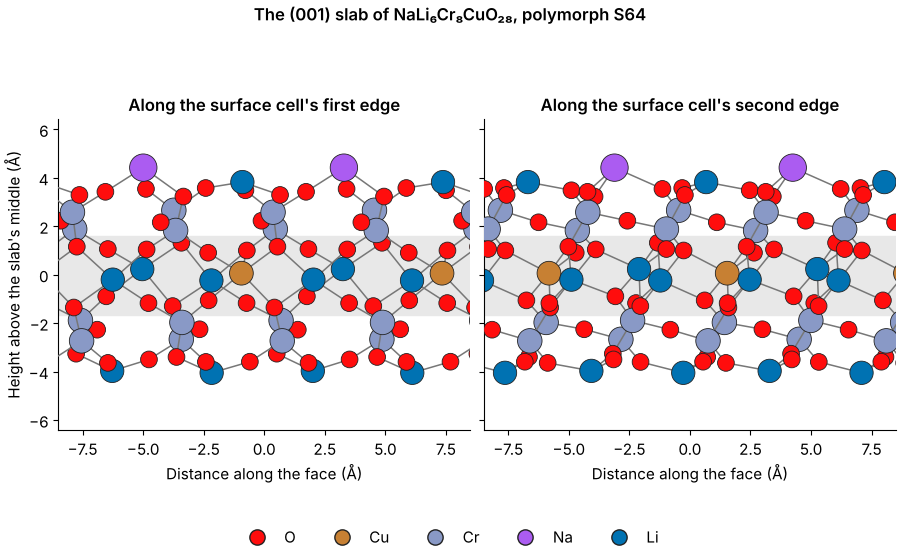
The (001) slab at its lowest point in DFT, seen edge on from two directions, with vacuum above and below. The grey band spans the atoms that were held where the crystal has them.

To test the thickness, the same cut is relaxed in PET-MAD with more repeats and a deeper skin of free atoms, in the cut's own symmetry. It returned:

| Atoms | Thickness (Å) | Energy (eV) | Crystal's energy per atom (eV) | γ (J/m²) |
| --- | --- | --- | --- | --- |
| 44 | 9.03 | −341.4062 | −7.836321 | 0.4458 |
| 88 | 18.27 | −686.2883 | −7.836321 | 0.4348 |
| 132 | 27.51 | −1031.0929 | −7.836321 | 0.4340 |

To test the mesh, the first point is run again on 4×4×1, with the crystal on 4×4×4. The crystal's energy and then the slab's:

```
  FREE ENERGIE OF THE ION-ELECTRON SYSTEM (eV)
  ---------------------------------------------------
  free  energy   TOTEN  =      -416.76090938 eV

  energy  without entropy=     -416.76090938  energy(sigma->0) =     -416.76090938

  FREE ENERGIE OF THE ION-ELECTRON SYSTEM (eV)
  ---------------------------------------------------
  free  energy   TOTEN  =      -413.47104333 eV

  energy  without entropy=     -413.47104333  energy(sigma->0) =     -413.47104333
```

With −0.0096 eV of work added back, they give 0.4312 J/m² against 0.4310, a change of +0.0002.

Once relaxed it has Na and Li outermost on top and Li and O below. The atom that moved most is Li 6, by 0.59 Å. The atoms are numbered in the order of VASP's output. In the table x and y lie in the face and z is the height above the slab's middle, all in Å. The move is from the atom's place in the crystal, and a positive outward move is away from the middle. Neighbours are counted out to the bonds' cutoffs.

| Atom | x | y | z | Move | Outward | Neighbours in the crystal, as cut and relaxed |
| --- | --- | --- | --- | --- | --- | --- |
| Li 1 | 0.104 | 1.521 | −4.049 | 0.467 | −0.467 | 5, 3, 3 |
| Li 2 | 3.863 | 5.697 | −3.970 | 0.508 | −0.507 | 5, 3, 3 |
| Li 3 | 1.053 | 1.511 | −0.237 | held |  | 5, 5, 5 |
| Li 4 | 4.688 | 5.722 | −0.203 | held |  | 5, 5, 5 |
| Li 5 | 1.885 | 6.939 | 0.233 | held |  | 5, 5, 5 |
| Li 6 | 6.507 | 2.789 | 3.825 | 0.591 | −0.587 | 5, 3, 3 |
| O 7 | 5.669 | 5.522 | −3.640 | 0.021 | +0.015 | 3, 2, 2 |
| O 8 | 1.869 | 1.283 | −3.599 | 0.110 | −0.023 | 3, 2, 2 |
| O 9 | 6.632 | 3.098 | −3.590 | 0.157 | +0.005 | 2, 2, 2 |
| O 10 | 2.937 | 7.215 | −3.497 | 0.146 | +0.029 | 2, 2, 2 |
| O 11 | 6.485 | 0.070 | −3.395 | 0.122 | +0.013 | 3, 2, 2 |
| O 12 | 2.991 | 4.209 | −3.260 | 0.113 | +0.034 | 3, 2, 2 |
| O 13 | 4.199 | 1.024 | −2.252 | 0.141 | −0.116 | 2, 2, 2 |
| O 14 | 0.608 | 5.077 | −2.269 | 0.117 | −0.079 | 2, 2, 2 |
| O 15 | 5.577 | 4.113 | −1.353 | held |  | 3, 3, 3 |
| O 16 | 1.821 | 8.195 | −1.294 | held |  | 3, 3, 3 |
| O 17 | 5.585 | 7.195 | −1.172 | held |  | 2, 2, 2 |
| O 18 | 2.043 | 2.963 | −1.169 | held |  | 2, 2, 2 |
| O 19 | 6.580 | 1.397 | −1.058 | held |  | 3, 3, 3 |
| O 20 | 2.875 | 5.451 | −0.891 | held |  | 3, 3, 3 |
| O 21 | 4.544 | 1.376 | 0.908 | held |  | 2, 2, 2 |
| O 22 | 0.078 | 2.973 | 1.001 | held |  | 3, 3, 3 |
| O 23 | 3.672 | 7.118 | 1.044 | held |  | 3, 3, 3 |
| O 24 | 0.768 | 5.517 | 1.061 | held |  | 2, 2, 2 |
| O 25 | 4.825 | 4.236 | 1.158 | held |  | 3, 3, 3 |
| O 26 | 1.165 | 0.271 | 1.318 | held |  | 3, 3, 3 |
| O 27 | 6.028 | 7.701 | 2.165 | 0.107 | −0.058 | 2, 2, 2 |
| O 28 | 2.395 | 3.578 | 2.229 | 0.139 | −0.090 | 2, 2, 2 |
| O 29 | 3.774 | 0.354 | 3.228 | 0.109 | +0.011 | 3, 2, 2 |
| O 30 | 7.372 | 4.345 | 3.293 | 0.118 | +0.023 | 3, 2, 2 |
| O 31 | 4.026 | 5.417 | 3.423 | 0.180 | −0.005 | 2, 2, 2 |
| O 32 | 4.708 | 2.915 | 3.486 | 0.053 | +0.036 | 3, 2, 2 |
| O 33 | 0.149 | 1.275 | 3.580 | 0.139 | +0.052 | 2, 2, 2 |
| O 34 | 0.918 | 7.091 | 3.543 | 0.070 | −0.022 | 3, 2, 2 |
| Na 35 | 2.898 | 6.981 | 4.421 | 0.170 | −0.095 | 5, 3, 3 |
| Cr 36 | 6.416 | 4.435 | −2.729 | 0.064 | −0.021 | 4, 4, 4 |
| Cr 37 | 2.688 | 0.268 | −2.665 | 0.098 | −0.021 | 4, 4, 4 |
| Cr 38 | 5.775 | 0.293 | −1.968 | 0.046 | −0.020 | 4, 4, 4 |
| Cr 39 | 2.172 | 4.387 | −1.885 | 0.027 | −0.007 | 4, 4, 4 |
| Cr 40 | 4.487 | 0.034 | 1.828 | 0.039 | −0.014 | 4, 4, 4 |
| Cr 41 | 0.778 | 4.149 | 1.885 | 0.040 | −0.017 | 4, 4, 4 |
| Cr 42 | 4.024 | 4.057 | 2.582 | 0.038 | −0.015 | 4, 4, 4 |
| Cr 43 | 0.307 | −0.039 | 2.661 | 0.083 | −0.015 | 4, 4, 4 |
| Cu 44 | 5.638 | 2.749 | 0.063 | held |  | 5, 5, 5 |

These are the cut slab's bonds that have an atom within 2 Å of the outermost ones, with the same pairs of atoms after relaxing.

| Bond | Count | Mean and range as cut (Å) | Relaxed (Å) |
| --- | --- | --- | --- |
| Li–O | 9 | 2.020 (1.98 to 2.08) | 1.847 (1.83 to 1.87) |
| Na–O | 3 | 2.262 (2.19 to 2.31) | 2.178 (2.17 to 2.19) |
| Cr–O | 22 | 1.652 (1.59 to 1.77) | 1.649 (1.60 to 1.76) |

The surface stress f is the face's pull on the crystal along it. VASP printed these stresses for the slab's lowest point and then for the crystal, where a negative one is tension. x and y are those of the coordinates above, in which the surface cell's edges are (7.359, 0.000) and (−0.067, 8.282) Å.

```
  Direction    XX          YY          ZZ          XY          YZ          ZX
  in kB       3.75622     0.89816    -2.74637     1.20491     0.14066     0.19483

  Direction    XX          YY          ZZ          XY          YZ          ZX
  in kB      -8.47329    -8.49830    -8.51411     0.09537     0.05749     0.15905
```

With the slab's cell of 1453.6 Å³, and the 563.2 Å³ that its atoms fill in the crystal, f = −0.01 (σ_slab V_slab − σ_crystal V_crystal)/2A in N/m. So f_xx = −0.01 × (3.756 × 1453.6 − (−8.473) × 563.2)/(2 × 60.94) = −0.84 N/m, and likewise f_yy = −0.50 and f_xy = −0.14. Its principal values are −0.89 and −0.45 N/m. A positive value means that the face would shrink, and each is the mean of the slab's two sides.

At point 1, one step from the lowest, the slab's stress was:

```
  Direction    XX          YY          ZZ          XY          YZ          ZX
  in kB       3.72643     1.20195    -2.69404     0.44192     0.63313     0.42860
```

That step changes a principal value by at most 0.08 N/m.

At the starting geometry the slab's stress and the crystal's on the finer mesh were:

```
  Direction    XX          YY          ZZ          XY          YZ          ZX
  in kB       3.79121     1.24815    -2.55968     0.44707     0.63570     0.42905

  Direction    XX          YY          ZZ          XY          YZ          ZX
  in kB      -9.04173    -9.06693    -9.10062     0.08377     0.06780     0.16544
```

There f_xx, f_yy and f_xy are −0.84, −0.54 and −0.05 N/m on the usual mesh, and −0.87, −0.57 and −0.05 on the finer. The largest change of a principal value is 0.03 N/m.

The error bar of this face's principal stresses, in N/m, is 0.078 for the last step and 0.034 for the mesh, which combine as √(0.078² + 0.034²) = 0.085. It leaves out the thickness and the held atoms.

By Tersoff and Hamann's rule, an STM's current follows the density of the states between the Fermi level and the bias, at the tip. The tip is set to follow the density that those states have on average 2.5 Å above the outermost atom, or 8 times their largest near 5 Å if that is more. From VASP's partial densities the program returned:

| States | Window on the slab's zero (eV) | Levels in it | Density followed (e/Å³) | Lowest and highest tip (Å) | Corrugation (Å) |
| --- | --- | --- | --- | --- | --- |
| filled | −2.83 to −2.32 | 9 | 8.99e−06 | −1.28 and 1.57 | at least 2.85 |
| empty | −1.35 to −0.84 | 46 | 5.61e−05 | 1.11 and 2.13 | 1.02 |

The tip is kept between −2.0 and 5 Å. An image that rests on few levels depends on the k-mesh. A crystal with a gap would have to be doped, or be a thin film on a conductor, to be imaged.

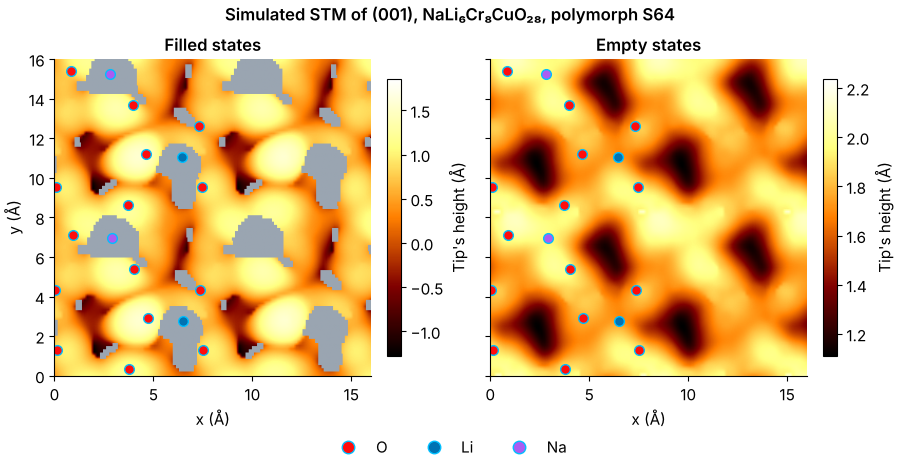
The (001) slab's upper side in a simulated constant-current STM, from its filled and empty states within 0.5 eV of the gap. Heights are from the outermost atom, and the atoms within 1.2 Å of that are marked in the left half. In the grey areas the tip came within 1.5 Å of an atom, or within 0.15 Å of its lowest allowed height, before it reached that current, and gaps of under about 1 Å between such areas are grey too.

### What the slabs give

| Face | DFT (J/m²) | PET-MAD (J/m²) | Ratio | 2γ in DFT (meV/Å²) |
| --- | --- | --- | --- | --- |
| (1 −1 0) | 0.356 | 0.361 | 0.99 | 44.5 |
| (001) | 0.430 | 0.446 | 0.96 | 53.7 |

The errors of (1 −1 0) in J/m² are 0.000 for further relaxation, 0.021 for the thickness and 0.000 for the mesh, which combine as √(0.000² + 0.021² + 0.000²) = 0.021. The errors of (001) in J/m² are 0.000 for further relaxation, 0.012 for the thickness and 0.000 for the mesh, which combine as √(0.000² + 0.012² + 0.000²) = 0.012. The mesh's was found on (001), and is taken for every face. The error bars cover further relaxation, the thickness and the mesh. They don't cover the functional's own error.

The least work that parts the crystal along (1 −1 0) is that of making two faces, 2γ = 0.713 J/m². A real crack takes more.

### Result

Of the 2 faces calculated in r²SCAN+rVV10, the lowest is (1 −1 0) at 0.36 ± 0.02 J/m², with O and Li outermost. Its cut breaks 9 Li–O bonds, 2 Na–O bonds and 1 Cu–O bond in each surface cell. Making two such faces takes 2γ = 0.71 J/m², or 44 meV/Å². Next comes (001) at 0.43 ± 0.01 J/m². PET-MAD gives 0.36 and 0.45 for these. The error bars cover further relaxation, the thickness and the mesh. They don't cover the functional's own error. In PET-MAD the 11 faces run from 0.36 to 0.58 J/m².

By PET-MAD's energies the equilibrium crystal has the most area on (1 −1 0) (21% of its area), (1 1 −1) (18%) and (001) (16%), with a mean of 0.41 J/m².

### Limits

The faces are clean, in vacuum and at 0 K, and have the crystal's own composition. A rearrangement that one shake missed, a reconstruction in a larger cell, another termination or adsorbed molecules could lower them. The two sides of (1 −1 0) differ, so its energy is their mean. The two sides of (001) differ, so its energy is their mean. In PET-MAD an atom moves over 2 Å on (100) and (101), which may be a reaction. DFT didn't check that, and the ranking depends on it.

Further known sources of error: the slab's atoms that were held still.

## Band edges against the vacuum of NaLi₆Cr₈CuO₂₈, polymorph S64

### Set-up

The slabs are cut from polymorph S64, as DFT relaxed it. The slabs are those of the surface energies, with the same indices.

A crystal's levels have no zero of their own, so a slab ties them to the vacuum. A thin slab's own levels are moved by its faces and by confinement, so the crystal's edges are carried into it instead, by the potential at the cores of the atoms in its middle. The ionisation energy runs from the valence top to the vacuum, and the electron affinity from the conduction bottom. Both depend on the face, through its dipole.

### The crystal

In r²SCAN+rVV10 on a 3×3×3 mesh, VASP printed the potential at each atom's core, and the levels at the k-points of the two edges:

```
 average (electrostatic) potential at core
       1 -41.9863       2 -42.0394       3 -42.1153       4 -42.1029       5 -42.0628
       6 -42.1698       7-122.7821       8-122.5528       9-122.5121      10-122.7186
      11-123.1288      12-122.7833      13-122.6052      14-122.5932      15-122.5602
      16-123.1440      17-122.7517      18-122.5698      19-122.6643      20-122.7591
      21-122.6600      22-122.6180      23-122.8172      24-122.7603      25-123.1037
      26-122.5985      27-122.5986      28-122.5923      29-122.7962      30-123.0985
      31-122.8818      32-122.8768      33-122.6685      34-122.7597      35 -50.3628
      36-104.3709      37-104.2880      38-104.3270      39-104.4307      40-104.3923
      41-104.4303      42-104.3864      43-104.3923      44 -62.2505

 k-point     5 :      -0.3333    0.3333    0.0000
  band No.  band energies     occupation 
    156       0.7744      2.00000
    157       1.0305      2.00000
    158       1.5469      2.00000
    159       2.5217      0.00000
    160       2.5913      0.00000
    161       2.6422      0.00000

 k-point    10 :       0.3333    0.3333    0.3333
  band No.  band energies     occupation 
    156       0.7778      2.00000
    157       1.0406      2.00000
    158       1.5308      2.00000
    159       2.5118      0.00000
    160       2.5965      0.00000
    161       2.6727      0.00000
```

The highest filled level is 1.547 eV and the lowest empty one 2.512, on the crystal's own zero. The band structure of this state, which has more k-points and is given with its DFT results, found its top 0.000 eV above the mesh's, so at 1.547 eV, and a gap of 0.967.

### The (1 −1 0) face

The slab has 88 atoms in 2 repeats of the crystal, and as cut is 9.8 Å thick. No thicker one was run in DFT.

This is VASP's electrostatic energy of an electron, averaged over planes, on the slab's own zero. Each pair is a height above the slab's middle in Å and the energy in eV.

```
−11.80 3.324; −11.30 3.324; −10.80 3.324; −10.30 3.324; −9.80 3.325; −9.30 3.325; −8.80 3.326; −8.30 3.327; −7.80 3.327; −7.30 3.326; −6.80 3.319; −6.30 3.269; −5.80 2.940; −5.30 0.687; −4.80 −5.129; −4.30 −6.337; −3.80 −6.258; −3.30 −4.919; −2.80 −3.125; −2.30 −5.277; −1.80 −4.755; −1.30 −5.031; −0.80 −4.800; −0.30 −1.079; 0.20 −1.557; 0.70 −5.760; 1.20 −5.914; 1.70 −5.605; 2.20 −4.177; 2.70 −3.789; 3.20 −5.485; 3.70 −5.157; 4.20 −5.391; 4.70 −3.933; 5.20 1.159; 5.70 3.145; 6.20 3.440; 6.70 3.484; 7.20 3.490; 7.70 3.490; 8.20 3.490; 8.70 3.489; 9.20 3.489; 9.70 3.488; 10.20 3.488; 10.70 3.487; 11.20 3.487; 11.70 3.487
```

The vacuum level, read 1.5 Å from the cell's edge, is 3.324 eV below the slab and 3.487 above it. It changes by 0.001 eV over the next 0.7 Å inward.

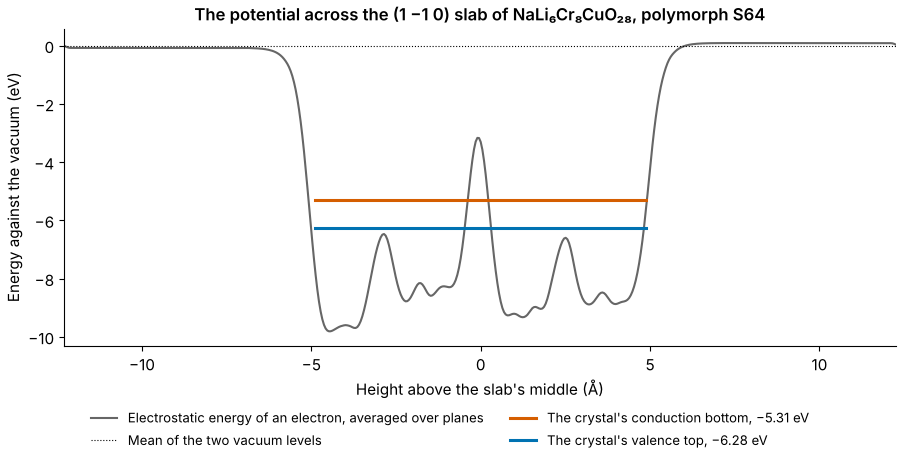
The potential across the (1 −1 0) slab in r²SCAN+rVV10, with the crystal's band edges placed on it.

VASP printed the potential at each atom's core, and the levels at the k-points of the slab's highest filled one and its lowest empty one:

```
 average (electrostatic) potential at core
       1 -47.5512       2 -46.6799       3 -46.7806       4 -46.6258       5 -46.7230
       6 -46.3706       7 -46.5079       8 -46.5388       9 -46.8577      10 -46.8579
      11 -47.3440      12 -47.4098      13-126.7753      14-127.1115      15-126.9791
      16-126.8846      17-126.6620      18-127.3776      19-126.9614      20-127.1886
      21-127.3952      22-126.8815      23-127.6426      24-127.1232      25-127.1536
      26-127.1131      27-126.7554      28-127.1195      29-127.3972      30-127.4740
      31-127.2260      32-127.0514      33-127.1478      34-127.2041      35-126.9876
      36-126.9904      37-127.0848      38-127.0504      39-127.1734      40-126.9609
      41-127.1104      42-127.0079      43-126.9676      44-126.9913      45-127.0018
      46-127.2126      47-127.1321      48-127.2363      49-127.4244      50-126.9674
      51-127.3836      52-127.2143      53-126.7087      54-127.1152      55-127.1901
      56-126.8793      57-127.4678      58-127.4212      59-126.9972      60-126.8357
      61-126.9302      62-126.9061      63-126.6400      64-126.8983      65-126.8297
      66-126.6690      67-126.9506      68-126.8993      69 -55.7148      70 -54.9382
      71-108.4567      72-108.8133      73-108.6224      74-108.6678      75-108.7220
      76-108.9324      77-108.8751      78-108.7336      79-108.8814      80-108.7417
      81-108.7156      82-108.8007      83-108.5393      84-108.6707      85-108.4518
      86-108.7383      87 -66.5745      88 -66.5588

 k-point     1 :       0.0000    0.0000    0.0000
  band No.  band energies     occupation 
    314      -3.3087      2.00000
    315      -3.1162      2.00000
    316      -2.8064      2.00000
    317      -1.8519      0.00000
    318      -1.7965      0.00000
    319      -1.7404      0.00000

 k-point     2 :       0.3333    0.0000    0.0000
  band No.  band energies     occupation 
    314      -3.3052      2.00000
    315      -3.1207      2.00000
    316      -2.8167      2.00000
    317      -1.8535      0.00000
    318      -1.7880      0.00000
    319      -1.7540      0.00000
```

The potential at each atom's core, in eV, is compared with that at the same site of the crystal. The atoms marked as inner give the shift between the two zeros, and the others show how far the face's influence reaches.

| Atom | Height (Å) | In the slab | In the crystal | Shift | Inner |
| --- | --- | --- | --- | --- | --- |
| O 14 | −5.05 | −127.112 | −122.668 | −4.443 |  |
| O 13 | −4.93 | −126.775 | −122.664 | −4.111 |  |
| O 15 | −4.83 | −126.979 | −122.593 | −4.386 |  |
| O 16 | −4.78 | −126.885 | −122.592 | −4.292 |  |
| O 18 | −4.69 | −127.378 | −122.877 | −4.501 |  |
| O 17 | −4.64 | −126.662 | −122.570 | −4.092 |  |
| Li 1 | −4.61 | −47.551 | −42.103 | −5.448 |  |
| O 19 | −4.48 | −126.961 | −122.752 | −4.210 |  |
| O 20 | −4.39 | −127.189 | −122.882 | −4.307 |  |
| Na 69 | −4.26 | −55.715 | −50.363 | −5.352 |  |
| Li 2 | −4.12 | −46.680 | −41.986 | −4.694 |  |
| Cu 87 | −4.06 | −66.575 | −62.251 | −4.324 |  |
| Cr 72 | −3.97 | −108.813 | −104.392 | −4.421 |  |
| Cr 71 | −3.91 | −108.457 | −104.431 | −4.026 |  |
| Cr 73 | −3.82 | −108.622 | −104.327 | −4.295 |  |
| Cr 74 | −3.78 | −108.668 | −104.386 | −4.281 |  |
| O 22 | −3.52 | −126.882 | −122.560 | −4.321 |  |
| O 21 | −3.37 | −127.395 | −123.099 | −4.297 |  |
| O 24 | −3.34 | −127.123 | −122.796 | −4.327 |  |
| O 23 | −3.20 | −127.643 | −123.144 | −4.499 |  |
| O 26 | −2.92 | −127.113 | −122.759 | −4.354 |  |
| O 25 | −2.79 | −127.154 | −122.660 | −4.494 |  |
| O 27 | −2.65 | −126.755 | −122.760 | −3.996 |  |
| O 28 | −2.47 | −127.120 | −122.782 | −4.337 |  |
| O 29 | −2.32 | −127.397 | −123.129 | −4.268 |  |
| O 30 | −2.29 | −127.474 | −123.104 | −4.370 |  |
| O 32 | −2.27 | −127.051 | −122.599 | −4.453 |  |
| O 31 | −2.22 | −127.226 | −122.783 | −4.443 |  |
| Cr 75 | −1.88 | −108.722 | −104.288 | −4.434 | yes |
| Cr 76 | −1.81 | −108.932 | −104.430 | −4.502 | yes |
| Cr 77 | −1.62 | −108.875 | −104.371 | −4.504 | yes |
| Cr 78 | −1.45 | −108.734 | −104.392 | −4.341 | yes |
| O 33 | −1.34 | −127.148 | −122.760 | −4.388 | yes |
| Li 3 | −1.30 | −46.781 | −42.170 | −4.611 | yes |
| Li 4 | −1.24 | −46.626 | −42.115 | −4.511 | yes |
| O 34 | −1.21 | −127.204 | −122.719 | −4.486 | yes |
| Li 5 | −0.81 | −46.723 | −42.039 | −4.684 | yes |
| O 35 | −0.78 | −126.988 | −122.512 | −4.475 | yes |
| O 36 | −0.78 | −126.990 | −122.605 | −4.385 | yes |
| Li 6 | −0.75 | −46.371 | −42.063 | −4.308 | yes |
| O 37 | −0.72 | −127.085 | −122.599 | −4.486 | yes |
| O 38 | −0.63 | −127.050 | −122.553 | −4.498 | yes |
| O 39 | −0.62 | −127.173 | −122.817 | −4.356 | yes |
| O 40 | −0.43 | −126.961 | −122.618 | −4.343 | yes |
| O 41 | 0.43 | −127.110 | −122.664 | −4.446 | yes |
| O 42 | 0.43 | −127.008 | −122.668 | −4.339 | yes |
| O 43 | 0.47 | −126.968 | −122.593 | −4.374 | yes |
| O 44 | 0.51 | −126.991 | −122.592 | −4.399 | yes |
| Li 7 | 0.60 | −46.508 | −42.103 | −4.405 | yes |
| O 45 | 0.66 | −127.002 | −122.570 | −4.432 | yes |
| O 46 | 0.67 | −127.213 | −122.877 | −4.336 | yes |
| Na 70 | 0.80 | −54.938 | −50.363 | −4.575 | yes |
| O 47 | 0.98 | −127.132 | −122.752 | −4.380 | yes |
| O 48 | 1.07 | −127.236 | −122.882 | −4.355 | yes |
| Li 8 | 1.10 | −46.539 | −41.986 | −4.553 | yes |
| Cu 88 | 1.21 | −66.559 | −62.251 | −4.308 | yes |
| Cr 79 | 1.43 | −108.881 | −104.431 | −4.451 | yes |
| Cr 80 | 1.46 | −108.742 | −104.392 | −4.349 | yes |
| Cr 81 | 1.60 | −108.716 | −104.327 | −4.389 | yes |
| Cr 82 | 1.61 | −108.801 | −104.386 | −4.414 | yes |
| O 49 | 1.97 | −127.424 | −123.099 | −4.326 | yes |
| O 50 | 2.07 | −126.967 | −122.560 | −4.407 | yes |
| O 51 | 2.11 | −127.384 | −123.144 | −4.240 | yes |
| O 52 | 2.12 | −127.214 | −122.796 | −4.418 | yes |
| O 54 | 2.59 | −127.115 | −122.759 | −4.356 |  |
| O 53 | 2.62 | −126.709 | −122.660 | −4.049 |  |
| O 55 | 2.70 | −127.190 | −122.760 | −4.430 |  |
| O 57 | 2.91 | −127.468 | −123.129 | −4.339 |  |
| O 58 | 3.01 | −127.421 | −123.104 | −4.317 |  |
| O 59 | 3.09 | −126.997 | −122.783 | −4.214 |  |
| O 56 | 3.13 | −126.879 | −122.782 | −4.097 |  |
| O 60 | 3.22 | −126.836 | −122.599 | −4.237 |  |
| Cr 83 | 3.48 | −108.539 | −104.288 | −4.251 |  |
| Cr 84 | 3.60 | −108.671 | −104.430 | −4.240 |  |
| Cr 85 | 3.76 | −108.452 | −104.371 | −4.081 |  |
| Li 9 | 3.90 | −46.858 | −42.170 | −4.688 |  |
| Cr 86 | 3.95 | −108.738 | −104.392 | −4.346 |  |
| Li 10 | 3.96 | −46.858 | −42.115 | −4.743 |  |
| O 61 | 4.07 | −126.930 | −122.760 | −4.170 |  |
| Li 11 | 4.09 | −47.344 | −42.039 | −5.305 |  |
| O 62 | 4.21 | −126.906 | −122.719 | −4.188 |  |
| Li 12 | 4.47 | −47.410 | −42.063 | −5.347 |  |
| O 64 | 4.50 | −126.898 | −122.605 | −4.293 |  |
| O 63 | 4.55 | −126.640 | −122.512 | −4.128 |  |
| O 65 | 4.64 | −126.830 | −122.599 | −4.231 |  |
| O 67 | 4.70 | −126.951 | −122.817 | −4.133 |  |
| O 66 | 4.74 | −126.669 | −122.553 | −4.116 |  |
| O 68 | 4.98 | −126.899 | −122.618 | −4.281 |  |

The 36 inner atoms' mean shift is −4.422 eV, with a scatter of 0.085 about a slope that, if it went on, would drop 0.14 eV from the middle to a side.

So the crystal's valence top lies at 1.547 + (−4.422) = −2.875 eV on the slab's zero. The ionisation energy is 3.405 − (−2.875) = 6.280 eV, as the mean of 6.20 below and 6.36 above. The electron affinity is that less the gap, 6.280 − 0.967 = 5.314 eV.

At each point of the relaxation the driver returned the mean vacuum level and the held cores' mean potential, in eV.

| Point | Vacuum | Cores | Difference |
| --- | --- | --- | --- |
| 1 | 3.398 | −105.928 | 109.326 |
| 2 | 3.406 | −105.936 | 109.342 |

For both energies the error in eV is 0.085 for the inner cores' scatter, 0.141 for the field inside, 0.016 for the last step of the relaxation and 0.025 for the mesh, which combine as √(0.085² + 0.141² + 0.016² + 0.025²) = 0.167, with the mesh's taken from (001). The slab's highest filled level lies 0.07 eV above the crystal's valence top. Within the atoms' spheres it is 60% Cu d, 18% Cr d and 18% O p, with 15% on the 53% of the atoms that lie within 2.5 Å of the outermost. The slab's lowest empty level lies 0.05 eV above the crystal's conduction bottom. Within the atoms' spheres it is 70% Cr d and 25% O p, with 50% on the 53% of the atoms that lie within 2.5 Å of the outermost.

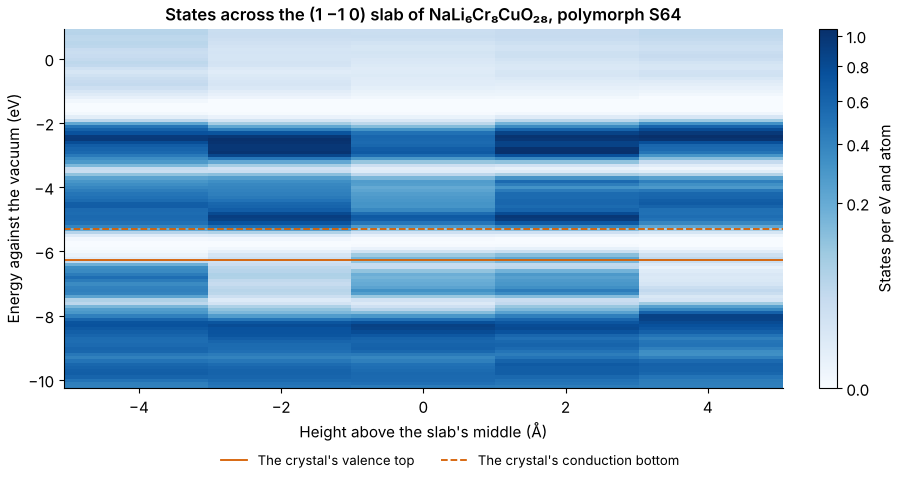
The density of states in slices across the (1 −1 0) slab in r²SCAN+rVV10, counting only what lies within the atoms' spheres, with each atom shared between its two nearest slices. It comes from a 3×3×1 mesh with each level broadened by a Gaussian of 0.1 eV, so edges are blurred and a wide band can show false dips. The colour scale is stretched at its low end, so that faint states show.

These are the states per eV and atom near the edges, by slices of height in Å. Energies are in eV from the crystal's valence top.

| Energy | −5.1 to −3.0 | −3.0 to −1.0 | −1.0 to 1.0 | 1.0 to 3.0 | 3.0 to 5.1 |
| --- | --- | --- | --- | --- | --- |
| −2.33 | 0.591 | 0.717 | 0.693 | 0.583 | 0.493 |
| −2.13 | 0.681 | 0.737 | 0.858 | 0.807 | 0.697 |
| −1.93 | 0.724 | 0.718 | 0.769 | 0.706 | 0.800 |
| −1.73 | 0.419 | 0.271 | 0.295 | 0.425 | 0.879 |
| −1.53 | 0.262 | 0.112 | 0.051 | 0.146 | 0.379 |
| −1.33 | 0.043 | 0.016 | 0.007 | 0.038 | 0.088 |
| −1.13 | 0.235 | 0.024 | 0.096 | 0.131 | 0.009 |
| −0.93 | 0.420 | 0.050 | 0.320 | 0.441 | 0.037 |
| −0.73 | 0.356 | 0.031 | 0.203 | 0.299 | 0.013 |
| −0.53 | 0.531 | 0.060 | 0.163 | 0.247 | 0.008 |
| −0.33 | 0.362 | 0.051 | 0.113 | 0.171 | 0.006 |
| −0.13 | 0.180 | 0.027 | 0.031 | 0.039 | 0.006 |
| 0.07 | 0.005 | 0.024 | 0.159 | 0.222 | 0.040 |
| 0.27 | 0.000 | 0.003 | 0.018 | 0.026 | 0.005 |
| 0.47 | 0.000 | 0.000 | 0.000 | 0.000 | 0.000 |
| 0.67 | 0.000 | 0.000 | 0.000 | 0.000 | 0.000 |
| 0.87 | 0.051 | 0.060 | 0.021 | 0.021 | 0.012 |
| 1.07 | 0.393 | 0.514 | 0.276 | 0.379 | 0.214 |
| 1.27 | 0.558 | 0.879 | 0.655 | 0.931 | 0.505 |
| 1.47 | 0.541 | 0.805 | 0.541 | 0.802 | 0.506 |
| 1.67 | 0.651 | 0.601 | 0.308 | 0.548 | 0.605 |
| 1.87 | 0.548 | 0.499 | 0.296 | 0.578 | 0.641 |
| 2.07 | 0.481 | 0.427 | 0.265 | 0.549 | 0.581 |
| 2.27 | 0.387 | 0.394 | 0.205 | 0.315 | 0.285 |
| 2.47 | 0.302 | 0.339 | 0.268 | 0.558 | 0.423 |
| 2.67 | 0.112 | 0.122 | 0.043 | 0.073 | 0.057 |
| 2.87 | 0.034 | 0.017 | 0.004 | 0.002 | 0.001 |
| 3.07 | 0.282 | 0.209 | 0.101 | 0.111 | 0.034 |
| 3.27 | 0.464 | 0.840 | 0.542 | 0.760 | 0.307 |

### The (001) face

The slab has 44 atoms in 1 repeat of the crystal, and as cut is 9.0 Å thick. No thicker one was run in DFT.

This is VASP's electrostatic energy of an electron, averaged over planes, on the slab's own zero. Each pair is a height above the slab's middle in Å and the energy in eV.

```
−11.43 2.902; −10.93 2.902; −10.43 2.903; −9.93 2.903; −9.43 2.903; −8.93 2.904; −8.43 2.904; −7.93 2.904; −7.43 2.904; −6.93 2.904; −6.43 2.904; −5.93 2.900; −5.43 2.880; −4.93 2.764; −4.43 2.089; −3.93 −1.701; −3.43 −7.032; −2.93 −4.221; −2.43 −6.963; −1.93 −5.569; −1.43 −6.097; −0.93 −4.581; −0.43 −0.135; 0.07 −0.132; 0.57 −1.324; 1.07 −7.062; 1.57 −4.649; 2.07 −7.165; 2.57 −5.436; 3.07 −5.273; 3.57 −5.992; 4.07 0.463; 4.57 1.467; 5.07 1.781; 5.57 1.936; 6.07 1.947; 6.57 1.947; 7.07 1.944; 7.57 1.942; 8.07 1.940; 8.57 1.938; 9.07 1.936; 9.57 1.935; 10.07 1.934; 10.57 1.933; 11.07 1.932; 11.57 1.932
```

The vacuum level, read 1.5 Å from the cell's edge, is 2.903 eV below the slab and 1.933 above it. It changes by 0.001 eV over the next 0.7 Å inward.

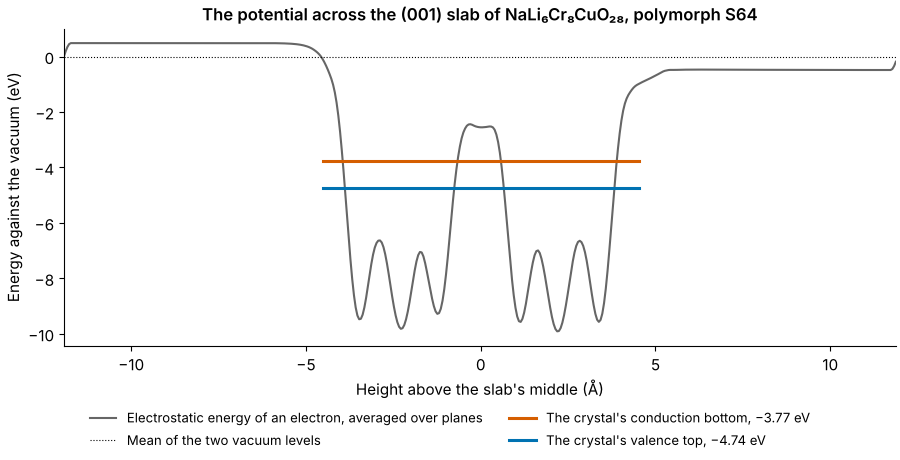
The potential across the (001) slab in r²SCAN+rVV10, with the crystal's band edges placed on it. The step at the cell's edge is the dipole correction.

VASP printed the potential at each atom's core, and the levels at the k-points of the slab's highest filled one and its lowest empty one:

```
 average (electrostatic) potential at core
       1 -46.3280       2 -46.3599       3 -46.0257       4 -46.0380       5 -45.8811
       6 -46.3708       7-126.5787       8-126.5250       9-126.6333      10-126.6195
      11-126.4135      12-126.4305      13-126.9280      14-126.9838      15-126.7331
      16-126.4152      17-126.5005      18-126.5383      19-126.6381      20-126.4315
      21-126.6716      22-126.7450      23-126.4144      24-126.6071      25-126.7428
      26-126.4818      27-127.0105      28-127.0748      29-126.4776      30-126.5072
      31-126.7009      32-126.5862      33-126.6371      34-126.6013      35 -55.6828
      36-108.2768      37-108.3159      38-108.0666      39-108.2420      40-108.1397
      41-108.2555      42-108.3303      43-108.3773      44 -66.1108

 k-point     5 :      -0.3333    0.3333    0.0000
  band No.  band energies     occupation 
    156      -3.1007      2.00000
    157      -2.8280      2.00000
    158      -2.3300      2.00000
    159      -1.3301      0.00000
    160      -1.2650      0.00000
    161      -1.1793      0.00000

 k-point     4 :       0.3333    0.3333    0.0000
  band No.  band energies     occupation 
    156      -3.0993      2.00000
    157      -2.8215      2.00000
    158      -2.3322      2.00000
    159      -1.3355      0.00000
    160      -1.2603      0.00000
    161      -1.1861      0.00000
```

The potential at each atom's core, in eV, is compared with that at the same site of the crystal. The atoms marked as inner give the shift between the two zeros, and the others show how far the face's influence reaches.

| Atom | Height (Å) | In the slab | In the crystal | Shift | Inner |
| --- | --- | --- | --- | --- | --- |
| Li 1 | −4.05 | −46.328 | −42.039 | −4.289 |  |
| Li 2 | −3.97 | −46.360 | −42.063 | −4.297 |  |
| O 7 | −3.64 | −126.579 | −122.668 | −3.910 |  |
| O 8 | −3.60 | −126.525 | −122.664 | −3.861 |  |
| O 9 | −3.59 | −126.633 | −122.759 | −3.874 |  |
| O 10 | −3.50 | −126.620 | −122.760 | −3.860 |  |
| O 11 | −3.40 | −126.413 | −122.605 | −3.808 |  |
| O 12 | −3.26 | −126.430 | −122.599 | −3.832 |  |
| Cr 36 | −2.73 | −108.277 | −104.392 | −3.884 |  |
| Cr 37 | −2.66 | −108.316 | −104.431 | −3.885 |  |
| O 14 | −2.27 | −126.984 | −123.144 | −3.840 |  |
| O 13 | −2.25 | −126.928 | −123.099 | −3.829 |  |
| Cr 38 | −1.97 | −108.067 | −104.288 | −3.779 |  |
| Cr 39 | −1.89 | −108.242 | −104.430 | −3.812 |  |
| O 15 | −1.35 | −126.733 | −122.877 | −3.856 | yes |
| O 16 | −1.29 | −126.415 | −122.570 | −3.845 | yes |
| O 17 | −1.17 | −126.501 | −122.760 | −3.740 | yes |
| O 18 | −1.17 | −126.538 | −122.719 | −3.820 | yes |
| O 19 | −1.06 | −126.638 | −122.783 | −3.855 | yes |
| O 20 | −0.89 | −126.431 | −122.599 | −3.833 | yes |
| Li 3 | −0.24 | −46.026 | −42.115 | −3.910 | yes |
| Li 4 | −0.20 | −46.038 | −42.170 | −3.868 | yes |
| Cu 44 | 0.06 | −66.111 | −62.251 | −3.860 | yes |
| Li 5 | 0.23 | −45.881 | −41.986 | −3.895 | yes |
| O 21 | 0.91 | −126.672 | −122.882 | −3.790 | yes |
| O 22 | 1.00 | −126.745 | −122.796 | −3.949 | yes |
| O 23 | 1.04 | −126.414 | −122.560 | −3.854 | yes |
| O 24 | 1.06 | −126.607 | −122.752 | −3.855 | yes |
| O 25 | 1.16 | −126.743 | −122.817 | −3.926 | yes |
| O 26 | 1.32 | −126.482 | −122.512 | −3.970 | yes |
| Cr 40 | 1.83 | −108.140 | −104.327 | −3.813 |  |
| Cr 41 | 1.88 | −108.255 | −104.386 | −3.869 |  |
| O 27 | 2.16 | −127.010 | −123.104 | −3.907 |  |
| O 28 | 2.23 | −127.075 | −123.129 | −3.946 |  |
| Cr 42 | 2.58 | −108.330 | −104.392 | −3.938 |  |
| Cr 43 | 2.66 | −108.377 | −104.371 | −4.006 |  |
| O 29 | 3.23 | −126.478 | −122.593 | −3.884 |  |
| O 30 | 3.29 | −126.507 | −122.592 | −3.915 |  |
| O 31 | 3.42 | −126.701 | −122.782 | −3.919 |  |
| O 32 | 3.49 | −126.586 | −122.618 | −3.968 |  |
| O 34 | 3.54 | −126.601 | −122.553 | −4.048 |  |
| O 33 | 3.58 | −126.637 | −122.660 | −3.977 |  |
| Li 6 | 3.82 | −46.371 | −42.103 | −4.268 |  |
| Na 35 | 4.42 | −55.683 | −50.363 | −5.320 |  |

The 16 inner atoms' mean shift is −3.864 eV, with a scatter of 0.047 about a slope that, if it went on, would drop 0.14 eV from the middle to a side.

So the crystal's valence top lies at 1.547 + (−3.864) = −2.317 eV on the slab's zero. The ionisation energy is 2.418 − (−2.317) = 4.735 eV, as the mean of 5.22 below and 4.25 above. The electron affinity is that less the gap, 4.735 − 0.967 = 3.768 eV.

To test the mesh, the slab's starting geometry is run on 3×3×1 and on 4×4×1. The cores' potentials and the planar averages, on each in turn:

```
 average (electrostatic) potential at core
       1 -46.2705       2 -46.3024       3 -45.9884       4 -45.9961       5 -45.8457
       6 -46.4320       7-126.5441       8-126.5019       9-126.5977      10-126.6010
      11-126.3741      12-126.4047      13-126.9047      14-126.9489      15-126.6870
      16-126.3775      17-126.4572      18-126.5009      19-126.5929      20-126.3983
      21-126.6226      22-126.7004      23-126.3768      24-126.5663      25-126.6943
      26-126.4587      27-126.9903      28-127.0415      29-126.4476      30-126.4928
      31-126.6854      32-126.5751      33-126.6325      34-126.5979      35 -55.7003
      36-108.2370      37-108.2892      38-108.0243      39-108.2079      40-108.1018
      41-108.2227      42-108.3068      43-108.3656      44 -66.0715

−10.43 2.955; −8.93 2.956; −7.43 2.955; −5.93 2.949; −4.43 2.137; −2.93 −4.221; −1.43 −6.065; 0.07 −0.095; 1.57 −4.569; 3.07 −5.286; 4.57 1.403; 6.07 1.880; 7.57 1.861; 9.07 1.843; 10.57 1.834

 average (electrostatic) potential at core
       1 -46.2832       2 -46.3147       3 -46.0030       4 -46.0108       5 -45.8604
       6 -46.4455       7-126.5572       8-126.5159       9-126.6109      10-126.6150
      11-126.3875      12-126.4184      13-126.9182      14-126.9620      15-126.6995
      16-126.3915      17-126.4706      18-126.5144      19-126.6057      20-126.4118
      21-126.6369      22-126.7143      23-126.3915      24-126.5809      25-126.7079
      26-126.4725      27-127.0042      28-127.0553      29-126.4614      30-126.5064
      31-126.6984      32-126.5882      33-126.6451      34-126.6106      35 -55.7088
      36-108.2503      37-108.3029      38-108.0377      39-108.2213      40-108.1157
      41-108.2369      42-108.3207      43-108.3791      44 -66.0851

−10.43 2.936; −8.93 2.939; −7.43 2.943; −5.93 2.941; −4.43 2.131; −2.93 −4.229; −1.43 −6.074; 0.07 −0.105; 1.57 −4.579; 3.07 −5.296; 4.57 1.395; 6.07 1.885; 7.57 1.884; 9.07 1.880; 10.57 1.877
```

The vacuum level less the inner cores' mean is 2.395 − (−107.646) = 110.041 eV on the first, and 2.406 − (−107.660) = 110.066 on the second.

At each point of the relaxation the driver returned the mean vacuum level and the held cores' mean potential, in eV.

| Point | Vacuum | Cores | Difference |
| --- | --- | --- | --- |
| 1 | 2.395 | −107.646 | 110.041 |
| 2 | 2.418 | −107.686 | 110.104 |

For both energies the error in eV is 0.047 for the inner cores' scatter, 0.138 for the field inside, 0.063 for the last step of the relaxation and 0.025 for the mesh, which combine as √(0.047² + 0.138² + 0.063² + 0.025²) = 0.161. The slab's highest filled level lies 0.01 eV below the crystal's valence top. Within the atoms' spheres it is 59% Cu d, 19% Cr d and 18% O p, with 25% on the 59% of the atoms that lie within 2.5 Å of the outermost. The slab's lowest empty level lies 0.01 eV above the crystal's conduction bottom. Within the atoms' spheres it is 71% Cr d and 24% O p, with 56% on the 59% of the atoms that lie within 2.5 Å of the outermost.

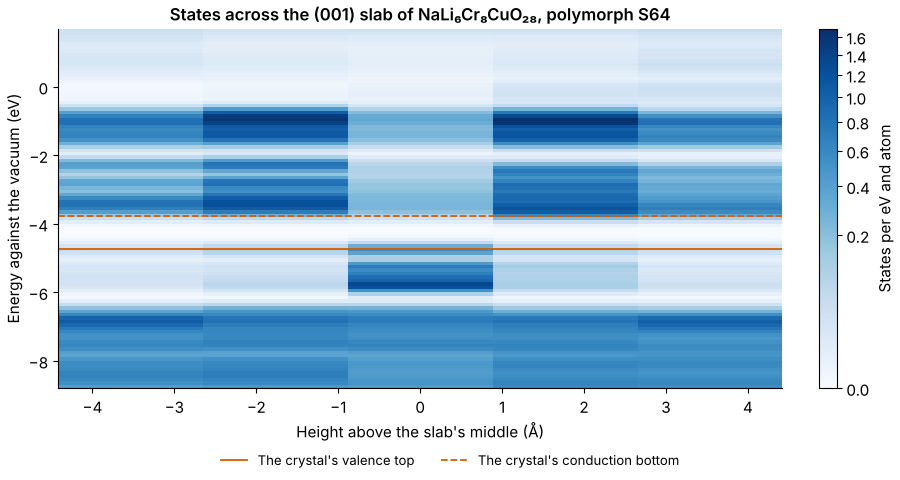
The density of states in slices across the (001) slab in r²SCAN+rVV10, counting only what lies within the atoms' spheres, with each atom shared between its two nearest slices. It comes from a 3×3×1 mesh with each level broadened by a Gaussian of 0.1 eV, so edges are blurred and a wide band can show false dips. The colour scale is stretched at its low end, so that faint states show.

These are the states per eV and atom near the edges, by slices of height in Å. Energies are in eV from the crystal's valence top.

| Energy | −4.4 to −2.7 | −2.7 to −0.9 | −0.9 to 0.9 | 0.9 to 2.7 | 2.7 to 4.4 |
| --- | --- | --- | --- | --- | --- |
| −2.41 | 0.624 | 0.625 | 0.556 | 0.620 | 0.646 |
| −2.21 | 0.919 | 0.706 | 0.628 | 0.706 | 0.935 |
| −2.01 | 0.966 | 0.777 | 0.706 | 0.737 | 0.901 |
| −1.81 | 0.374 | 0.485 | 0.457 | 0.297 | 0.272 |
| −1.61 | 0.048 | 0.076 | 0.074 | 0.041 | 0.032 |
| −1.41 | 0.000 | 0.001 | 0.008 | 0.001 | 0.000 |
| −1.21 | 0.005 | 0.023 | 0.520 | 0.049 | 0.015 |
| −1.01 | 0.026 | 0.078 | 1.339 | 0.122 | 0.038 |
| −0.81 | 0.028 | 0.045 | 0.853 | 0.103 | 0.020 |
| −0.61 | 0.017 | 0.026 | 0.580 | 0.102 | 0.015 |
| −0.41 | 0.012 | 0.020 | 0.446 | 0.088 | 0.012 |
| −0.21 | 0.009 | 0.021 | 0.108 | 0.021 | 0.009 |
| −0.01 | 0.048 | 0.115 | 0.560 | 0.111 | 0.047 |
| 0.19 | 0.005 | 0.013 | 0.062 | 0.012 | 0.005 |
| 0.39 | 0.000 | 0.000 | 0.000 | 0.000 | 0.000 |
| 0.59 | 0.000 | 0.000 | 0.000 | 0.000 | 0.000 |
| 0.79 | 0.005 | 0.010 | 0.005 | 0.040 | 0.020 |
| 0.99 | 0.162 | 0.285 | 0.103 | 0.646 | 0.343 |
| 1.19 | 0.688 | 1.077 | 0.259 | 1.177 | 0.700 |
| 1.39 | 0.785 | 1.212 | 0.237 | 0.880 | 0.487 |
| 1.59 | 0.345 | 0.771 | 0.228 | 0.874 | 0.375 |
| 1.79 | 0.247 | 0.590 | 0.163 | 0.824 | 0.332 |
| 1.99 | 0.349 | 0.774 | 0.137 | 0.640 | 0.265 |
| 2.19 | 0.091 | 0.172 | 0.087 | 0.651 | 0.298 |
| 2.39 | 0.370 | 0.714 | 0.102 | 0.562 | 0.254 |
| 2.59 | 0.227 | 0.438 | 0.037 | 0.053 | 0.022 |
| 2.79 | 0.008 | 0.013 | 0.002 | 0.005 | 0.003 |
| 2.99 | 0.110 | 0.134 | 0.048 | 0.212 | 0.145 |
| 3.19 | 0.522 | 0.800 | 0.199 | 0.963 | 0.577 |
| 3.39 | 0.632 | 1.106 | 0.252 | 1.146 | 0.580 |

### The hybrid's correction

A semilocal functional usually puts a crystal's filled levels too high and its gap too narrow. The effect of the hybrid HSE06 is found on a thin slab of 44 atoms cut on (010) and relaxed in PET-MAD, and on the crystal. Each is run in both functionals at one geometry, cutoff (500 eV) and mesh, so that those errors cancel. The slab gives the move of the valence top against the vacuum, and the crystal the change of the gap.

The thin slab in r²SCAN+rVV10, with its cycles, its levels at the two edges and its planar average:

```
       N       E                     dE             d eps       ncg     rms          rms(c)
DAV:   1    -0.414388470411E+03   -0.41439E+03   -0.72688E+00  1545   0.315E+01    0.107E+01
DAV:   2    -0.413505373309E+03    0.88310E+00   -0.38271E+00  1560   0.319E+01    0.762E+00
DAV:   3    -0.413211964843E+03    0.29341E+00   -0.24551E+00  1485   0.134E+01    0.384E+00
DAV:   4    -0.413150641845E+03    0.61323E-01   -0.97733E-02  1515   0.316E+00    0.257E+00
DAV:   5    -0.413121243256E+03    0.29399E-01   -0.11399E-01  1575   0.243E+00    0.131E+00
DAV:   6    -0.413119678520E+03    0.15647E-02   -0.33465E-02  1575   0.160E+00    0.981E-01
DAV:   7    -0.413114776621E+03    0.49019E-02   -0.33692E-02  1575   0.141E+00    0.412E-01
DAV:   8    -0.413113130901E+03    0.16457E-02   -0.99643E-03  1530   0.707E-01    0.168E-01
DAV:   9    -0.413112892414E+03    0.23849E-03   -0.16247E-03  1590   0.313E-01    0.167E-01
DAV:  10    -0.413112364998E+03    0.52742E-03   -0.11886E-03  1545   0.298E-01    0.593E-02
DAV:  11    -0.413112254657E+03    0.11034E-03   -0.38966E-04  1425   0.154E-01    0.563E-02
DAV:  12    -0.413112113112E+03    0.14154E-03   -0.25586E-04  1245   0.231E-01    0.280E-02
DAV:  13    -0.413111944898E+03    0.16821E-03   -0.64413E-04  1500   0.257E-01    0.274E-02
DAV:  14    -0.413112051953E+03   -0.10706E-03   -0.34439E-04  1395   0.953E-02    0.253E-02
DAV:  15    -0.413112080066E+03   -0.28112E-04   -0.24488E-05   780   0.935E-02    0.189E-02
DAV:  16    -0.413112087095E+03   -0.70295E-05   -0.25822E-04  1320   0.964E-02    0.153E-02
DAV:  17    -0.413112173684E+03   -0.86589E-04   -0.81955E-05  1080   0.807E-02    0.128E-02
DAV:  18    -0.413112266859E+03   -0.93174E-04   -0.57214E-05   840   0.459E-02    0.744E-03
DAV:  19    -0.413112324063E+03   -0.57204E-04   -0.31463E-05   855   0.363E-02    0.104E-02
DAV:  20    -0.413112372657E+03   -0.48594E-04   -0.20757E-05   705   0.360E-02    0.482E-03
DAV:  21    -0.413112427005E+03   -0.54347E-04   -0.99226E-06   735   0.267E-02    0.582E-03
DAV:  22    -0.413112473439E+03   -0.46434E-04   -0.16950E-05   705   0.318E-02    0.377E-03
DAV:  23    -0.413112500431E+03   -0.26992E-04   -0.11119E-05   630   0.287E-02    0.306E-03
DAV:  24    -0.413112557756E+03   -0.57325E-04   -0.69958E-06   555   0.238E-02    0.311E-03
DAV:  25    -0.413112612269E+03   -0.54513E-04   -0.54308E-06   510   0.225E-02    0.219E-03
DAV:  26    -0.413112643549E+03   -0.31280E-04   -0.49251E-06   600   0.187E-02    0.181E-03
DAV:  27    -0.413112656704E+03   -0.13155E-04   -0.36461E-06   510   0.197E-02
   1 F= -.41311266E+03 E0= -.41311266E+03  d E =-.548100E-11

 k-point     2 :       0.5000    0.0000    0.0000
  band No.  band energies     occupation 
    156      -4.4975      2.00000
    157      -4.3983      2.00000
    158      -4.0826      2.00000
    159      -2.9737      0.00000
    160      -2.9376      0.00000
    161      -2.7824      0.00000

−11.45 2.749; −10.95 2.749; −10.45 2.749; −9.95 2.749; −9.45 2.749; −8.95 2.750; −8.45 2.750; −7.95 2.750; −7.45 2.750; −6.95 2.750; −6.45 2.749; −5.95 2.739; −5.45 2.673; −4.95 2.160; −4.45 0.545; −3.95 −0.294; −3.45 −2.746; −2.95 −5.527; −2.45 −4.788; −1.95 −3.337; −1.45 −5.493; −0.95 −6.164; −0.45 −6.882; 0.05 −5.495; 0.55 −6.956; 1.05 −6.607; 1.55 −4.810; 2.05 −3.948; 2.55 −6.296; 3.05 −4.500; 3.55 −2.830; 4.05 0.788; 4.55 0.858; 5.05 2.014; 5.55 2.451; 6.05 2.508; 6.55 2.516; 7.05 2.517; 7.55 2.517; 8.05 2.517; 8.55 2.517; 9.05 2.517; 9.55 2.516; 10.05 2.516; 10.55 2.516; 11.05 2.516; 11.55 2.516
```

The crystal in r²SCAN+rVV10:

```
       N       E                     dE             d eps       ncg     rms          rms(c)
DAV:   1    -0.417990702584E+03   -0.41799E+03   -0.10383E+01  5730   0.314E+01    0.132E+01
DAV:   2    -0.431452367573E+03   -0.13462E+02   -0.41256E+01  5505   0.718E+01    0.724E+01
DAV:   3    -0.418587380226E+03    0.12865E+02   -0.27068E+01  6210   0.310E+01    0.105E+01
DAV:   4    -0.417528020413E+03    0.10594E+01   -0.20367E+00  6315   0.217E+01    0.707E+00
DAV:   5    -0.417211059281E+03    0.31696E+00   -0.45396E-01  6135   0.876E+00    0.556E+00
DAV:   6    -0.417038155507E+03    0.17290E+00   -0.13966E-01  6000   0.556E+00    0.454E+00
DAV:   7    -0.416912934225E+03    0.12522E+00   -0.33222E-02  6195   0.248E+00    0.405E+00
DAV:   8    -0.416795031405E+03    0.11790E+00   -0.46657E-02  6270   0.206E+00    0.339E+00
DAV:   9    -0.416760169000E+03    0.34862E-01   -0.22063E-02  6345   0.818E-01    0.311E+00
DAV:  10    -0.416756383329E+03    0.37857E-02   -0.44453E-03  5505   0.453E-01    0.308E+00
DAV:  11    -0.416641678657E+03    0.11470E+00   -0.63911E-02  6450   0.248E+00    0.211E+00
DAV:  12    -0.416567270206E+03    0.74408E-01   -0.25580E-01  6450   0.390E+00    0.545E-01
DAV:  13    -0.416570211812E+03   -0.29416E-02   -0.36971E-02  6225   0.842E-01    0.448E-01
DAV:  14    -0.416569589338E+03    0.62247E-03   -0.21513E-03  6405   0.377E-01    0.257E-01
DAV:  15    -0.416572503703E+03   -0.29144E-02   -0.59412E-03  6270   0.641E-01    0.497E-01
DAV:  16    -0.416570552314E+03    0.19514E-02   -0.50187E-03  6120   0.475E-01    0.127E-01
DAV:  17    -0.416570476428E+03    0.75885E-04   -0.53894E-04  5925   0.166E-01    0.864E-02
DAV:  18    -0.416570367403E+03    0.10903E-03   -0.15724E-04  3840   0.112E-01    0.552E-02
DAV:  19    -0.416570351095E+03    0.16308E-04   -0.20179E-04  5460   0.745E-02    0.279E-02
DAV:  20    -0.416570341862E+03    0.92329E-05   -0.27431E-05  2280   0.523E-02
   1 F= -.41657034E+03 E0= -.41657034E+03  d E =-.532418E-11

 k-point     4 :       0.5000    0.5000    0.0000
  band No.  band energies     occupation 
    156       0.7824      2.00000
    157       1.0376      2.00000
    158       1.5635      2.00000
    159       2.4846      0.00000
    160       2.5574      0.00000
    161       2.6193      0.00000
```

The thin slab in HSE06, with its cycles, its levels at the two edges and its planar average:

```
       N       E                     dE             d eps       ncg     rms          rms(c)
DAV:   1    -0.407083013318E+03   -0.40708E+03   -0.47753E-02  1590   0.278E+00    0.118E+00
DAV:   2    -0.407058944948E+03    0.24068E-01   -0.66874E-02  1485   0.376E+00    0.494E-01
DAV:   3    -0.407065877398E+03   -0.69324E-02   -0.76563E-03  1560   0.666E-01    0.503E-01
DAV:   4    -0.407062402076E+03    0.34753E-02   -0.59978E-03  1545   0.117E+00    0.457E-02
DAV:   5    -0.407063632061E+03   -0.12300E-02   -0.13954E-03  1575   0.229E-01    0.104E-01
DAV:   6    -0.407063552072E+03    0.79989E-04   -0.81548E-05  1500   0.910E-02    0.874E-02
DAV:   7    -0.407063448368E+03    0.10370E-03   -0.90809E-05  1080   0.135E-01    0.311E-02
DAV:   8    -0.407063468432E+03   -0.20064E-04   -0.12167E-04  1185   0.749E-02    0.271E-02
DAV:   9    -0.407063517263E+03   -0.48831E-04   -0.10285E-04  1050   0.840E-02    0.694E-02
DAV:  10    -0.407063517824E+03   -0.56125E-06   -0.39508E-05  1095   0.355E-02
   1 F= -.40706352E+03 E0= -.40706352E+03  d E =-.365516E-51

 k-point     2 :       0.5000    0.0000    0.0000
  band No.  band energies     occupation 
    156      -5.1573      2.00000
    157      -5.1296      2.00000
    158      -4.5729      2.00000
    159      -2.5780      0.00000
    160      -2.5309      0.00000
    161      -2.4051      0.00000

−11.45 2.746; −10.95 2.746; −10.45 2.746; −9.95 2.746; −9.45 2.747; −8.95 2.747; −8.45 2.747; −7.95 2.746; −7.45 2.746; −6.95 2.746; −6.45 2.744; −5.95 2.733; −5.45 2.666; −4.95 2.149; −4.45 0.532; −3.95 −0.314; −3.45 −2.783; −2.95 −5.580; −2.45 −4.834; −1.95 −3.380; −1.45 −5.552; −0.95 −6.241; −0.45 −6.941; 0.05 −5.545; 0.55 −7.002; 1.05 −6.636; 1.55 −4.786; 2.05 −3.911; 2.55 −6.273; 3.05 −4.502; 3.55 −2.811; 4.05 0.818; 4.55 0.887; 5.05 2.044; 5.55 2.480; 6.05 2.538; 6.55 2.547; 7.05 2.548; 7.55 2.548; 8.05 2.548; 8.55 2.548; 9.05 2.547; 9.55 2.547; 10.05 2.547; 10.55 2.547; 11.05 2.547; 11.55 2.547
```

The crystal in HSE06:

```
       N       E                     dE             d eps       ncg     rms          rms(c)
DAV:   1    -0.410850521028E+03   -0.41085E+03   -0.10621E+01  5415   0.544E+01    0.136E+01
DAV:   2    -0.407711453809E+03    0.31391E+01   -0.71881E+00  5430   0.458E+01    0.548E+00
DAV:   3    -0.408669388629E+03   -0.95793E+00   -0.13040E+00  6405   0.868E+00    0.680E+00
DAV:   4    -0.408405180848E+03    0.26421E+00   -0.12600E-01  5880   0.545E+00    0.515E+00
DAV:   5    -0.408339460199E+03    0.65721E-01   -0.38095E-01  6480   0.822E+00    0.249E+00
DAV:   6    -0.408818757647E+03   -0.47930E+00   -0.77668E-01  6450   0.998E+00    0.577E+00
DAV:   7    -0.408544716824E+03    0.27404E+00   -0.12287E-01  6030   0.404E+00    0.500E+00
DAV:   8    -0.408262260915E+03    0.28246E+00   -0.20022E-01  6360   0.676E+00    0.181E+00
DAV:   9    -0.408345175353E+03   -0.82914E-01   -0.21610E-01  6600   0.409E+00    0.993E-01
DAV:  10    -0.408379882857E+03   -0.34708E-01   -0.35283E-02  6060   0.175E+00    0.127E+00
DAV:  11    -0.408371858188E+03    0.80247E-02   -0.10229E-02  6240   0.886E-01    0.117E+00
DAV:  12    -0.408360687194E+03    0.11171E-01   -0.90475E-03  6390   0.113E+00    0.613E-01
DAV:  13    -0.408361415062E+03   -0.72787E-03   -0.81777E-03  6405   0.120E+00    0.941E-02
DAV:  14    -0.408364153244E+03   -0.27382E-02   -0.18688E-03  6570   0.423E-01    0.195E-01
DAV:  15    -0.408363613124E+03    0.54012E-03   -0.12202E-03  6360   0.531E-01    0.586E-02
DAV:  16    -0.408364386186E+03   -0.77306E-03   -0.12472E-03  6480   0.325E-01    0.230E-01
DAV:  17    -0.408363642210E+03    0.74398E-03   -0.36487E-04  6345   0.300E-01    0.111E-01
DAV:  18    -0.408363865430E+03   -0.22322E-03   -0.13322E-03  6525   0.384E-01    0.115E-01
DAV:  19    -0.408364195149E+03   -0.32972E-03   -0.44105E-04  6105   0.163E-01    0.196E-01
DAV:  20    -0.408364156489E+03    0.38660E-04   -0.71802E-05  5010   0.725E-02    0.220E-01
DAV:  21    -0.408363856517E+03    0.29997E-03   -0.63605E-05  4305   0.101E-01    0.176E-01
DAV:  22    -0.408363592089E+03    0.26443E-03   -0.32959E-04  6015   0.201E-01    0.624E-02
DAV:  23    -0.408363724366E+03   -0.13228E-03   -0.14699E-04  5280   0.966E-02    0.157E-02
DAV:  24    -0.408363775111E+03   -0.50745E-04   -0.82405E-05  3510   0.632E-02    0.293E-02
DAV:  25    -0.408363790879E+03   -0.15768E-04   -0.31477E-05  3300   0.355E-02    0.433E-02
DAV:  26    -0.408363787078E+03    0.38011E-05   -0.87230E-06  3150   0.239E-02
   1 F= -.40836379E+03 E0= -.40836379E+03  d E =-.662369E-86

 k-point     4 :       0.5000    0.5000    0.0000
  band No.  band energies     occupation 
    156       0.0780      2.00000
    157       0.4529      2.00000
    158       1.2713      2.00000
    159       2.8739      0.00000
    160       2.9690      0.00000
    161       3.0556      0.00000
```

| eV | r²SCAN+rVV10 | HSE06 |
| --- | --- | --- |
| Slab (2×1×1): vacuum level | 2.633 | 2.647 |
| Slab: highest filled level | −4.083 | −4.573 |
| Slab: their difference | 6.716 | 7.220 |
| Crystal (2×2×2): highest filled level | 1.563 | 1.271 |
| Crystal: lowest empty level | 2.485 | 2.874 |
| Crystal: gap on that mesh | 0.922 | 1.603 |

HSE06 changes the ionisation energy by 7.220 − 6.716 = +0.504 eV, and the gap by +0.681 eV, to 1.65. The electron affinity therefore changes by −0.177 eV. These changes are applied to every face, which assumes that the thin slab's levels respond as the crystal's do. As a test, the thin slab's own gap goes from 1.109 to 1.995 eV, a change that differs from the crystal's by 0.205 eV. That is taken as the error of the shift, though it tests the gap and not the valence top alone.

### The alignment

| Face | Ionisation energy, r²SCAN+rVV10 (eV) | Electron affinity (eV) | Ionisation energy, shifted by HSE06 (eV) | Electron affinity (eV) |
| --- | --- | --- | --- | --- |
| (1 −1 0) | 6.28 | 5.31 | 6.78 | 5.14 |
| (001) | 4.74 | 3.77 | 5.24 | 3.59 |

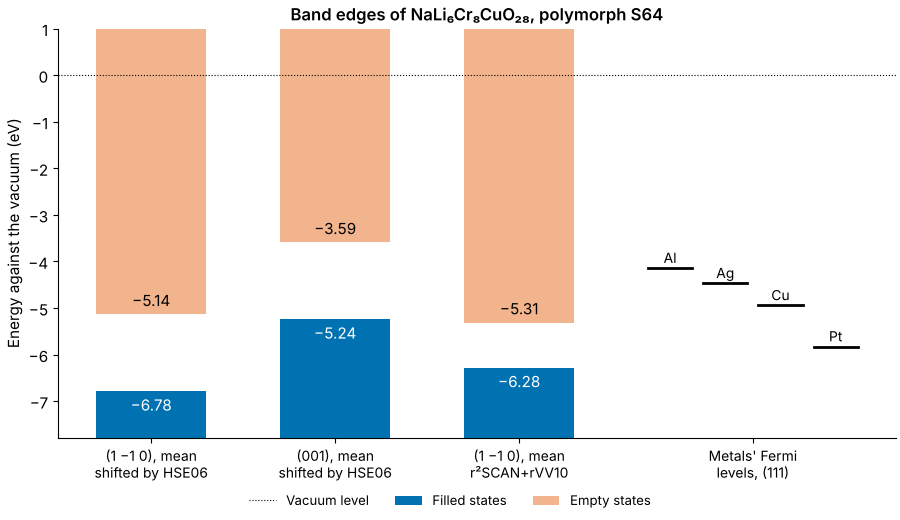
The band edges against the vacuum, face by face, beside the Fermi levels of metals as calculated in r²SCAN+rVV10. A mean is that of a slab's two unlike sides.

In r²SCAN+rVV10 the (1 −1 0) slab has no state as much as 0.15 eV inside the crystal's gap, on its k-mesh.

By the Schottky–Mott rule a metal of work function Φ has a barrier of Φ less the affinity for electrons, and of the ionisation energy less Φ for holes. A negative barrier means that carriers spill in. Real interfaces have states of their own, which draw the barriers toward a common value. The metals' work functions come from (111) slabs, calculated in r²SCAN+rVV10 by the same method. For each, the Fermi level and the planar average were:

```
Al, 9 layers, 20×20×1 mesh

 E-fermi :   4.0038     XC(G=0):  -7.6679     alpha+bet : -9.9940

−14.64 8.146; −13.14 8.146; −11.64 8.032; −10.14 3.371; −8.64 −3.695; −7.14 −11.490; −5.64 3.044; −4.14 −6.661; −2.64 −9.401; −1.14 3.188; 0.36 −9.142; 1.86 −6.858; 3.36 3.047; 4.86 −11.383; 6.36 −4.547; 7.86 2.814; 9.36 −13.411; 10.86 7.278; 12.36 8.130; 13.86 8.147; 15.36 8.145
```

So Al has 8.146 − (4.004) = 4.14 eV.

```
Ag, 9 layers, 20×20×1 mesh

 E-fermi :   3.0705     XC(G=0):  -8.9833     alpha+bet : -6.3007

−15.12 7.538; −13.62 7.537; −12.12 7.489; −10.62 5.384; −9.12 −10.134; −7.62 −4.396; −6.12 2.654; −4.62 −13.264; −3.12 0.235; −1.62 −0.237; −0.12 −13.071; 1.38 2.918; 2.88 −5.026; 4.38 −9.917; 5.88 3.656; 7.38 −9.875; 8.88 −4.741; 10.38 3.585; 11.88 7.450; 13.38 7.536; 14.88 7.538
```

So Ag has 7.538 − (3.070) = 4.47 eV.

```
Cu, 10 layers, 22×22×1 mesh

 E-fermi :   1.7365     XC(G=0):  -9.4817     alpha+bet : -7.3724

−14.81 6.679; −13.31 6.674; −11.81 6.627; −10.31 4.255; −8.81 −5.879; −7.31 −8.695; −5.81 −1.137; −4.31 0.255; −2.81 −7.567; −1.31 −7.301; 0.19 0.661; 1.69 −1.623; 3.19 −9.003; 4.69 −5.147; 6.19 1.355; 7.69 −3.765; 9.19 −9.046; 10.69 5.743; 12.19 6.656; 13.69 6.675; 15.19 6.680
```

So Cu has 6.679 − (1.736) = 4.94 eV.

```
Pt, 9 layers, 20×20×1 mesh

 E-fermi :   4.3449     XC(G=0): -10.1580     alpha+bet : -9.2344

−14.69 10.172; −13.19 10.170; −11.69 10.127; −10.19 6.765; −8.69 −10.223; −7.19 −10.721; −5.69 3.965; −4.19 −12.144; −2.69 −10.215; −1.19 3.995; 0.31 −12.902; 1.81 −9.117; 3.31 3.831; 4.81 −13.684; 6.31 −8.427; 7.81 4.113; 9.31 −14.334; 10.81 9.616; 12.31 10.164; 13.81 10.171; 15.31 10.172
```

So Pt has 10.172 − (4.345) = 5.83 eV.

The barriers are those on (1 −1 0), as the mean of its two sides, in the HSE06-shifted levels, whose ionisation energy is 6.78 eV and affinity 5.14 eV. Another face's differ as its edges do.

| Metal | Φ on (111) (eV) | Barrier for electrons (eV) | Barrier for holes (eV) |
| --- | --- | --- | --- |
| Al | 4.14 | −0.99 | 2.64 |
| Ag | 4.47 | −0.67 | 2.32 |
| Cu | 4.94 | −0.19 | 1.84 |
| Pt | 5.83 | 0.69 | 0.96 |

### Wall times

VASP, r²SCAN+rVV10: the crystal of 44 atoms on a 3×3×3 mesh took 22 minutes on a machine with 16 CPU cores. VASP, HSE06 and r²SCAN+rVV10 together: the crystal of 44 atoms on a 2×2×2 mesh took 63 minutes on a machine with 60 CPU cores. VASP, HSE06 and r²SCAN+rVV10 together: the thin slab of 44 atoms on a 2×1×1 mesh took 31 minutes on half of a machine with 60 CPU cores.

### Result

On (1 −1 0), the lowest of the faces that give band edges in DFT, the ionisation energy is 6.78 ± 0.26 eV and the electron affinity 5.14 ± 0.26 eV in the HSE06-shifted levels, with a gap of 1.65 eV. These are the means of its two unlike sides. The error in eV is 0.085 for the inner cores' scatter, 0.141 for the field inside, 0.016 for the last step of the relaxation, 0.025 for the mesh and 0.205 for the hybrid's shift, which combine as √(0.085² + 0.141² + 0.016² + 0.025² + 0.205²) = 0.265, and leaves out the functional's own. In r²SCAN+rVV10 they are 6.28 and 5.31 eV, which shows how much the functional matters. In the HSE06-shifted levels they are 5.24 and 3.59 eV on (001).

By the Schottky–Mott rule, which ignores the interface's own states, the barrier for electrons from Al is none, and that for holes from Pt is 0.96 eV. Water's redox levels weren't simulated, so nothing is claimed about splitting it.

### Limits

The faces are clean and in vacuum. Water, adsorbates or another termination add dipoles, which would move these levels. Spin–orbit coupling is left out, and would move an edge that lies on a heavy element.

## Adsorption of small molecules on NaLi₆Cr₈CuO₂₈, polymorph S64

### Set-up

The slabs are cut from polymorph S64, as DFT relaxed it. Its indices are those of the surface energies.

The adsorption energy is E = E_both − E_slab − E_molecule, which is negative where the molecule binds. It bears on how the crystal takes to air, and on its use as a sensor or a catalyst.

The face is (1 −1 0), on its best cut. It is the upper side of the (1 −1 0) slab, whose other side differs and isn't searched. It is in a slab of 88 atoms whose surface cell is 10.10 by 11.03 Å at 71.6°, with one molecule in it. The sites are searched in PET-MAD, an open machine-learned potential trained on r²SCAN, with the D3 dispersion correction added. D3 alone treats Cr as Cu. In each try the molecule is turned at random, lowered at a random place until it touches, and relaxed together with 36 of the slab's atoms. Those over 4 Å under the top are held. Water is also started split, as OH and H. A molecule counts as split if its own bonds have changed. After each try the molecule is taken away and the face relaxed again. If that lies over 0.05 eV under the clean face, the molecule has also set off a change of the face, and E_slab is the changed face's energy. A try doesn't count if it gains over 6 eV, if it only swaps an H with the slab, or if the molecule or a piece of it ends over 4.5 Å from the slab.

### The search

PET-MAD returned −684.9246 eV for the clean slab, and the following for the molecules alone.

| Molecule | Energy (eV) | Bonds (Å) |
| --- | --- | --- |
| H₂O | −15.3019 | O–H 0.96, O–H 0.96 |
| CO₂ | −24.7570 | C–O 1.16, C–O 1.16 |
| CO | −16.0395 | O–C 1.13 |
| NH₃ | −20.7768 | N–H 1.01, N–H 1.01, N–H 1.01 |

#### H₂O

The contacts are the shortest distance from each of the molecule's elements to the slab, and name the molecule's atom first. The height is its mean above the face's outermost atom.

| Started | Ended | Energy (eV) | E_slab (eV) | Adsorption energy (eV) | Its bonds (Å) | Closest contacts (Å) | Height (Å) | Face's largest move (Å) | Counts |
| --- | --- | --- | --- | --- | --- | --- | --- | --- | --- |
| whole | whole | −701.0833 | −684.9246 | −0.857 | O–H 0.96, O–H 0.96 | O–Li 1.91, H–O 2.09 | 0.82 | 0.23 | yes |
| split | whole | −700.9818 | −684.9246 | −0.755 | O–H 0.96, O–H 0.97 | O–Li 1.93, H–O 1.98 | 0.93 | 0.98 | yes |
| whole | whole | −700.9814 | −684.9246 | −0.755 | O–H 0.96, O–H 0.97 | O–Li 1.93, H–O 2.01 | 0.88 | 0.95 | yes |
| whole | whole | −700.9805 | −684.9246 | −0.754 | O–H 0.96, O–H 0.97 | O–Li 1.93, H–O 1.98 | 0.90 | 0.97 | yes |
| whole | whole | −700.9653 | −684.9246 | −0.739 | O–H 0.96, O–H 0.96 | O–Li 1.93, H–O 2.23 | 0.87 | 0.64 | yes |
| split | whole | −700.9648 | −684.9246 | −0.738 | O–H 0.96, O–H 0.96 | O–Li 1.93, H–O 2.19 | 0.92 | 0.64 | yes |
| whole | whole | −700.9554 | −684.9246 | −0.729 | O–H 0.96, O–H 0.97 | H–O 1.89, O–Li 1.92 | 1.18 | 0.45 | yes |
| whole | whole | −700.8719 | −684.9246 | −0.645 | O–H 0.96, O–H 0.96 | O–Li 1.97, H–O 2.20 | 0.59 | 0.87 | yes |
| whole | whole | −700.8712 | −684.9246 | −0.645 | O–H 0.96, O–H 0.96 | O–Li 1.97, H–O 2.19 | 0.60 | 0.84 | yes |
| split | whole | −700.8709 | −684.9246 | −0.644 | O–H 0.96, O–H 0.96 | O–Li 1.97, H–O 2.23 | 0.59 | 0.85 | yes |
| whole | whole | −700.8705 | −684.9246 | −0.644 | O–H 0.96, O–H 0.96 | O–Li 1.97, H–O 2.12 | 0.56 | 0.83 | yes |
| split | whole | −700.8703 | −684.9246 | −0.644 | O–H 0.96, O–H 0.96 | O–Li 1.96, H–O 2.23 | 0.62 | 0.95 | yes |
| whole | whole | −700.8519 | −684.9246 | −0.625 | O–H 0.96, O–H 0.96 | O–Li 1.94, H–O 2.21 | 0.69 | 0.48 | yes |
| split | whole | −700.8508 | −684.9246 | −0.624 | O–H 0.96, O–H 0.96 | O–Li 1.95, H–O 2.11 | 0.76 | 0.52 | yes |
| whole | whole | −700.8393 | −684.9246 | −0.613 | O–H 0.96, O–H 0.96 | O–Li 1.95, H–O 2.27 | 0.72 | 0.46 | yes, though still falling |
| whole | whole | −700.8344 | −684.9246 | −0.608 | O–H 0.96, O–H 0.96 | O–Li 1.98, H–O 2.09 | 1.22 | 0.35 | yes |
| whole | whole | −700.8343 | −684.9246 | −0.608 | O–H 0.96, O–H 0.96 | O–Li 1.98, H–O 2.24 | 1.13 | 0.27 | yes |
| whole | whole | −700.4786 | −684.9246 | −0.252 | O–H 0.96, O–H 0.96 | H–O 2.06, O–O 3.00 | 1.89 | 0.07 | yes |
| whole | whole | −700.4058 | −684.9246 | −0.179 | O–H 0.96, O–H 0.96 | H–O 2.21, O–O 3.16 | 2.55 | 0.06 | yes |
| split | split | −700.3658 | −684.9246 | −0.139 | O–H 0.96 | H–O 0.97, O–Cr 1.89 | 0.37 | 0.67 | yes |
| split | split | −700.1679 | −684.9246 | 0.059 | O–H 0.96 | H–O 0.98, O–Cr 1.76 | 0.79 | 0.94 | yes |
| split | split | −699.6390 | −684.9246 | 0.588 | O–H 0.96 | H–O 0.99, O–Cr 1.89 | −0.23 | 0.60 | yes |
| split | split | −699.6137 | −684.9246 | 0.613 | O–H 0.96 | H–O 0.97, O–Cr 1.93 | −0.21 | 0.87 | yes |
| split | split | −697.9061 | −684.9246 | 2.320 | O–H 0.99 | H–O 0.97, O–O 1.45 | 0.15 | 0.61 | yes |
| split | split | −697.8966 | −684.9246 | 2.330 | O–H 0.97 | H–O 0.99, O–O 1.47 | 0.24 | 0.95 | yes |
| split | split | −697.6353 | −684.9246 | 2.591 | O–H 0.97 | H–O 1.04, O–O 1.48 | −0.44 | 0.59 | yes |
| split | split | −696.9097 | −684.9246 | 3.317 | H–H 0.74 | O–O 1.42, H–O 2.56 | 0.71 | 0.59 | yes |
| split | split | −696.1473 | −684.9246 | 4.079 | O–H 0.98 | O–O 1.45, H–Cr 1.57 | 0.34 | 0.95 | yes |

#### CO₂

| Started | Ended | Energy (eV) | E_slab (eV) | Adsorption energy (eV) | Its bonds (Å) | Closest contacts (Å) | Height (Å) | Face's largest move (Å) | Counts |
| --- | --- | --- | --- | --- | --- | --- | --- | --- | --- |
| whole | whole | −710.1902 | −684.9246 | −0.509 | C–O 1.15, C–O 1.17 | O–Li 2.06, C–O 2.96 | 1.89 | 0.18 | yes |
| whole | whole | −710.1808 | −684.9246 | −0.499 | C–O 1.15, C–O 1.17 | O–Li 2.09, C–O 2.81 | 1.85 | 0.13 | yes |
| whole | whole | −710.1661 | −684.9246 | −0.484 | C–O 1.15, C–O 1.16 | O–Li 2.05, C–O 2.81 | 1.72 | 0.38 | yes |
| whole | whole | −710.1460 | −684.9246 | −0.464 | C–O 1.15, C–O 1.16 | O–Li 2.09, C–O 3.01 | 1.96 | 0.16 | yes |
| whole | whole | −710.1320 | −684.9246 | −0.450 | C–O 1.15, C–O 1.16 | O–Li 2.09, C–O 3.05 | 2.01 | 0.15 | yes |
| whole | whole | −710.1159 | −684.9246 | −0.434 | C–O 1.15, C–O 1.17 | O–Li 2.06, C–O 2.94 | 1.88 | 0.89 | yes |
| whole | whole | −710.0953 | −684.9246 | −0.414 | C–O 1.15, C–O 1.17 | O–Li 2.14, C–O 2.96 | 1.64 | 0.14 | yes |
| whole | whole | −710.0715 | −684.9246 | −0.390 | C–O 1.16, C–O 1.17 | O–Li 2.22, C–O 2.78 | 1.50 | 0.14 | yes |
| whole | whole | −710.0667 | −684.9246 | −0.385 | C–O 1.16, C–O 1.16 | O–Li 2.19, C–O 3.02 | 1.69 | 0.20 | yes |
| whole | whole | −710.0408 | −684.9246 | −0.359 | C–O 1.16, C–O 1.17 | O–Li 2.21, C–O 2.78 | 2.22 | 0.15 | yes |
| whole | whole | −710.0155 | −684.9246 | −0.334 | C–O 1.16, C–O 1.17 | O–Li 2.26, C–O 2.77 | 2.11 | 0.13 | yes |
| whole | whole | −709.9989 | −684.9246 | −0.317 | C–O 1.16, C–O 1.16 | O–Li 2.60, C–O 3.05 | 1.72 | 0.14 | yes |
| whole | whole | −709.9961 | −684.9246 | −0.314 | C–O 1.16, C–O 1.16 | O–Li 2.86, C–O 2.92 | 1.87 | 0.11 | yes |
| whole | whole | −709.9013 | −684.9246 | −0.220 | C–O 1.16, C–O 1.16 | C–O 2.94, O–O 3.03 | 2.19 | 0.05 | yes |

#### CO

| Started | Ended | Energy (eV) | E_slab (eV) | Adsorption energy (eV) | Its bonds (Å) | Closest contacts (Å) | Height (Å) | Face's largest move (Å) | Counts |
| --- | --- | --- | --- | --- | --- | --- | --- | --- | --- |
| whole | whole | −701.2747 | −684.9246 | −0.311 | O–C 1.12 | C–Li 2.39, O–O 3.30 | 1.86 | 0.20 | yes |
| whole | whole | −701.1684 | −684.9246 | −0.204 | O–C 1.13 | C–O 3.12, O–O 3.23 | 2.08 | 0.05 | yes |
| whole | whole | −701.1499 | −684.9246 | −0.186 | O–C 1.13 | O–Li 2.47, C–O 3.28 | 1.95 | 0.08 | yes |
| whole | whole | −701.1376 | −684.9246 | −0.173 | O–C 1.13 | C–O 3.27, O–O 3.32 | 1.93 | 0.06 | yes |
| whole | whole | −701.1369 | −684.9246 | −0.173 | O–C 1.13 | C–O 3.11, O–O 3.27 | 2.43 | 0.07 | yes |
| whole | whole | −701.1296 | −684.9246 | −0.166 | O–C 1.13 | C–O 3.21, O–O 3.29 | 2.16 | 0.09 | yes |
| whole | whole | −701.1266 | −684.9246 | −0.163 | O–C 1.13 | C–O 3.17, O–O 3.52 | 1.96 | 0.07 | yes |
| whole | whole | −701.1265 | −684.9246 | −0.162 | O–C 1.13 | C–O 3.15, O–O 3.34 | 2.21 | 0.09 | yes |
| whole | whole | −701.1244 | −684.9246 | −0.160 | O–C 1.13 | C–O 3.04, O–O 3.30 | 2.41 | 0.04 | yes |
| whole | whole | −701.1239 | −684.9246 | −0.160 | O–C 1.13 | C–O 3.31, O–O 3.39 | 2.58 | 0.09 | yes |
| whole | whole | −701.1224 | −684.9246 | −0.158 | O–C 1.13 | C–O 3.11, O–O 3.34 | 2.83 | 0.05 | yes |
| whole | whole | −701.0974 | −684.9246 | −0.133 | O–C 1.13 | C–O 3.01, O–O 3.30 | 2.21 | 0.08 | yes |
| whole | whole | −701.0860 | −684.9246 | −0.122 | O–C 1.13 | O–O 3.10, C–O 3.27 | 2.32 | 0.03 | yes |
| whole | whole | −701.0860 | −684.9246 | −0.122 | O–C 1.13 | C–O 3.06, O–O 3.17 | 2.80 | 0.04 | yes |

#### NH₃

| Started | Ended | Energy (eV) | E_slab (eV) | Adsorption energy (eV) | Its bonds (Å) | Closest contacts (Å) | Height (Å) | Face's largest move (Å) | Counts |
| --- | --- | --- | --- | --- | --- | --- | --- | --- | --- |
| whole | whole | −706.5125 | −684.9246 | −0.811 | N–H 1.01, N–H 1.01, N–H 1.02 | N–Li 2.04, H–O 2.14 | 1.47 | 0.43 | yes |
| whole | whole | −706.4954 | −684.9246 | −0.794 | N–H 1.01, N–H 1.01, N–H 1.01 | N–Li 2.03, H–O 2.52 | 1.23 | 0.65 | yes |
| whole | whole | −706.4306 | −684.9246 | −0.729 | N–H 1.01, N–H 1.01, N–H 1.02 | N–Li 2.04, H–O 2.31 | 1.46 | 1.05 | yes |
| whole | whole | −706.4282 | −684.9246 | −0.727 | N–H 1.01, N–H 1.01, N–H 1.01 | N–Li 2.04, H–O 2.22 | 1.42 | 0.99 | yes |
| whole | whole | −706.3767 | −684.9246 | −0.675 | N–H 1.01, N–H 1.01, N–H 1.01 | N–Li 2.08, H–Li 2.62 | 1.47 | 0.85 | yes |
| whole | whole | −706.3181 | −684.9246 | −0.617 | N–H 1.01, N–H 1.01, N–H 1.01 | N–Li 2.13, H–O 2.24 | 1.03 | 0.75 | yes |
| whole | whole | −706.3175 | −684.9246 | −0.616 | N–H 1.01, N–H 1.01, N–H 1.02 | N–Li 2.12, H–O 2.40 | 1.00 | 0.77 | yes |
| whole | whole | −705.9183 | −684.9246 | −0.217 | N–H 1.01, N–H 1.01, N–H 1.01 | H–O 2.46, N–O 3.18 | 2.42 | 0.05 | yes |
| whole | whole | −705.8895 | −684.9246 | −0.188 | N–H 1.01, N–H 1.01, N–H 1.01 | H–O 2.55, N–O 3.34 | 2.21 | 0.10 | yes |
| whole | whole | −705.8608 | −684.9246 | −0.159 | N–H 1.01, N–H 1.01, N–H 1.01 | H–O 2.45, N–O 3.41 | 2.34 | 0.09 | yes |
| whole | whole | −705.8569 | −684.9246 | −0.155 | N–H 1.01, N–H 1.01, N–H 1.01 | H–O 2.64, N–O 3.45 | 3.17 | 0.07 | yes |
| whole | whole | −705.8561 | −684.9246 | −0.155 | N–H 1.01, N–H 1.01, N–H 1.01 | H–O 2.69, N–O 3.06 | 1.49 | 0.11 | yes |
| whole | whole | −705.8410 | −684.9246 | −0.140 | N–H 1.01, N–H 1.01, N–H 1.01 | H–O 2.91, N–O 3.76 | 2.32 | 0.14 | yes |
| whole | whole | −705.8194 | −684.9246 | −0.118 | N–H 1.01, N–H 1.01, N–H 1.01 | H–O 2.55, N–O 3.30 | 2.59 | 0.08 | yes |

For the most strongly bound try, H₂O, E = −701.0833 − (−684.9246) − (−15.3019) = −0.857 eV. The whole search took 12 minutes on a machine with 60 CPU cores.

### The check in DFT

These lowest tries are run as they are in r²SCAN+rVV10, with a dipole correction, a 600 eV cutoff and a 2×2×1 mesh. Forces remain, since DFT relaxes nothing here and the held atoms never moved. For the clean slab VASP printed:

```
       N       E                     dE             d eps       ncg     rms          rms(c)
DAV:   1    -0.831769820972E+03   -0.83177E+03   -0.14049E+01  5792   0.374E+01    0.167E+01
DAV:   2    -0.851362206269E+03   -0.19592E+02   -0.35642E+01  5320   0.803E+01    0.790E+01
DAV:   3    -0.833390559123E+03    0.17972E+02   -0.16958E+01  5764   0.437E+01    0.200E+01
DAV:   4    -0.831439776558E+03    0.19508E+01   -0.38540E+00  5736   0.200E+01    0.112E+01
DAV:   5    -0.830554683118E+03    0.88509E+00   -0.81020E-01  5800   0.110E+01    0.901E+00
DAV:   6    -0.829989387077E+03    0.56530E+00   -0.59841E-01  5384   0.987E+00    0.696E+00
DAV:   7    -0.829530305280E+03    0.45908E+00   -0.29060E-01  5552   0.551E+00    0.517E+00
DAV:   8    -0.829339745592E+03    0.19056E+00   -0.30967E-01  5680   0.359E+00    0.438E+00
DAV:   9    -0.829121420080E+03    0.21833E+00   -0.10327E-01  5360   0.282E+00    0.332E+00
DAV:  10    -0.828909034554E+03    0.21239E+00   -0.44599E-01  5808   0.518E+00    0.200E+00
DAV:  11    -0.828940737910E+03   -0.31703E-01   -0.30677E-01  5944   0.216E+00    0.229E+00
DAV:  12    -0.828953173149E+03   -0.12435E-01   -0.19526E-01  5032   0.265E+00    0.138E+00
DAV:  13    -0.828945069586E+03    0.81036E-02   -0.37428E-02  5840   0.165E+00    0.111E+00
DAV:  14    -0.828934019959E+03    0.11050E-01   -0.68573E-02  5784   0.198E+00    0.699E-01
DAV:  15    -0.828934517845E+03   -0.49789E-03   -0.23129E-02  5664   0.749E-01    0.641E-01
DAV:  16    -0.828932776053E+03    0.17418E-02   -0.26408E-03  4944   0.394E-01    0.513E-01
DAV:  17    -0.828930879598E+03    0.18965E-02   -0.10078E-03  3392   0.318E-01    0.352E-01
DAV:  18    -0.828929687395E+03    0.11922E-02   -0.47751E-03  4624   0.392E-01    0.125E-01
DAV:  19    -0.828929753325E+03   -0.65930E-04   -0.14639E-03  4120   0.222E-01    0.545E-02
DAV:  20    -0.828929811605E+03   -0.58279E-04   -0.96423E-05  2296   0.931E-02
   1 F= -.82892981E+03 E0= -.82892981E+03  d E =-.514761E-31

  FREE ENERGIE OF THE ION-ELECTRON SYSTEM (eV)
  ---------------------------------------------------
  free  energy   TOTEN  =      -828.92981160 eV

  energy  without entropy=     -828.92981160  energy(sigma->0) =     -828.92981160

 dipolmoment           0.000000      0.000000      0.073378 electrons x Angstroem
```

With H₂O:

```
       N       E                     dE             d eps       ncg     rms          rms(c)
DAV:   1    -0.845397765099E+03   -0.84540E+03   -0.82194E-01  6120   0.136E+01    0.856E+00
DAV:   2    -0.848625081219E+03   -0.32273E+01   -0.90809E+00  6048   0.312E+01    0.221E+01
DAV:   3    -0.845804384130E+03    0.28207E+01   -0.19231E+00  5132   0.203E+01    0.916E+00
DAV:   4    -0.845137353375E+03    0.66703E+00   -0.63621E-01  5192   0.992E+00    0.566E+00
DAV:   5    -0.844888576059E+03    0.24878E+00   -0.96123E-01  5872   0.613E+00    0.197E+00
DAV:   6    -0.844879292822E+03    0.92832E-02   -0.18870E-01  6016   0.271E+00    0.115E+00
DAV:   7    -0.844867185500E+03    0.12107E-01   -0.24957E-02  6016   0.124E+00    0.749E-01
DAV:   8    -0.844863287362E+03    0.38981E-02   -0.10444E-02  6024   0.730E-01    0.551E-01
DAV:   9    -0.844862718072E+03    0.56929E-03   -0.34838E-03  5240   0.440E-01    0.431E-01
DAV:  10    -0.844862033123E+03    0.68495E-03   -0.11617E-03  4720   0.440E-01    0.361E-01
DAV:  11    -0.844860681042E+03    0.13521E-02   -0.82152E-04  3496   0.301E-01    0.207E-01
DAV:  12    -0.844860343244E+03    0.33780E-03   -0.19583E-03  4856   0.243E-01    0.113E-01
DAV:  13    -0.844860474858E+03   -0.13161E-03   -0.93258E-04  4336   0.192E-01    0.787E-02
DAV:  14    -0.844860507645E+03   -0.32787E-04   -0.82660E-05  2056   0.106E-01
   1 F= -.84486051E+03 E0= -.84486051E+03  d E =-.999150E-11

  FREE ENERGIE OF THE ION-ELECTRON SYSTEM (eV)
  ---------------------------------------------------
  free  energy   TOTEN  =      -844.86050764 eV

  energy  without entropy=     -844.86050764  energy(sigma->0) =     -844.86050764

 dipolmoment           0.000000      0.000000      0.031402 electrons x Angstroem

 POSITION                                       TOTAL-FORCE (eV/Angst)
 -----------------------------------------------------------------------------------
      6.13800      9.31073     18.34277         0.034073      0.046679      0.020913
      4.64753      8.97605     18.24680        -0.054760      0.055265      0.001832
      2.12461      3.94885      8.06714         0.036788     -0.001279     -0.021278
      6.56810      0.64603      8.54722         0.000835      0.043885     -0.024357
     10.18121     10.09353     11.36430        -0.037012     -0.083560      0.105714
      8.43396      4.90767     11.42570         0.031878     -0.130978      0.085104
      4.52724      6.84079     11.85907         0.007505     -0.032329     -0.088092
      2.80485      1.49463     11.91625        -0.040260     -0.048223     -0.049239
      5.43292      9.37049     13.26885         0.012246      0.047942      0.059515
      9.95733      6.18701     13.73130         0.017926     -0.045993     -0.001006
     10.04670      5.09671     16.44781        -0.036146     -0.072210     -0.052103
     11.90197     10.24849     16.57014        -0.052845      0.080585     -0.045972
      4.09378      2.44306     16.64944         0.036573      0.013213      0.032456
      6.09570      7.10723     17.23246        -0.010720     -0.042696     -0.055970
      2.06718      0.01477      7.74668         0.059806      0.026361      0.017833
      3.82210      4.99657      7.63174         0.064927     -0.031767     -0.041601
     12.24580      7.75504      7.83845        -0.000948     -0.022544      0.021885
     10.61801      2.83764      7.89488         0.052545     -0.061737     -0.120359
      4.68933      0.39327      8.03533        -0.082035     -0.032588     -0.003770
      6.43999      5.52497      7.99717         0.049111     -0.045235     -0.068879
      8.19379      1.79453      8.20140         0.073436     -0.016649     -0.022430
      9.76544      6.87662      8.27650         0.018502     -0.021214     -0.026063
      6.81828      8.75530      9.28684         0.051795     -0.074497      0.151592
     10.54716      9.31661      9.13777         0.002720      0.004695      0.047785
      5.13975      3.57782      9.46198        -0.011043     -0.008373      0.007969
      8.81737      4.11725      9.34283         0.007155     -0.022138      0.002668
      1.84327      4.43923      9.87571         0.005195     -0.058879     -0.003447
      4.65167      6.32427      9.76479        -0.002213     -0.061792     -0.013687
      3.02630      0.95115     10.02625        -0.011619     -0.058149     -0.031896
      3.50922      9.54666     10.20124        -0.004129     -0.059708     -0.048546
      9.88936      1.80392     10.34914        -0.001991     -0.008255     -0.031657
     11.53146      7.09739     10.37630        -0.003188     -0.031328     -0.071499
      7.75693      6.48498     10.46448         0.014828     -0.046100     -0.079233
      6.22438      1.26011     10.40408         0.030168     -0.068604     -0.023482
      8.68241      8.80208     11.33047        -0.082225      0.041984     -0.028755
      6.97521      3.55545     11.46214        -0.202208     -0.102783      0.020473
     10.35381      5.17067     11.88728         0.029793     -0.055273     -0.226023
      6.19153      8.09248     11.88830        -0.180920      0.119900      0.023256
      4.55690      2.61892     11.95193         0.011430     -0.017440     -0.108946
      2.88087      5.54839     12.03934         0.047114     -0.040481      0.013320
      8.53365      0.09173     12.05241        -0.185652     -0.079345     -0.003004
      1.08314      0.36080     12.23530        -0.066962     -0.180504      0.005500
      5.45213      5.61363     13.10217        -0.049704      0.164637     -0.015684
      3.62555      0.13807     13.10328         0.005684     -0.125406     -0.210886
      1.90375      2.80766     13.13947         0.029754     -0.040447     -0.006799
      3.75387      8.15416     13.17592         0.101240     -0.009249     -0.238630
      8.09191      5.70433     13.32776         0.018427      0.105241      0.050032
      6.26932      0.41930     13.33734         0.045011     -0.093282     -0.059405
     11.25379      7.63504     13.32856        -0.047485     -0.018657     -0.070615
      9.36527      2.43109     13.47926         0.022786     -0.024939     -0.003846
      6.62531      3.77107     14.63699        -0.113619      0.184158     -0.250144
     10.60922      4.53216     14.60197        -0.013217      0.212565      0.107281
      8.39040      9.21023     15.03454        -0.019912     -0.206472      0.126637
     12.29589      9.56596     14.77307         0.000725      0.048440      0.032241
      5.27557     10.00580     15.18713         0.017442      0.011237      0.020071
      4.63530      1.48314     15.09818        -0.018559      0.097338      0.085970
      6.54021      6.39619     15.38161        -0.019252      0.132662      0.093448
      3.53498      4.22464     15.79827        -0.008259      0.048002      0.011300
      2.79654      6.90054     15.35925         0.033776     -0.089185      0.083713
      0.89441      2.09386     15.59212         0.071679     -0.206859      0.270551
      7.78279      1.50273     15.64973         0.020399     -0.005426      0.068926
      9.69807      6.89165     15.70521         0.013134      0.028351      0.021083
      8.43871      3.91239     16.66011         0.144980      0.102798      0.057078
     10.32442      9.15216     16.96654        -0.022353     -0.028156      0.033909
      0.17403      0.03654     17.22043         0.013701     -0.040346      0.105273
      6.04412      2.90367     17.14678        -0.185403     -0.002994      0.108855
      8.01756      7.95339     17.42493        -0.037873      0.010653      0.082517
      2.69838      0.95750     17.23025         0.039815     -0.021485      0.065867
     11.81474      5.37759     17.32373         0.046139      0.008406      0.094852
      4.26057      6.11513     17.48399         0.002085      0.008108      0.099365
      5.52088      8.57171     18.31003         0.014656     -0.052660      0.004559
      4.36231      8.43963      8.42929        -0.001058     -0.018783     -0.028628
      3.82782      4.03563     13.47223        -0.052819      0.021311      0.410889
      6.79219     10.46425      8.75810        -0.034540      0.079891     -0.001369
      5.01175      5.14971      8.70407        -0.021633      0.205149      0.104305
     11.00495      7.79097      8.84281         0.026117     -0.015441      0.052764
      9.37217      2.63923      8.88917        -0.106306      0.089344      0.141023
      7.38258      8.04460     10.79274         0.153157      0.015011      0.118329
      5.73831      2.73641     10.85953         0.300090      0.120764      0.223307
     11.70665      5.50108     11.05215        -0.147412      0.483559      0.146972
      9.93129      0.29050     11.21715         0.288054      0.306989     -0.340188
      6.69621      5.43931     14.10997        -0.017476     -0.272404     -0.053648
      4.85303      0.22350     14.13755         0.132104      0.063777     -0.142003
     10.74535      2.98647     14.13922        -0.114076      0.031172     -0.303767
     12.55632      8.08286     14.14125         0.019732      0.078935     -0.054007
      7.23969      3.01060     16.09303         0.144092     -0.284497      0.071346
      9.13300      8.28285     16.33031        -0.013830      0.018024     -0.179734
      1.40939      0.59562     16.33014        -0.075275      0.074651     -0.206233
      3.08596      5.61795     16.52242        -0.038548     -0.028477     -0.168409
      8.22254      5.83826      8.61375        -0.112837      0.011302      0.011942
      8.15268      0.90209     13.81518        -0.062809      0.004830      0.103068
 -----------------------------------------------------------------------------------
    total drift:                               -0.043712      0.017251      0.233277
```

For H₂O alone:

```
  FREE ENERGIE OF THE ION-ELECTRON SYSTEM (eV)
  ---------------------------------------------------
  free  energy   TOTEN  =       -15.06444121 eV

  energy  without entropy=      -15.06444121  energy(sigma->0) =      -15.06444121
```

So E = −844.8605 − (−828.9298) − (−15.0644) = −0.866 eV, against PET-MAD's −0.857. The largest force on the molecule's atoms is 0.08 eV/Å.

With NH₃:

```
       N       E                     dE             d eps       ncg     rms          rms(c)
DAV:   1    -0.855477940262E+03   -0.85548E+03   -0.12878E+01  5872   0.408E+01    0.406E+01
DAV:   2    -0.973473648329E+03   -0.11800E+03   -0.17128E+02  5624   0.166E+02    0.236E+02
DAV:   3    -0.918120814952E+03    0.55353E+02   -0.84523E+01  6224   0.500E+01    0.140E+02
DAV:   4    -0.948258331786E+03   -0.30138E+02   -0.12869E+01  5264   0.574E+01    0.150E+02
DAV:   5    -0.879274694992E+03    0.68984E+02   -0.41798E+01  5936   0.533E+01    0.594E+01
DAV:   6    -0.863187767350E+03    0.16087E+02   -0.24641E+01  6056   0.370E+01    0.309E+01
DAV:   7    -0.856243272885E+03    0.69445E+01   -0.80445E+00  6032   0.237E+01    0.176E+01
DAV:   8    -0.853437524801E+03    0.28057E+01   -0.27593E+00  6120   0.145E+01    0.119E+01
DAV:   9    -0.851475425336E+03    0.19621E+01   -0.16096E+00  6192   0.144E+01    0.874E+00
DAV:  10    -0.850711891744E+03    0.76353E+00   -0.18819E+00  6120   0.102E+01    0.678E+00
DAV:  11    -0.850670547446E+03    0.41344E-01   -0.12103E+00  6000   0.689E+00    0.590E+00
DAV:  12    -0.850421753891E+03    0.24879E+00   -0.31712E-01  5848   0.419E+00    0.481E+00
DAV:  13    -0.850182705452E+03    0.23905E+00   -0.25377E-01  6040   0.477E+00    0.329E+00
DAV:  14    -0.850080627416E+03    0.10208E+00   -0.22526E-01  6144   0.369E+00    0.225E+00
DAV:  15    -0.850090706598E+03   -0.10079E-01   -0.12901E-01  6088   0.263E+00    0.219E+00
DAV:  16    -0.850056087074E+03    0.34620E-01   -0.63485E-02  6120   0.227E+00    0.150E+00
DAV:  17    -0.850045026817E+03    0.11060E-01   -0.36529E-02  6216   0.135E+00    0.132E+00
DAV:  18    -0.850036700235E+03    0.83266E-02   -0.12597E-02  5944   0.102E+00    0.108E+00
DAV:  19    -0.850033851941E+03    0.28483E-02   -0.59768E-03  5392   0.568E-01    0.108E+00
DAV:  20    -0.850024688802E+03    0.91631E-02   -0.25314E-03  4256   0.695E-01    0.888E-01
DAV:  21    -0.850019017423E+03    0.56714E-02   -0.52538E-03  5688   0.500E-01    0.831E-01
DAV:  22    -0.850014693817E+03    0.43236E-02   -0.18955E-03  4288   0.446E-01    0.749E-01
DAV:  23    -0.850011460294E+03    0.32335E-02   -0.23673E-03  5048   0.308E-01    0.672E-01
DAV:  24    -0.850009383782E+03    0.20765E-02   -0.91280E-04  4008   0.219E-01    0.622E-01
DAV:  25    -0.850006536129E+03    0.28477E-02   -0.11394E-04  2288   0.265E-01    0.585E-01
DAV:  26    -0.850000890025E+03    0.56461E-02   -0.61112E-04  3240   0.625E-01    0.456E-01
DAV:  27    -0.849998085258E+03    0.28048E-02   -0.36357E-03  4112   0.487E-01    0.396E-01
DAV:  28    -0.849994650378E+03    0.34349E-02   -0.72883E-04  3200   0.601E-01    0.318E-01
DAV:  29    -0.849991995144E+03    0.26552E-02   -0.41412E-03  4160   0.634E-01    0.242E-01
DAV:  30    -0.849991470895E+03    0.52425E-03   -0.96702E-03  5352   0.485E-01    0.154E-01
DAV:  31    -0.849991666899E+03   -0.19600E-03   -0.29208E-03  5264   0.278E-01    0.130E-01
DAV:  32    -0.849991612676E+03    0.54224E-04   -0.56786E-05  2432   0.747E-02
   1 F= -.84999161E+03 E0= -.84999161E+03  d E =-.642118E-14

  FREE ENERGIE OF THE ION-ELECTRON SYSTEM (eV)
  ---------------------------------------------------
  free  energy   TOTEN  =      -849.99161268 eV

  energy  without entropy=     -849.99161268  energy(sigma->0) =     -849.99161268

 dipolmoment           0.000000      0.000000     -0.210689 electrons x Angstroem

 POSITION                                       TOTAL-FORCE (eV/Angst)
 -----------------------------------------------------------------------------------
      6.50399      4.52634     18.44825        -0.013338     -0.075088     -0.006830
      7.64808      5.45333     19.15339        -0.003826      0.002291      0.047681
      6.07321      5.62812     19.56824         0.054832     -0.021626      0.024717
      2.12461      3.94885      8.06714         0.041028      0.002601     -0.015709
      6.56810      0.64603      8.54722        -0.001617      0.042177     -0.020865
     10.18121     10.09353     11.36430        -0.039123     -0.085432      0.112345
      8.43396      4.90767     11.42570         0.039358     -0.132130      0.058794
      4.52724      6.84079     11.85907         0.009757     -0.028436     -0.092598
      2.80485      1.49463     11.91625        -0.039982     -0.045517     -0.044546
      5.43292      9.37049     13.26885         0.020346      0.060651      0.140857
      9.95776      6.18103     13.72785         0.022389     -0.031333      0.010125
     10.04033      5.06845     16.40295        -0.048140     -0.062667     -0.008299
     11.91322     10.18926     16.61158        -0.019807      0.072308     -0.040370
      4.08088      2.43792     16.64034         0.018879      0.027150      0.046704
      6.28569      6.77576     17.28644        -0.013257     -0.045564      0.060710
      6.70270      5.46281     18.79004        -0.023799      0.087380     -0.065404
      2.06718      0.01477      7.74668         0.059389      0.024563      0.018481
      3.82210      4.99657      7.63174         0.069045     -0.029510     -0.036652
     12.24580      7.75504      7.83845         0.002088     -0.026453      0.022729
     10.61801      2.83764      7.89488         0.052045     -0.059820     -0.119266
      4.68933      0.39327      8.03533        -0.077274     -0.030702     -0.001836
      6.43999      5.52497      7.99717         0.035748     -0.044850     -0.063188
      8.19379      1.79453      8.20140         0.073154     -0.012538     -0.021232
      9.76544      6.87662      8.27650         0.018905     -0.018453     -0.025754
      6.81828      8.75530      9.28684         0.050057     -0.077816      0.151411
     10.54716      9.31661      9.13777         0.002424     -0.007062      0.045991
      5.13975      3.57782      9.46198        -0.019840      0.022472     -0.015972
      8.81737      4.11725      9.34283         0.000860     -0.017420      0.002897
      1.84327      4.43923      9.87571         0.012399     -0.058787     -0.013138
      4.65167      6.32427      9.76479         0.002799     -0.075494     -0.027286
      3.02630      0.95115     10.02625        -0.005843     -0.062239     -0.042890
      3.50922      9.54666     10.20124         0.001212     -0.073994     -0.062034
      9.88936      1.80392     10.34914        -0.008430      0.015966     -0.061634
     11.53146      7.09739     10.37630        -0.005570     -0.025289     -0.084071
      7.75693      6.48498     10.46448         0.011117     -0.057916     -0.084184
      6.22438      1.26011     10.40408         0.024406     -0.061848     -0.028169
      8.68241      8.80208     11.33047        -0.099730      0.032595     -0.043837
      6.97521      3.55545     11.46214        -0.205150     -0.090463      0.013201
     10.35381      5.17067     11.88728         0.035369     -0.041427     -0.242044
      6.19153      8.09248     11.88830        -0.163773      0.115373     -0.006287
      4.55690      2.61892     11.95193         0.025394     -0.007844     -0.126124
      2.88087      5.54839     12.03934         0.043301     -0.033014      0.008197
      8.53365      0.09173     12.05241        -0.168631     -0.096615     -0.014990
      1.08314      0.36080     12.23530        -0.073878     -0.190150      0.001778
      5.45213      5.61363     13.10217        -0.060769      0.087508     -0.033604
      3.62555      0.13807     13.10328        -0.021714     -0.079276     -0.266343
      1.90375      2.80766     13.13947         0.033584     -0.031437     -0.059796
      3.75387      8.15416     13.17592         0.038484     -0.028948     -0.213016
      8.09191      5.70433     13.32776         0.058593      0.072413     -0.015179
      6.26932      0.41930     13.33734         0.098833     -0.080829     -0.111925
     11.23887      7.65543     13.32156        -0.075940     -0.042689     -0.105256
      9.35736      2.42910     13.46759         0.023962     -0.035629     -0.013034
      6.64558      3.72575     14.60241        -0.111038      0.146135     -0.228854
     10.59868      4.52571     14.59799         0.019201      0.211727      0.102941
      8.39500      9.19966     15.01119        -0.016529     -0.160823      0.082467
     12.29631      9.56369     14.78152         0.004028      0.051723      0.031676
      5.32833      9.98762     15.22803        -0.000725     -0.019957      0.019463
      4.64551      1.48061     15.10213        -0.028041      0.078251      0.051626
      6.54392      6.32389     15.39515        -0.024171      0.103527      0.071887
      3.56976      4.26628     15.84038         0.006953      0.029165      0.020441
      2.74831      6.88821     15.34311         0.017640     -0.045314      0.048380
      0.88274      2.06797     15.56289         0.013002     -0.058788      0.162640
      7.78237      1.46823     15.65862         0.023765     -0.021554      0.066353
      9.60335      6.86876     15.75281         0.039061      0.006574      0.019771
      8.43790      3.87926     16.65183         0.166170      0.095654      0.047148
     10.27687      9.12731     16.99025        -0.075944     -0.035042      0.058955
      0.18451      0.06431     17.22847         0.045775     -0.064085      0.113555
      6.04332      2.89959     17.13899        -0.177032      0.005450      0.106965
      7.89562      8.02113     17.40517         0.020263      0.057124      0.097558
      2.69613      1.04924     17.23319         0.025605     -0.048286      0.102004
     11.77609      5.37021     17.32013         0.020053      0.015282      0.117276
      4.18468      6.21985     17.51667         0.003487     -0.005011      0.070405
      4.36231      8.43963      8.42929        -0.001830     -0.015970     -0.022707
      3.82782      4.03563     13.47223        -0.087028      0.028426      0.464812
      6.79219     10.46425      8.75810        -0.037919      0.085864      0.013338
      5.01175      5.14971      8.70407        -0.013529      0.201927      0.128502
     11.00495      7.79097      8.84281         0.019460     -0.012091      0.063858
      9.37217      2.63923      8.88917        -0.103746      0.075858      0.159777
      7.38258      8.04460     10.79274         0.146567      0.024391      0.131576
      5.73831      2.73641     10.85953         0.294249      0.103107      0.235467
     11.70665      5.50108     11.05215        -0.153074      0.472500      0.155617
      9.93129      0.29050     11.21715         0.278737      0.322027     -0.321792
      6.69966      5.40442     14.09904        -0.017572     -0.216355     -0.020048
      4.85353      0.22313     14.13542         0.127329      0.065091     -0.099438
     10.73878      2.97689     14.13370        -0.118751     -0.032057     -0.244545
     12.54820      8.08574     14.13356         0.012288      0.090794     -0.044433
      7.24294      2.97829     16.07331         0.086965     -0.212023      0.090141
      9.06665      8.28545     16.34670         0.017648      0.008275     -0.169487
      1.42970      0.59237     16.35088        -0.069666      0.067293     -0.167809
      3.05393      5.64914     16.54118         0.048963     -0.039650     -0.149039
      8.22254      5.83826      8.61375        -0.110259      0.010563      0.017525
      8.16381      0.87893     13.82765        -0.080677     -0.008865      0.082773
 -----------------------------------------------------------------------------------
    total drift:                               -0.007151      0.044175     -0.352577
```

For NH₃ alone:

```
  FREE ENERGIE OF THE ION-ELECTRON SYSTEM (eV)
  ---------------------------------------------------
  free  energy   TOTEN  =       -20.19720939 eV

  energy  without entropy=      -20.19720939  energy(sigma->0) =      -20.19720939
```

So E = −849.9916 − (−828.9298) − (−20.1972) = −0.865 eV, against PET-MAD's −0.811. The largest force on the molecule's atoms is 0.11 eV/Å.

With CO₂:

```
       N       E                     dE             d eps       ncg     rms          rms(c)
DAV:   1    -0.955851092535E+03   -0.95585E+03   -0.54780E+01  5208   0.103E+02    0.102E+02
DAV:   2    -0.125580891035E+04   -0.29996E+03   -0.10763E+03  5880   0.336E+02    0.689E+02
DAV:   3    -0.125144156589E+04    0.43673E+01   -0.55858E+02  6456   0.806E+01    0.480E+02
DAV:   4    -0.139326260469E+04   -0.14182E+03   -0.23408E+02  6120   0.116E+02    0.398E+02
DAV:   5    -0.117578948060E+04    0.21747E+03   -0.86387E+02  5528   0.265E+02    0.331E+02
DAV:   6    -0.106992013165E+04    0.10587E+03   -0.57429E+02  6040   0.229E+02    0.200E+02
DAV:   7    -0.926577490798E+03    0.14334E+03   -0.20921E+02  6008   0.985E+01    0.828E+01
DAV:   8    -0.903764846108E+03    0.22813E+02   -0.67954E+01  6032   0.627E+01    0.633E+01
DAV:   9    -0.880376988634E+03    0.23388E+02   -0.19141E+01  6304   0.361E+01    0.430E+01
DAV:  10    -0.869077797034E+03    0.11299E+02   -0.11664E+01  6208   0.269E+01    0.303E+01
DAV:  11    -0.866219368106E+03    0.28584E+01   -0.36035E+00  6288   0.113E+01    0.259E+01
DAV:  12    -0.864307796422E+03    0.19116E+01   -0.91669E-01  6296   0.692E+00    0.230E+01
DAV:  13    -0.861322819912E+03    0.29850E+01   -0.10552E+00  6160   0.108E+01    0.183E+01
DAV:  14    -0.857498046904E+03    0.38248E+01   -0.34997E+00  6048   0.225E+01    0.124E+01
DAV:  15    -0.857380665503E+03    0.11738E+00   -0.38101E+00  6152   0.933E+00    0.119E+01
DAV:  16    -0.857325884962E+03    0.54781E-01   -0.49463E-01  5888   0.364E+00    0.108E+01
DAV:  17    -0.856207166154E+03    0.11187E+01   -0.58392E-01  5168   0.104E+01    0.984E+00
DAV:  18    -0.855935427136E+03    0.27174E+00   -0.48252E-01  6152   0.374E+00    0.962E+00
DAV:  19    -0.855241375315E+03    0.69405E+00   -0.30116E-01  5864   0.729E+00    0.846E+00
DAV:  20    -0.855022378122E+03    0.21900E+00   -0.51067E-01  6264   0.420E+00    0.810E+00
DAV:  21    -0.854833128431E+03    0.18925E+00   -0.23980E-01  6184   0.402E+00    0.682E+00
DAV:  22    -0.854668184408E+03    0.16494E+00   -0.12256E-01  6184   0.340E+00    0.642E+00
DAV:  23    -0.854605657109E+03    0.62527E-01   -0.13991E-01  6336   0.277E+00    0.648E+00
DAV:  24    -0.854569193744E+03    0.36463E-01   -0.98857E-02  6120   0.235E+00    0.568E+00
DAV:  25    -0.854556779626E+03    0.12414E-01   -0.33791E-02  6160   0.132E+00    0.549E+00
DAV:  26    -0.854537114061E+03    0.19666E-01   -0.10093E-02  6112   0.120E+00    0.515E+00
DAV:  27    -0.854523926800E+03    0.13187E-01   -0.18828E-02  6128   0.155E+00    0.454E+00
DAV:  28    -0.854521327091E+03    0.25997E-02   -0.25634E-02  6048   0.970E-01    0.444E+00
DAV:  29    -0.854518402318E+03    0.29248E-02   -0.76167E-03  5552   0.936E-01    0.425E+00
DAV:  30    -0.854516051193E+03    0.23511E-02   -0.44179E-03  5576   0.167E+00    0.368E+00
DAV:  31    -0.854518643938E+03   -0.25927E-02   -0.22126E-02  5952   0.117E+00    0.326E+00
DAV:  32    -0.854521072456E+03   -0.24285E-02   -0.13628E-02  5768   0.705E-01    0.311E+00
DAV:  33    -0.854522211822E+03   -0.11394E-02   -0.41240E-03  5136   0.462E-01    0.298E+00
DAV:  34    -0.854522691278E+03   -0.47946E-03   -0.19213E-03  5128   0.271E-01    0.290E+00
DAV:  35    -0.854523168906E+03   -0.47763E-03   -0.53767E-04  3440   0.528E-01    0.264E+00
DAV:  36    -0.854527343868E+03   -0.41750E-02   -0.59467E-03  4576   0.126E+00    0.183E+00
DAV:  37    -0.854532104138E+03   -0.47603E-02   -0.14284E-02  5848   0.629E-01    0.155E+00
DAV:  38    -0.854531306963E+03    0.79718E-03   -0.37119E-03  5248   0.312E-01    0.154E+00
DAV:  39    -0.854528981422E+03    0.23255E-02   -0.53830E-05  2208   0.191E-01    0.156E+00
DAV:  40    -0.854525835480E+03    0.31459E-02   -0.16550E-04  2392   0.260E-01    0.157E+00
DAV:  41    -0.854522709853E+03    0.31256E-02   -0.99858E-04  3136   0.265E-01    0.152E+00
DAV:  42    -0.854519400155E+03    0.33097E-02   -0.63632E-04  2784   0.301E-01    0.138E+00
DAV:  43    -0.854517889485E+03    0.15107E-02   -0.20760E-03  4704   0.198E-01    0.126E+00
DAV:  44    -0.854516195198E+03    0.16943E-02   -0.10460E-04  2160   0.178E-01    0.125E+00
DAV:  45    -0.854514222768E+03    0.19724E-02   -0.66724E-05  1752   0.222E-01    0.117E+00
DAV:  46    -0.854511757665E+03    0.24651E-02   -0.54718E-04  2440   0.268E-01    0.111E+00
DAV:  47    -0.854491278185E+03    0.20479E-01   -0.16541E-02  5720   0.389E+00    0.233E-01
DAV:  48    -0.854495792207E+03   -0.45140E-02   -0.46569E-02  6000   0.538E-01    0.271E-01
DAV:  49    -0.854496008385E+03   -0.21618E-03   -0.31562E-03  5256   0.267E-01    0.253E-01
DAV:  50    -0.854495899397E+03    0.10899E-03   -0.11851E-04  2736   0.999E-02    0.215E-01
DAV:  51    -0.854495785329E+03    0.11407E-03   -0.20356E-04  2744   0.241E-01    0.185E-01
DAV:  52    -0.854495689695E+03    0.95634E-04   -0.68577E-04  3504   0.161E-01    0.116E-01
DAV:  53    -0.854495733373E+03   -0.43678E-04   -0.44674E-04  3136   0.112E-01
   1 F= -.85449573E+03 E0= -.85449573E+03  d E =-.649145E-15

  FREE ENERGIE OF THE ION-ELECTRON SYSTEM (eV)
  ---------------------------------------------------
  free  energy   TOTEN  =      -854.49573337 eV

  energy  without entropy=     -854.49573337  energy(sigma->0) =     -854.49573337

 dipolmoment           0.000000      0.000000     -0.028135 electrons x Angstroem

 POSITION                                       TOTAL-FORCE (eV/Angst)
 -----------------------------------------------------------------------------------
      2.12461      3.94885      8.06714         0.037785     -0.001963     -0.019653
      6.56810      0.64603      8.54722        -0.001694      0.040221     -0.024803
     10.18121     10.09353     11.36430        -0.039994     -0.088163      0.099886
      8.43396      4.90767     11.42570         0.038025     -0.132728      0.074458
      4.52724      6.84079     11.85907         0.005886     -0.032836     -0.098726
      2.80485      1.49463     11.91625        -0.036271     -0.044796     -0.061429
      5.43292      9.37049     13.26885         0.014339      0.045795      0.103252
      9.96201      6.16657     13.75384         0.004992     -0.041563     -0.014797
     10.06903      5.07044     16.47837        -0.020497     -0.083529     -0.028868
     11.88811     10.23944     16.58221        -0.013927      0.064478     -0.050339
      4.08807      2.42809     16.66655         0.058649      0.004309      0.046048
      6.03833      7.25771     17.09467         0.013915     -0.100595     -0.018032
      5.78464      9.35787     19.33149        -0.047235      0.008206     -0.020534
      2.06718      0.01477      7.74668         0.057793      0.025528      0.019316
      3.82210      4.99657      7.63174         0.062929     -0.032302     -0.040704
     12.24580      7.75504      7.83845         0.001101     -0.022594      0.021888
     10.61801      2.83764      7.89488         0.050959     -0.063310     -0.118392
      4.68933      0.39327      8.03533        -0.080851     -0.033738     -0.001894
      6.43999      5.52497      7.99717         0.048702     -0.044157     -0.069470
      8.19379      1.79453      8.20140         0.073315     -0.018196     -0.021943
      9.76544      6.87662      8.27650         0.020385     -0.018915     -0.025528
      6.81828      8.75530      9.28684         0.049230     -0.076406      0.151129
     10.54716      9.31661      9.13777         0.000840      0.005187      0.047894
      5.13975      3.57782      9.46198        -0.012589     -0.013432      0.013426
      8.81737      4.11725      9.34283         0.007557     -0.026845      0.005983
      1.84327      4.43923      9.87571         0.005110     -0.061988     -0.010194
      4.65167      6.32427      9.76479        -0.004886     -0.060479     -0.010295
      3.02630      0.95115     10.02625        -0.011381     -0.058228     -0.032462
      3.50922      9.54666     10.20124        -0.006324     -0.059130     -0.049428
      9.88936      1.80392     10.34914        -0.003199     -0.013888     -0.032956
     11.53146      7.09739     10.37630        -0.004431     -0.024955     -0.071987
      7.75693      6.48498     10.46448         0.013987     -0.048645     -0.076294
      6.22438      1.26011     10.40408         0.029913     -0.070802     -0.024696
      8.68241      8.80208     11.33047        -0.082757      0.042598     -0.035230
      6.97521      3.55545     11.46214        -0.204312     -0.104250      0.019435
     10.35381      5.17067     11.88728         0.031932     -0.059819     -0.201127
      6.19153      8.09248     11.88830        -0.186756      0.119603      0.025528
      4.55690      2.61892     11.95193         0.007005     -0.017174     -0.100275
      2.88087      5.54839     12.03934         0.058735     -0.038791      0.017543
      8.53365      0.09173     12.05241        -0.193671     -0.081769      0.007882
      1.08314      0.36080     12.23530        -0.056980     -0.190621      0.027380
      5.45213      5.61363     13.10217        -0.051136      0.124734     -0.057599
      3.62555      0.13807     13.10328        -0.021164     -0.109200     -0.183682
      1.90375      2.80766     13.13947         0.065853     -0.009963     -0.096389
      3.75387      8.15416     13.17592         0.020289     -0.012786     -0.228921
      8.09191      5.70433     13.32776         0.046262      0.104492      0.028415
      6.26932      0.41930     13.33734         0.048706     -0.051087     -0.081562
     11.24455      7.63042     13.33370        -0.043283     -0.015108     -0.078477
      9.36000      2.43362     13.46489         0.068485     -0.006428      0.006016
      6.62823      3.79452     14.66575        -0.117582      0.194295     -0.251184
     10.60800      4.50760     14.63138         0.000080      0.248156      0.117719
      8.41341      9.17254     14.99310        -0.010980     -0.235622      0.136011
     12.28829      9.56220     14.77471         0.011925      0.023245      0.036540
      5.30010      9.91107     15.24663        -0.004914     -0.014325      0.034135
      4.63972      1.44523     15.12625        -0.026199      0.111812      0.089106
      6.53725      6.44336     15.35548        -0.028431      0.149510      0.150048
      3.55243      4.23183     15.81031        -0.006383      0.051303      0.023893
      2.78326      6.89224     15.35005         0.038657     -0.103216      0.089615
      0.90435      2.03137     15.55005         0.064671     -0.201436      0.263429
      7.78257      1.50075     15.63961         0.004188      0.033182      0.115622
      9.64968      6.86334     15.77222         0.019438      0.017312      0.016044
      8.45460      3.89039     16.68453         0.149362      0.113655      0.075049
     10.28632      9.14470     16.98078        -0.089244     -0.044570      0.043921
      0.15975      0.05381     17.22717         0.012054     -0.030803      0.098559
      6.05390      2.88749     17.15740        -0.198355     -0.002385      0.144400
      7.91907      8.02021     17.40220        -0.026051      0.006848      0.124532
      2.68318      0.95611     17.24632         0.055587     -0.001123      0.098604
     11.85167      5.39160     17.35150         0.064545      0.003339      0.096300
      4.30079      6.16121     17.44821         0.024835      0.015658      0.106868
      6.11351     10.15044     20.10037         0.072726      0.105998      0.107809
      5.42588      8.54305     18.58001        -0.001909     -0.093189     -0.075553
      4.36231      8.43963      8.42929        -0.000462     -0.022622     -0.030116
      3.82782      4.03563     13.47223        -0.064464      0.028002      0.412583
      6.79219     10.46425      8.75810        -0.029874      0.087143      0.007046
      5.01175      5.14971      8.70407        -0.022472      0.216911      0.107318
     11.00495      7.79097      8.84281         0.017460     -0.021887      0.057581
      9.37217      2.63923      8.88917        -0.110182      0.094104      0.146239
      7.38258      8.04460     10.79274         0.154621      0.014073      0.112926
      5.73831      2.73641     10.85953         0.296370      0.128982      0.209607
     11.70665      5.50108     11.05215        -0.163597      0.483933      0.157140
      9.93129      0.29050     11.21715         0.283761      0.328811     -0.357046
      6.69587      5.45179     14.11118        -0.018988     -0.280005     -0.093200
      4.85528      0.20883     14.13651         0.158366      0.073175     -0.165150
     10.74376      2.96853     14.13872        -0.160081      0.026131     -0.308832
     12.55181      8.08247     14.13770         0.018160      0.097914     -0.053230
      7.24871      3.00674     16.10574         0.123937     -0.315847      0.043679
      9.09235      8.28028     16.34214         0.024781      0.067565     -0.247993
      1.41245      0.55153     16.34336        -0.082810      0.092743     -0.225369
      3.10744      5.63144     16.52446        -0.065991     -0.026251     -0.211862
      8.22254      5.83826      8.61375        -0.110168      0.009448      0.011966
      8.15016      0.91264     13.81205        -0.075728     -0.043939      0.056453
 -----------------------------------------------------------------------------------
    total drift:                                0.029751      0.084380     -0.197982
```

For CO₂ alone:

```
  FREE ENERGIE OF THE ION-ELECTRON SYSTEM (eV)
  ---------------------------------------------------
  free  energy   TOTEN  =       -25.19075556 eV

  energy  without entropy=      -25.19075556  energy(sigma->0) =      -25.19075556
```

So E = −854.4957 − (−828.9298) − (−25.1908) = −0.375 eV, against PET-MAD's −0.509. The largest force on the molecule's atoms is 0.17 eV/Å.

With H₂O, split:

```
       N       E                     dE             d eps       ncg     rms          rms(c)
DAV:   1    -0.850191375542E+03   -0.85019E+03   -0.54714E+01  5835   0.180E+01    0.355E+01
DAV:   2    -0.905832189730E+03   -0.55641E+02   -0.64106E+02  5655   0.146E+02    0.124E+02
DAV:   3    -0.889036110079E+03    0.16796E+02   -0.12186E+02  6015   0.323E+01    0.734E+01
DAV:   4    -0.886501803455E+03    0.25343E+01   -0.65241E+01  5745   0.548E+01    0.664E+01
DAV:   5    -0.852783696807E+03    0.33718E+02   -0.10358E+02  6000   0.576E+01    0.219E+01
DAV:   6    -0.847421307345E+03    0.53624E+01   -0.11156E+01  6330   0.186E+01    0.118E+01
DAV:   7    -0.846320458042E+03    0.11008E+01   -0.21588E+00  6135   0.114E+01    0.966E+00
DAV:   8    -0.845862763104E+03    0.45769E+00   -0.12394E+00  6255   0.769E+00    0.844E+00
DAV:   9    -0.845415353145E+03    0.44741E+00   -0.27856E-01  6300   0.427E+00    0.756E+00
DAV:  10    -0.844939553547E+03    0.47580E+00   -0.22431E-01  6270   0.444E+00    0.625E+00
DAV:  11    -0.844470742904E+03    0.46881E+00   -0.27604E-01  5880   0.560E+00    0.448E+00
DAV:  12    -0.844426557684E+03    0.44185E-01   -0.28975E-01  6285   0.200E+00    0.394E+00
DAV:  13    -0.844391159984E+03    0.35398E-01   -0.27734E-02  6090   0.103E+00    0.372E+00
DAV:  14    -0.844340272414E+03    0.50888E-01   -0.13351E-02  6060   0.836E-01    0.342E+00
DAV:  15    -0.844243844986E+03    0.96427E-01   -0.19221E-02  6195   0.212E+00    0.281E+00
DAV:  16    -0.844138446066E+03    0.10540E+00   -0.75530E-02  6000   0.264E+00    0.169E+00
DAV:  17    -0.844123960140E+03    0.14486E-01   -0.35894E-02  6360   0.999E-01    0.138E+00
DAV:  18    -0.844118277821E+03    0.56823E-02   -0.46635E-03  5670   0.404E-01    0.130E+00
DAV:  19    -0.844100245553E+03    0.18032E-01   -0.15611E-02  5625   0.839E-01    0.809E-01
DAV:  20    -0.844100559069E+03   -0.31352E-03   -0.34102E-03  5475   0.222E-01    0.807E-01
DAV:  21    -0.844096135958E+03    0.44231E-02   -0.82492E-03  4470   0.377E-01    0.443E-01
DAV:  22    -0.844098509006E+03   -0.23730E-02   -0.17260E-02  5355   0.376E-01    0.178E+00
DAV:  23    -0.844098334613E+03    0.17439E-03   -0.26777E-03  5385   0.228E-01    0.233E+00
DAV:  24    -0.844093305221E+03    0.50294E-02   -0.63476E-03  4710   0.279E-01    0.960E-01
DAV:  25    -0.844123509512E+03   -0.30204E-01   -0.13063E-01  4635   0.413E-01    0.757E+00
DAV:  26    -0.844146963021E+03   -0.23454E-01   -0.95875E-02  5535   0.601E-01    0.126E+01
DAV:  27    -0.844116212536E+03    0.30750E-01   -0.10749E-02  5190   0.348E-01    0.130E+01
DAV:  28    -0.844108951882E+03    0.72607E-02   -0.81129E-04  5220   0.115E-01    0.130E+01
DAV:  29    -0.844107514407E+03    0.14375E-02   -0.36169E-05  2730   0.413E-02    0.130E+01
DAV:  30    -0.844106136672E+03    0.13777E-02   -0.30479E-05  2160   0.438E-02    0.129E+01
DAV:  31    -0.844113461750E+03   -0.73251E-02   -0.37094E-04  2865   0.966E-02    0.132E+01
DAV:  32    -0.844128415791E+03   -0.14954E-01   -0.26918E-03  5010   0.158E-01    0.138E+01
DAV:  33    -0.844111054962E+03    0.17361E-01   -0.11373E-03  2715   0.103E-01    0.133E+01
DAV:  34    -0.844035067410E+03    0.75988E-01   -0.23171E-01  5280   0.494E-01    0.561E+00
DAV:  35    -0.844072295209E+03   -0.37228E-01   -0.39630E-02  5340   0.529E-01    0.289E+00
DAV:  36    -0.844088011455E+03   -0.15716E-01   -0.79071E-03  5700   0.330E-01    0.183E+00
DAV:  37    -0.844093034172E+03   -0.50227E-02   -0.20100E-03  5355   0.171E-01    0.131E+00
DAV:  38    -0.844095278985E+03   -0.22448E-02   -0.20683E-04  3105   0.114E-01    0.143E+00
DAV:  39    -0.844093119862E+03    0.21591E-02   -0.69257E-03  2370   0.184E-01    0.270E-01
DAV:  40    -0.844094941751E+03   -0.18219E-02   -0.19215E-03  5100   0.155E-01    0.230E-01
DAV:  41    -0.844095288370E+03   -0.34662E-03   -0.11368E-04  2700   0.891E-02    0.256E-01
DAV:  42    -0.844095372776E+03   -0.84406E-04   -0.10884E-04  1890   0.696E-02
   1 F= -.84409537E+03 E0= -.84409420E+03  d E =-.234064E-02

  FREE ENERGIE OF THE ION-ELECTRON SYSTEM (eV)
  ---------------------------------------------------
  free  energy   TOTEN  =      -844.09537278 eV

  energy  without entropy=     -844.09303213  energy(sigma->0) =     -844.09420245

 dipolmoment           0.000000      0.000000     -0.162391 electrons x Angstroem

 POSITION                                       TOTAL-FORCE (eV/Angst)
 -----------------------------------------------------------------------------------
      4.54500      9.13356     18.20027         0.058327      0.040465     -0.018560
      3.25223      0.25544     17.93064         0.007013      0.003514      0.048399
      2.12461      3.94885      8.06714         0.034784      0.000674     -0.020153
      6.56810      0.64603      8.54722         0.000813      0.037458     -0.031397
     10.18121     10.09353     11.36430        -0.031650     -0.093358      0.084705
      8.43396      4.90767     11.42570         0.032189     -0.076202      0.059968
      4.52724      6.84079     11.85907        -0.004212     -0.026178     -0.101999
      2.80485      1.49463     11.91625        -0.077119     -0.001911     -0.041406
      5.43292      9.37049     13.26885        -0.008893     -0.016061     -0.247993
     10.00094      6.02600     13.78209         0.012417     -0.023923     -0.001066
     10.05041      5.01872     16.53561        -0.040533     -0.046763     -0.045790
     11.67070     10.28990     16.47492        -0.017893      0.056392     -0.063622
      3.84099      2.48613     16.55165         0.069211     -0.007365      0.015779
      5.94874      7.44518     17.01977         0.065248     -0.034164      0.003100
      2.06718      0.01477      7.74668         0.058852      0.026093      0.013615
      3.82210      4.99657      7.63174         0.066528     -0.032131     -0.042782
     12.24580      7.75504      7.83845         0.000846     -0.022728      0.015923
     10.61801      2.83764      7.89488         0.048770     -0.064101     -0.122215
      4.68933      0.39327      8.03533        -0.077041     -0.031173     -0.005984
      6.43999      5.52497      7.99717         0.048843     -0.045145     -0.068993
      8.19379      1.79453      8.20140         0.067393     -0.019409     -0.027273
      9.76544      6.87662      8.27650         0.016164     -0.021780     -0.029013
      6.81828      8.75530      9.28684         0.050743     -0.075735      0.149904
     10.54716      9.31661      9.13777        -0.002035      0.009222      0.047097
      5.13975      3.57782      9.46198        -0.003349     -0.031945      0.029688
      8.81737      4.11725      9.34283         0.002859     -0.024071      0.003768
      1.84327      4.43923      9.87571         0.005636     -0.048526     -0.021722
      4.65167      6.32427      9.76479        -0.000187     -0.065812     -0.015073
      3.02630      0.95115     10.02625        -0.005932     -0.061622     -0.035259
      3.50922      9.54666     10.20124         0.006067     -0.082673     -0.063607
      9.88936      1.80392     10.34914        -0.014733      0.021062     -0.009959
     11.53146      7.09739     10.37630        -0.009782     -0.006080     -0.098711
      7.75693      6.48498     10.46448         0.008528     -0.042676     -0.080276
      6.22438      1.26011     10.40408         0.021683     -0.062496     -0.013760
      8.68241      8.80208     11.33047        -0.098554      0.049949     -0.042340
      6.97521      3.55545     11.46214        -0.137020     -0.101304      0.069749
     10.35381      5.17067     11.88728         0.026396     -0.103562     -0.150721
      6.19153      8.09248     11.88830        -0.195604      0.124862      0.050390
      4.55690      2.61892     11.95193         0.035174     -0.024637     -0.113529
      2.88087      5.54839     12.03934         0.069246     -0.030192     -0.010261
      8.53365      0.09173     12.05241        -0.204031      0.021088      0.032676
      1.08314      0.36080     12.23530        -0.078645     -0.205065     -0.071941
      5.45213      5.61363     13.10217        -0.111207      0.189890     -0.184424
      3.62555      0.13807     13.10328        -0.090593     -0.192433     -0.153570
      1.90375      2.80766     13.13947         0.183410     -0.029228      0.124503
      3.75387      8.15416     13.17592        -0.138351     -0.012131     -0.111694
      8.09191      5.70433     13.32776         0.034702      0.084944      0.109138
      6.26932      0.41930     13.33734        -0.019569     -0.091703     -0.117124
     11.24340      7.56778     13.33329        -0.011412     -0.008066     -0.049685
      9.57005      2.10832     13.90306         0.189721      0.081968      0.117154
      6.60201      3.85624     14.71267        -0.091878      0.184022     -0.232214
     10.64635      4.39665     14.76759         0.006735      0.159176      0.102755
      8.38377      9.21094     15.03676        -0.008424     -0.266270      0.175737
     12.22168      9.54795     14.75509        -0.016484      0.029021      0.008465
      5.10545      9.98293     15.11001        -0.050921      0.020669      0.059563
      4.62328      1.49206     15.08806        -0.050688      0.149671      0.128529
      6.51994      6.54103     15.31871        -0.010752      0.128537      0.114566
      3.62155      4.35707     15.82453        -0.001142      0.060046      0.022675
      2.76923      6.95710     15.39218         0.054119     -0.122065      0.138258
      1.51923      2.04713     15.72341         0.039271     -0.307867      0.274680
      7.56472      1.48543     15.66597         0.000677      0.078550      0.188942
      9.59927      6.83884     15.78981         0.034670     -0.029931      0.013679
      8.39908      3.81662     16.75839         0.165991      0.090020      0.062222
     10.24618      9.10940     17.02175        -0.000679     -0.049906      0.055083
     10.01698      0.39196     16.97481        -0.035941     -0.005136      0.043610
      5.93264      2.96020     17.18584        -0.199950      0.023675      0.132185
      7.88021      8.02096     17.42097         0.001950     -0.022432      0.099334
      2.89028      0.96403     17.38362         0.066768     -0.045655      0.060240
     11.86550      5.41588     17.38022         0.018131     -0.003680      0.119362
      4.28063      6.29719     17.51579        -0.028024      0.010750      0.054208
      5.23503      9.20369     17.53080         0.037534     -0.048678      0.118616
      4.36231      8.43963      8.42929        -0.003720     -0.019322     -0.029716
      3.82782      4.03563     13.47223        -0.031586      0.055804      0.410487
      6.79219     10.46425      8.75810        -0.039774      0.080123      0.003823
      5.01175      5.14971      8.70407        -0.026408      0.224812      0.100694
     11.00495      7.79097      8.84281         0.026889     -0.026296      0.072107
      9.37217      2.63923      8.88917        -0.098560      0.097067      0.143303
      7.38258      8.04460     10.79274         0.191365      0.010419      0.111143
      5.73831      2.73641     10.85953         0.241510      0.114891      0.173137
     11.70665      5.50108     11.05215        -0.168100      0.401090      0.254178
      9.93129      0.29050     11.21715         0.305588      0.286622     -0.266406
      6.69040      5.49389     14.11924        -0.008336     -0.252397     -0.069310
      4.84831      0.22728     14.14230         0.205133      0.084655     -0.219259
     10.94800      2.84039     14.37150        -0.204721     -0.043559     -0.365174
     12.53516      8.07869     14.12530        -0.002100      0.100712     -0.093205
      7.14376      3.01974     16.15490         0.117200     -0.331570      0.026619
      9.05315      8.25893     16.36027        -0.074781      0.134001     -0.224828
      1.43126      0.28097     16.48475        -0.116958      0.278437     -0.338077
      3.11940      5.71407     16.57181         0.011305      0.019642     -0.207893
      8.22254      5.83826      8.61375        -0.115090      0.013422      0.011759
      8.07800      0.91973     13.83309         0.016966     -0.146303      0.002475
 -----------------------------------------------------------------------------------
    total drift:                                0.049351      0.036336      0.223317
```

So E = −844.0942 − (−828.9298) − (−15.0644) = −0.100 eV, against PET-MAD's −0.139. The largest force on the molecule's atoms is 0.13 eV/Å.

### Result

| Molecule | PET-MAD (eV) | DFT at that geometry, where checked (eV) | Closest contacts (Å) |
| --- | --- | --- | --- |
| H₂O | −0.86 | −0.87 | O–Li 1.91, H–O 2.09 |
| NH₃ | −0.81 | −0.86 | N–Li 2.04, H–O 2.14 |
| CO₂ | −0.51 | −0.38 | O–Li 2.06, C–O 2.96 |
| CO | −0.31 |  | C–Li 2.39, O–O 3.30 |
| H₂O, split | −0.14 | −0.10 | H–O 0.97, O–Cr 1.89 |

DFT differs from PET-MAD by −0.01, −0.05, +0.13 and +0.04 eV. The largest in size, 0.13 eV, is taken as PET-MAD's error bar for the molecules that were checked.

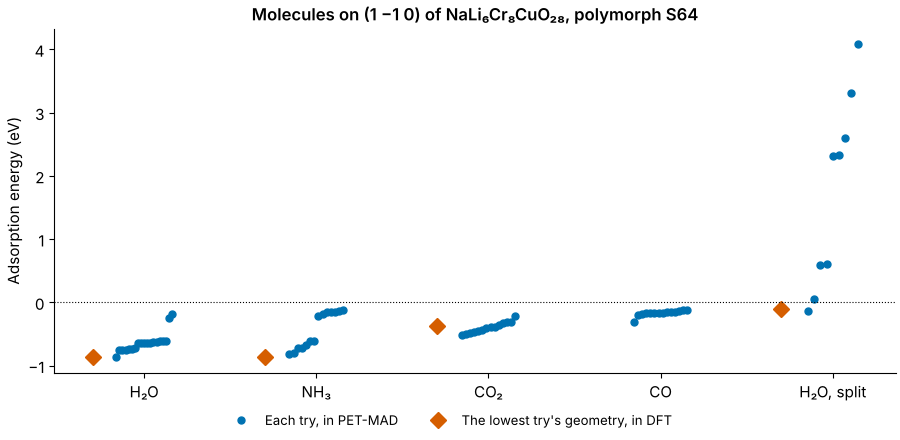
The adsorption energy at the end of each try that counts. Below zero the molecule is bound.

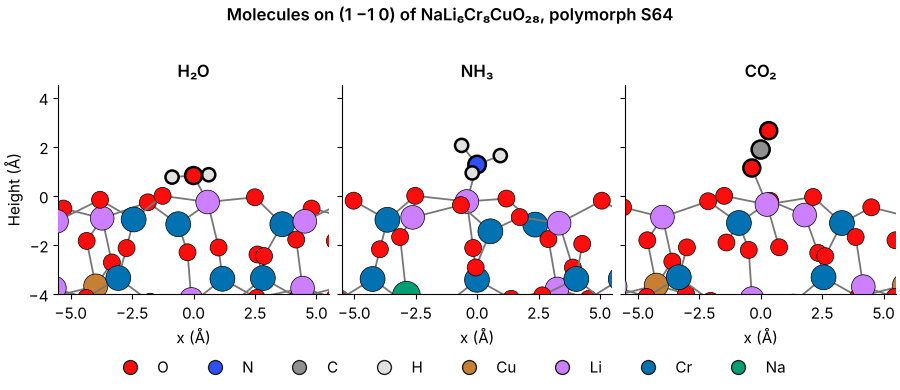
The geometries of the most strongly bound molecules in PET-MAD, seen along y, with a slice of the slab 7.2 Å deep. The molecule's atoms have heavy outlines and are drawn in front, and heights are from the face's outermost atom, which can lie outside the slice.

### Limits

These are static energies at 0 K for one molecule in each cell, with no zero-point energy or entropy. No barrier to splitting was calculated, and a search from random starts can miss the lowest site. Molecules with a spin, such as O₂, were left out, as PET-MAD has none. CO₂ was only started straight, and its lowest try stayed nearly so. Bent and bonded to the face, it might bind far more strongly.
